# Simulated properties of Mn2Zn3Cu2Ni2Cl18, polymorph F2 (part 1 of 6)

The nominal charges in Mn2Zn3Cu2Ni2Cl18 are Mn +2, Zn +2, Cu +2, Ni +2 and Cl -1. A structure search gave the polymorphs and their orderings their names. “The learned potential” is the interatomic potential of that search. PET-MAD and PET-OMat are open learned potentials, and are named wherever they're used. Our DFT code, like VASP, is a plane-wave DFT code. These logs supplement a report on the compound, whose other calculations supply the inputs that aren't derived here.

S1056, one ordering of polymorph F2, as relaxed in r²SCAN+rVV10 with no U, in fractional coordinates:
P1; a 10.472, b 10.830, c 12.202, α 107.6, β 106.8, γ 108.6
Mn 0.167 0.330 0.660
Mn 0.166 0.668 0.842
Mn 0.506 0.672 0.833
Mn 0.826 0.326 0.669
Zn 0.504 0.007 0.004
Zn 0.492 0.986 0.504
Zn 0.840 0.011 0.997
Zn 0.834 0.334 0.168
Zn 0.833 0.657 0.338
Zn 0.828 0.991 0.497
Cu 0.172 0.015 0.003
Cu 0.161 0.985 0.499
Cu 0.497 0.327 0.665
Cu 0.836 0.670 0.837
Ni 0.172 0.341 0.166
Ni 0.162 0.658 0.335
Ni 0.499 0.338 0.167
Ni 0.498 0.663 0.333
Cl 0.096 0.101 0.160
Cl 0.270 0.260 0.509
Cl 0.087 0.419 0.325
Cl 0.248 0.583 0.671
Cl 0.073 0.725 0.490
Cl 0.248 0.922 0.849
Cl 0.084 0.076 0.654
Cl 0.263 0.273 0.014
Cl 0.084 0.415 0.831
Cl 0.251 0.581 0.179
Cl 0.063 0.738 0.994
Cl 0.237 0.897 0.341
Cl 0.408 0.095 0.159
Cl 0.567 0.232 0.505
Cl 0.418 0.426 0.325
Cl 0.609 0.601 0.681
Cl 0.410 0.741 0.489
Cl 0.587 0.925 0.841
Cl 0.392 0.058 0.652
Cl 0.581 0.249 0.009
Cl 0.425 0.418 0.825
Cl 0.586 0.580 0.178
Cl 0.426 0.765 0.004
Cl 0.576 0.901 0.338
Cl 0.755 0.089 0.161
Cl 0.906 0.233 0.498
Cl 0.739 0.409 0.325
Cl 0.907 0.579 0.677
Cl 0.744 0.749 0.493
Cl 0.940 0.938 0.849
Cl 0.745 0.073 0.660
Cl 0.924 0.255 0.009
Cl 0.723 0.396 0.821
Cl 0.918 0.575 0.175
Cl 0.765 0.765 0.997
Cl 0.927 0.911 0.344
Mn has 6 Cl at 2.45–2.57 Å; Zn has 6 Cl at 2.36–2.58 Å; Cu has 5 or 6 Cl at 2.29–2.75 Å (uncounted ones from 2.78); Ni has 6 Cl at 2.34–2.46 Å.
By those neighbours, the Mn polyhedra share edges with one another and form isolated groups; the Zn polyhedra share edges with one another and form isolated groups; the Cu polyhedra share corners and edges with one another and form isolated groups; the Ni polyhedra share edges with one another and form isolated groups. All the bonds between cations and anions together form sheets.

S469, an ordered state of polymorph F2, as relaxed in r²SCAN+rVV10 with no U, in fractional coordinates:
P1; a 6.228, b 12.157, c 15.694, α 75.9, β 84.2, γ 79.0
Mn 0.499 0.994 0.496
Mn 0.943 0.109 0.553
Mn 0.833 0.336 0.666
Mn 0.279 0.450 0.723
Zn 0.056 0.897 0.948
Zn 0.723 0.566 0.781
Zn 0.168 0.676 0.837
Zn 0.612 0.767 0.383
Zn 0.056 0.878 0.439
Zn 0.500 0.011 0.003
Cu 0.943 0.119 0.058
Cu 0.388 0.226 0.112
Cu 0.833 0.332 0.166
Cu 0.278 0.439 0.219
Ni 0.612 0.788 0.893
Ni 0.388 0.222 0.609
Ni 0.723 0.546 0.273
Ni 0.167 0.657 0.328
Cl 0.929 0.866 0.817
Cl 0.735 0.798 0.517
Cl 0.389 0.974 0.871
Cl 0.493 0.757 0.761
Cl 0.295 0.711 0.970
Cl 0.171 0.910 0.575
Cl 0.303 0.204 0.978
Cl 0.079 0.143 0.689
Cl 0.697 0.302 0.530
Cl 0.839 0.090 0.928
Cl 0.610 0.034 0.634
Cl 0.505 0.252 0.743
Cl 0.606 0.534 0.645
Cl 0.401 0.487 0.860
Cl 0.044 0.646 0.702
Cl 0.166 0.411 0.585
Cl 0.947 0.374 0.805
Cl 0.841 0.602 0.915
Cl 0.940 0.842 0.305
Cl 0.726 0.820 0.025
Cl 0.377 0.956 0.359
Cl 0.489 0.731 0.251
Cl 0.285 0.687 0.459
Cl 0.157 0.936 0.082
Cl 0.271 0.193 0.476
Cl 0.020 0.146 0.190
Cl 0.757 0.305 0.033
Cl 0.830 0.070 0.414
Cl 0.582 0.040 0.140
Cl 0.464 0.253 0.245
Cl 0.640 0.517 0.138
Cl 0.394 0.472 0.345
Cl 0.053 0.619 0.199
Cl 0.201 0.412 0.087
Cl 0.918 0.357 0.298
Cl 0.847 0.578 0.402
Mn has 6 Cl at 2.51–2.53 Å; Zn has 6 Cl at 2.38–2.57 Å; Cu has 6 Cl at 2.29–2.73 Å; Ni has 6 Cl at 2.34–2.46 Å.
By those neighbours, the Mn polyhedra share edges with one another and form chains; the Zn polyhedra share edges with one another and form chains; the Cu polyhedra share edges with one another and form chains; the Ni polyhedra share edges with one another and form isolated groups and chains. All the bonds between cations and anions together form sheets.

A calculation below may use another cell or other axes, or relax the structure again.

## Magnetism of Mn2Zn3Cu2Ni2Cl18, polymorph F2

The report has this polymorph's magnetic study, which fixed its Hubbard U as follows.

Our DFT code, linear response in r²SCAN+U, polymorph F2, in a first state, with U in = Cu 4.0 eV, Mn 4.0 eV, Ni 4.0 eV, cell repeated 1×1×1
Crystal: 54 atoms, lattice volume = 1129.452 Å³
Mn (atom 36 and its equivalents): n₀ = 5.2101, χ₀ = -0.0472 eV⁻¹, χ = -0.0419 eV⁻¹, U = 2.674 eV
Mn (atom 37 and its equivalents): n₀ = 5.2105, χ₀ = -0.0471 eV⁻¹, χ = -0.0418 eV⁻¹, U = 2.656 eV
Mn (atom 38 and its equivalents): n₀ = 5.2107, χ₀ = -0.0471 eV⁻¹, χ = -0.0419 eV⁻¹, U = 2.657 eV
Mn (atom 39 and its equivalents): n₀ = 5.2096, χ₀ = -0.0471 eV⁻¹, χ = -0.0418 eV⁻¹, U = 2.671 eV
Ni (atom 40 and its equivalents): n₀ = 8.2819, χ₀ = -0.0906 eV⁻¹, χ = -0.0656 eV⁻¹, U = 4.211 eV
Ni (atom 41 and its equivalents): n₀ = 8.2809, χ₀ = -0.0891 eV⁻¹, χ = -0.0650 eV⁻¹, U = 4.155 eV
Ni (atom 42 and its equivalents): n₀ = 8.2884, χ₀ = -0.0921 eV⁻¹, χ = -0.0663 eV⁻¹, U = 4.223 eV
Ni (atom 43 and its equivalents): n₀ = 8.2861, χ₀ = -0.0915 eV⁻¹, χ = -0.0661 eV⁻¹, U = 4.207 eV
Cu (atom 44 and its equivalents): n₀ = 9.4117, χ₀ = -0.1194 eV⁻¹, χ = -0.0863 eV⁻¹, U = 3.215 eV
Cu (atom 45 and its equivalents): n₀ = 9.4138, χ₀ = -0.1168 eV⁻¹, χ = -0.0851 eV⁻¹, U = 3.191 eV
Cu (atom 46 and its equivalents): n₀ = 9.4184, χ₀ = -0.1170 eV⁻¹, χ = -0.0850 eV⁻¹, U = 3.215 eV
Cu (atom 47 and its equivalents): n₀ = 9.4130, χ₀ = -0.1205 eV⁻¹, χ = -0.0867 eV⁻¹, U = 3.231 eV

Our DFT code, linear response in r²SCAN+U, polymorph F2, in the lowest state of that study, with U in = Cu 3.21 eV, Mn 2.66 eV, Ni 4.2 eV, cell repeated 1×1×1
Crystal: 54 atoms, lattice volume = 1129.452 Å³
Mn (atom 36 and its equivalents): n₀ = 5.2357, χ₀ = -0.0556 eV⁻¹, χ = -0.0480 eV⁻¹, U = 2.839 eV
Mn (atom 37 and its equivalents): n₀ = 5.2362, χ₀ = -0.0554 eV⁻¹, χ = -0.0479 eV⁻¹, U = 2.819 eV
Mn (atom 38 and its equivalents): n₀ = 5.2364, χ₀ = -0.0554 eV⁻¹, χ = -0.0480 eV⁻¹, U = 2.819 eV
Mn (atom 39 and its equivalents): n₀ = 5.2352, χ₀ = -0.0555 eV⁻¹, χ = -0.0479 eV⁻¹, U = 2.837 eV
Ni (atom 40 and its equivalents): n₀ = 8.2764, χ₀ = -0.0883 eV⁻¹, χ = -0.0644 eV⁻¹, U = 4.200 eV
Ni (atom 41 and its equivalents): n₀ = 8.2754, χ₀ = -0.0870 eV⁻¹, χ = -0.0639 eV⁻¹, U = 4.147 eV
Ni (atom 42 and its equivalents): n₀ = 8.2830, χ₀ = -0.0898 eV⁻¹, χ = -0.0652 eV⁻¹, U = 4.212 eV
Ni (atom 43 and its equivalents): n₀ = 8.2807, χ₀ = -0.0892 eV⁻¹, χ = -0.0649 eV⁻¹, U = 4.197 eV
Cu (atom 44 and its equivalents): n₀ = 9.4153, χ₀ = -0.1201 eV⁻¹, χ = -0.0868 eV⁻¹, U = 3.197 eV
Cu (atom 45 and its equivalents): n₀ = 9.4171, χ₀ = -0.1175 eV⁻¹, χ = -0.0856 eV⁻¹, U = 3.173 eV
Cu (atom 46 and its equivalents): n₀ = 9.4213, χ₀ = -0.1176 eV⁻¹, χ = -0.0855 eV⁻¹, U = 3.194 eV
Cu (atom 47 and its equivalents): n₀ = 9.4166, χ₀ = -0.1212 eV⁻¹, χ = -0.0873 eV⁻¹, U = 3.211 eV

U by element, polymorph F2. The U used comes from the state before the last search, as the mean over that element's sites, and the last column is how far it moves when recalculated in that search's lowest state
element  U used (eV)  from             change (eV)
Cu       3.21         linear response  -0.02
Mn       2.66         linear response  0.17
Ni       4.2          linear response  -0.01

## The Hubbard U of Mn2Zn3Cu2Ni2Cl18, polymorph F2

Semilocal functionals spread the electrons of a partly filled d or f shell too far, because each electron partly repels itself. DFT+U adds a penalty on fractional occupations of that shell, and its strength U has to come from somewhere. Here it is calculated in two ways, in VASP 6.6.1 with r²SCAN.

The structure is state F2-1 of polymorph F2. These are its lattice vectors in Å, and its atoms with their fractional coordinates:

```
   7.1094   -0.0126   -0.0005
  -1.5827    9.1814    0.0031
  -2.3636   -3.4428   17.3185
1 Cl 0.1100 0.9191 0.4206
2 Cl 0.8862 0.5903 0.0814
3 Cl 0.9016 0.4190 0.2453
4 Cl 0.0772 0.0780 0.2424
5 Cl 0.0774 0.2470 0.0787
6 Cl 0.9218 0.2544 0.4191
7 Cl 0.4378 0.2554 0.4193
8 Cl 0.2125 0.9150 0.0826
9 Cl 0.2309 0.7543 0.2432
10 Cl 0.4154 0.4171 0.2442
11 Cl 0.4072 0.5742 0.0770
12 Cl 0.2615 0.5924 0.4198
13 Cl 0.7686 0.5899 0.4164
14 Cl 0.5518 0.2517 0.0803
15 Cl 0.5656 0.0865 0.2451
16 Cl 0.7534 0.7515 0.2425
17 Cl 0.7373 0.9044 0.0805
18 Cl 0.5948 0.9269 0.4175
19 Cl 0.0582 0.3889 0.9176
20 Cl 0.9452 0.1048 0.5871
21 Cl 0.9443 0.9405 0.7537
22 Cl 0.0958 0.5760 0.7556
23 Cl 0.1341 0.7588 0.5896
24 Cl 0.8713 0.7438 0.9182
25 Cl 0.3921 0.7260 0.9171
26 Cl 0.2673 0.4354 0.5968
27 Cl 0.2696 0.2770 0.7533
28 Cl 0.4482 0.9123 0.7470
29 Cl 0.4568 0.0864 0.5834
30 Cl 0.2195 0.0858 0.9194
31 Cl 0.7230 0.0576 0.9141
32 Cl 0.6177 0.7654 0.5812
33 Cl 0.5954 0.6105 0.7494
34 Cl 0.7861 0.2486 0.7478
35 Cl 0.7812 0.4178 0.5873
36 Cl 0.5440 0.4178 0.9203
37 Mn 0.0051 0.6711 0.3313
38 Mn 0.3333 0.0045 0.3319
39 Mn 0.6684 0.3371 0.3317
40 Mn 0.0192 0.5074 0.5038
41 Ni 0.9832 0.8325 0.1626
42 Ni 0.0228 0.3428 0.6715
43 Ni 0.3102 0.3296 0.9991
44 Ni 0.6398 0.6627 0.9992
45 Cu 0.0027 0.1670 0.8338
46 Cu 0.3577 0.6762 0.6702
47 Cu 0.3212 0.4996 0.8367
48 Cu 0.6605 0.8317 0.8339
49 Zn 0.9708 0.9979 0.9997
50 Zn 0.3173 0.1665 0.1631
51 Zn 0.3694 0.8388 0.5011
52 Zn 0.6528 0.5002 0.1626
53 Zn 0.6889 0.1722 0.5020
54 Zn 0.7094 0.0009 0.6630
```

### The U that matches a hybrid functional

A hybrid functional removes part of the same self-interaction error as a U does, with no parameter for each element. So one way to fix U is to ask at which value r²SCAN+U leaves the same moment on the open shell as HSE06 does. That moment measures how far the shell's electrons are shared with its neighbours. All these runs have the cell of 54 atoms, a 2×2×1 k-mesh and a cutoff of 500 eV, so that they can be compared directly. The U has Dudarev's form, in which it stands for U − J, and is the same on every open shell. Every run starts from the orbitals at U = 4 eV, directly or through its neighbours in U, and is restarted if it doesn't settle, sometimes from free atoms. The inputs shown are excerpts, and the cycles shown are the last start's last. HSE06 has PRECFOCK = Fast. In the tables of moments, ion 37 is Mn, ion 38 is Mn, ion 39 is Mn, ion 40 is Mn, ion 41 is Ni, ion 42 is Ni, ion 43 is Ni, ion 44 is Ni, ion 45 is Cu, ion 46 is Cu, ion 47 is Cu, ion 48 is Cu.

#### r²SCAN+U at U = 0 eV

```
DAV:  12    -0.495780854480E+03   -0.56927E-04   -0.18005E-04  5400   0.112E-01    0.158E-02
DAV:  13    -0.495780874243E+03   -0.19763E-04   -0.41319E-05  4380   0.800E-02
   1 F= -.49578087E+03 E0= -.49578087E+03  d E =-.691629E-17  mag=    32.0000

 magnetization (x)
# of ion       s       p       d       f       tot
   37        0.021   0.019   4.348   0.000   4.387
   38        0.020   0.019   4.348   0.000   4.387
   39        0.021   0.019   4.347   0.000   4.387
   40        0.020   0.019   4.349   0.000   4.388
   41        0.004   0.001   1.603   0.000   1.608
   42        0.003   0.000   1.603   0.000   1.607
   43        0.003  -0.000   1.599  -0.000   1.602
   44        0.003  -0.000   1.601   0.000   1.603
   45       -0.004  -0.009   0.598  -0.000   0.585
   46       -0.004  -0.008   0.601  -0.000   0.589
   47       -0.005  -0.009   0.597  -0.000   0.582
   48       -0.005  -0.009   0.596  -0.000   0.583
```

| Spin | Highest filled level (eV) | Lowest empty level (eV) |
| --- | --- | --- |
| 1 | 2.5841 | 6.5595 |
| 2 | 2.2953 | 3.1332 |

The gap is 3.1332 − (2.5841) = 0.5491 eV.

#### r²SCAN+U at U = 2 eV

```
DAV:  12    -0.487799248847E+03   -0.59818E-04   -0.22926E-04  5340   0.148E-01    0.168E-02
DAV:  13    -0.487799276308E+03   -0.27461E-04   -0.15344E-04  5010   0.908E-02
   1 F= -.48779928E+03 E0= -.48779928E+03  d E =-.814962E-33  mag=    32.0000

 magnetization (x)
# of ion       s       p       d       f       tot
   37        0.021   0.019   4.411   0.000   4.451
   38        0.021   0.019   4.411   0.000   4.452
   39        0.021   0.019   4.410   0.000   4.451
   40        0.021   0.019   4.412   0.000   4.452
   41        0.005   0.002   1.673   0.000   1.681
   42        0.005   0.002   1.671   0.000   1.677
   43        0.004   0.001   1.669   0.000   1.675
   44        0.004   0.001   1.670   0.000   1.675
   45       -0.003  -0.007   0.644  -0.000   0.634
   46       -0.003  -0.007   0.648  -0.000   0.639
   47       -0.004  -0.008   0.642  -0.000   0.630
   48       -0.004  -0.008   0.643  -0.000   0.631
```

| Spin | Highest filled level (eV) | Lowest empty level (eV) |
| --- | --- | --- |
| 1 | 2.2230 | 6.5697 |
| 2 | 1.9603 | 3.4028 |

The gap is 3.4028 − (2.2230) = 1.1798 eV.

#### r²SCAN+U at U = 4 eV

```
ENCUT = 500
LASPH = True
LMAXMIX = 6
EDIFF = 5.4e-05
ISMEAR = 0
SIGMA = 0.03
ISPIN = 2
LDAU = True
LDAUTYPE = 2
LDAUL = -1 2 2 2 -1
LDAUU = 0 4 4 4 0
LDAUJ = 0 0 0 0 0
METAGGA = R2SCAN
ISTART = 0
ICHARG = 2
```

```
DAV:  25    -0.480564898492E+03   -0.20120E-04   -0.65441E-04  7185   0.239E-01    0.404E-02
DAV:  26    -0.480564921846E+03   -0.23354E-04   -0.25273E-04  6240   0.128E-01
   1 F= -.48056492E+03 E0= -.48056492E+03  d E =-.462935E-20  mag=    31.9993

 magnetization (x)
# of ion       s       p       d       f       tot
   37        0.021   0.020   4.463   0.000   4.504
   38        0.021   0.020   4.463   0.000   4.504
   39        0.021   0.020   4.462   0.000   4.504
   40        0.021   0.020   4.464   0.000   4.505
   41        0.006   0.004   1.732   0.000   1.742
   42        0.006   0.003   1.729   0.000   1.738
   43        0.005   0.003   1.729   0.000   1.737
   44        0.005   0.003   1.729   0.000   1.737
   45       -0.002  -0.006   0.700  -0.000   0.692
   46       -0.002  -0.006   0.704  -0.000   0.697
   47       -0.003  -0.006   0.696  -0.000   0.686
   48       -0.002  -0.006   0.697  -0.000   0.688
```

| Spin | Highest filled level (eV) | Lowest empty level (eV) |
| --- | --- | --- |
| 1 | 1.9537 | 6.5792 |
| 2 | 1.7012 | 3.7920 |

The gap is 3.7920 − (1.9537) = 1.8383 eV.

#### r²SCAN+U at U = 6 eV

```
DAV:  11    -0.474021202452E+03   -0.26038E-03   -0.22702E-03  8835   0.353E-01    0.462E-02
DAV:  12    -0.474021234968E+03   -0.32516E-04   -0.29465E-04  6615   0.162E-01
   1 F= -.47402123E+03 E0= -.47402123E+03  d E =-.262594E-35  mag=    32.0000

 magnetization (x)
# of ion       s       p       d       f       tot
   37        0.021   0.020   4.506   0.000   4.548
   38        0.021   0.020   4.507   0.000   4.548
   39        0.021   0.020   4.506   0.000   4.548
   40        0.021   0.020   4.507   0.000   4.549
   41        0.007   0.005   1.779   0.000   1.792
   42        0.007   0.005   1.776   0.000   1.788
   43        0.006   0.004   1.776   0.000   1.787
   44        0.006   0.004   1.777   0.000   1.787
   45       -0.001  -0.004   0.760  -0.000   0.755
   46       -0.000  -0.004   0.764  -0.000   0.760
   47       -0.002  -0.005   0.755  -0.000   0.749
   48       -0.001  -0.004   0.757  -0.000   0.751
```

| Spin | Highest filled level (eV) | Lowest empty level (eV) |
| --- | --- | --- |
| 1 | 1.7619 | 6.5906 |
| 2 | 1.5141 | 4.3322 |

The gap is 4.3322 − (1.7619) = 2.5703 eV.

#### r²SCAN+U at U = 8 eV

```
DAV:  11    -0.468111587290E+03   -0.27781E-03   -0.19111E-03  8580   0.291E-01    0.312E-02
DAV:  12    -0.468111624283E+03   -0.36993E-04   -0.24063E-04  5910   0.133E-01
   1 F= -.46811162E+03 E0= -.46811162E+03  d E =-.204364E-29  mag=    32.0000

 magnetization (x)
# of ion       s       p       d       f       tot
   37        0.021   0.020   4.543   0.000   4.585
   38        0.021   0.020   4.543   0.000   4.585
   39        0.021   0.020   4.543   0.000   4.585
   40        0.021   0.020   4.544   0.000   4.586
   41        0.008   0.006   1.815   0.000   1.830
   42        0.007   0.006   1.813   0.000   1.826
   43        0.007   0.006   1.813   0.000   1.826
   44        0.007   0.006   1.813   0.000   1.826
   45        0.001  -0.002   0.817   0.000   0.816
   46        0.001  -0.001   0.822   0.000   0.821
   47        0.000  -0.002   0.813   0.000   0.811
   48        0.000  -0.002   0.814   0.000   0.812
```

| Spin | Highest filled level (eV) | Lowest empty level (eV) |
| --- | --- | --- |
| 1 | 1.6212 | 6.5996 |
| 2 | 1.3907 | 5.0496 |

The gap is 5.0496 − (1.6212) = 3.4284 eV.

#### r²SCAN+U at U = 10 eV

```
DAV:  13    -0.462762884739E+03   -0.99889E-04   -0.13339E-04  5355   0.117E-01    0.167E-02
DAV:  14    -0.462762921793E+03   -0.37053E-04   -0.96696E-05  4965   0.104E-01
   1 F= -.46276292E+03 E0= -.46276292E+03  d E =-.369285E-56  mag=    32.0000

 magnetization (x)
# of ion       s       p       d       f       tot
   37        0.021   0.021   4.574   0.000   4.617
   38        0.021   0.020   4.575   0.000   4.617
   39        0.021   0.021   4.574   0.000   4.616
   40        0.021   0.020   4.575   0.000   4.617
   41        0.008   0.007   1.843   0.000   1.858
   42        0.008   0.007   1.840   0.000   1.855
   43        0.008   0.007   1.841   0.000   1.855
   44        0.008   0.007   1.841   0.000   1.855
   45        0.002   0.000   0.864   0.000   0.866
   46        0.002   0.001   0.867   0.000   0.870
   47        0.001  -0.000   0.860   0.000   0.861
   48        0.002  -0.000   0.861   0.000   0.863
```

| Spin | Highest filled level (eV) | Lowest empty level (eV) |
| --- | --- | --- |
| 1 | 1.5195 | 6.6057 |
| 2 | 1.3558 | 5.8964 |

The gap is 5.8964 − (1.5195) = 4.3769 eV.

#### HSE06

```
ENCUT = 500
LASPH = True
LMAXMIX = 6
EDIFF = 0.000216
ISMEAR = 0
SIGMA = 0.03
ISPIN = 2
GGA = PE
LHFCALC = True
HFSCREEN = 0.20787
PRECFOCK = Fast
ISTART = 1
ICHARG = 0
```

```
DAV:   4    -0.258102080901E+03    0.59224E-04   -0.21027E-04  4224   0.168E-01    0.296E-02
DAV:   5    -0.258102049065E+03    0.31835E-04   -0.12923E-04  4160   0.149E-01
   1 F= -.25810205E+03 E0= -.25810205E+03  d E =-.109429E-29  mag=    32.0000

 magnetization (x)
# of ion       s       p       d       f       tot
   37        0.015   0.017   4.399   0.000   4.432
   38        0.015   0.017   4.400   0.000   4.432
   39        0.015   0.017   4.398   0.000   4.431
   40        0.015   0.017   4.400   0.000   4.433
   41        0.003   0.000   1.683   0.000   1.686
   42        0.003  -0.000   1.679   0.000   1.682
   43        0.002  -0.001   1.678   0.000   1.680
   44        0.002  -0.001   1.679   0.000   1.681
   45       -0.004  -0.008   0.680   0.000   0.668
   46       -0.003  -0.007   0.684   0.000   0.674
   47       -0.005  -0.009   0.677   0.000   0.664
   48       -0.004  -0.008   0.678   0.000   0.666
```

| Spin | Highest filled level (eV) | Lowest empty level (eV) |
| --- | --- | --- |
| 1 | 1.6540 | 6.8573 |
| 2 | 1.1896 | 3.9813 |

The gap is 3.9813 − (1.6540) = 2.3273 eV.

#### Matching

The gap matches HSE06's at U = 4 + 2 × (2.3273 − 1.8383) / (2.5703 − 1.8383) = 5.34 eV. Between those runs, 0.1 eV of gap is worth 0.27 eV of U.

The gap reaches half of HSE06's at U = 0 + 2 × (1.1637 − 0.5491) / (1.1798 − 0.5491) = 1.95 eV.

Mn's mean moment is 4.3993 μB in HSE06, and 4.3480 and 4.4110 at U = 0 and 2 eV. So U = 0 + 2 × (4.3993 − 4.3480) / (4.4110 − 4.3480) = 1.63 eV. Atom by atom the same working gives 1.62, 1.65, 1.62, 1.62, and those that match have a standard deviation of 0.01 eV. The moment changes by 0.0315 μB per eV there, so its last printed digit is worth 0.03 eV. In quadrature these give ± 0.03 eV, which is numerical only.

Ni's mean moment is 1.6798 μB in HSE06, and 1.6707 and 1.7298 at U = 2 and 4 eV. So U = 2 + 2 × (1.6798 − 1.6707) / (1.7298 − 1.6707) = 2.31 eV. Atom by atom the same working gives 2.34, 2.28, 2.30, 2.31, and those that match have a standard deviation of 0.02 eV. The moment changes by 0.0295 μB per eV there, so its last printed digit is worth 0.03 eV. In quadrature these give ± 0.04 eV, which is numerical only.

Cu's mean moment is 0.6798 μB in HSE06, and 0.6442 and 0.6992 at U = 2 and 4 eV. So U = 2 + 2 × (0.6798 − 0.6442) / (0.6992 − 0.6442) = 3.29 eV. Atom by atom the same working gives 3.29, 3.29, 3.30, 3.30, and those that match have a standard deviation of 0.01 eV. The moment changes by 0.0275 μB per eV there, so its last printed digit is worth 0.04 eV. In quadrature these give ± 0.04 eV, which is numerical only.

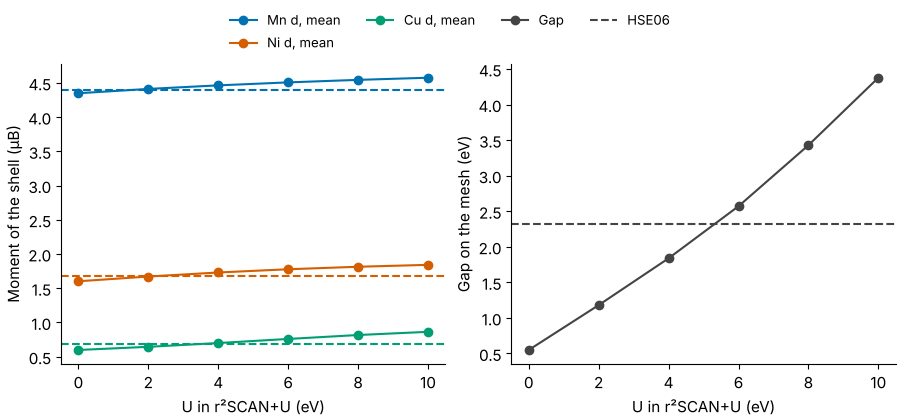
The open shell's moment (left) and the gap (right) in r²SCAN+U against U. The dashed lines are HSE06's values on the same cell and k-mesh.

### Linear response

The exact energy is straight between whole numbers of electrons, and a semilocal functional's is curved. DFT+U assumes that the same should hold for one shell. Linear response measures that curvature. The levels of one atom's shell are lowered by a small amount α, and the shell's electrons N are counted. With the density held the answer is χ₀ = dN/dα, which comes from the orbitals mixing anew, and in a metal also from their refilling. Once the density is self-consistent it is χ, which the electrons' repulsion has made smaller. Then U = 1/χ − 1/χ₀. In VASP the shift is LDAUTYPE = 3, whose LDAUU and LDAUJ lower the two spins' levels. It can't be joined with a U, so the state that answers is plain r²SCAN's. A meta-GGA's potential depends on the kinetic-energy density too, so that is held along with the density. The occupation matrices are held with them, which is why the bare count is read from the table of charges. Only the shifted atom's own answer is inverted, and not the matrix over all sites.

#### Mn (atom 37), in a cell of 54 atoms

The cell is the primitive one, which puts the shifted atom's nearest image 7.11 Å away, and the k-mesh is 3×2×1. The shifted atom is made a species of its own, so these outputs number the ions anew, with it as ion 1. Of the other Mn, ion 52 lies 3.55 Å from it, ion 53 lies 3.59 Å from it, ion 54 lies 3.65 Å from it.

The main lines of the ground state's input and its cycles, both from its last start if it needed several, the shell's occupation matrix for each spin, and the charges and moments:

```
ENCUT = 500
LASPH = True
LMAXMIX = 6
EDIFF = 1.08e-06
ISMEAR = 0
SIGMA = 0.03
ISPIN = 2
METAGGA = R2SCAN
LDAU = True
LDAUTYPE = 3
LDAUL = 2 -1 -1 -1 -1 2
LDAUU = 0 0 0 0 0 0
LDAUJ = 0 0 0 0 0 0
ISTART = 0
ICHARG = 2
```

```
       N       E                     dE             d eps       ncg     rms          rms(c)
DAV:   1     0.128579881358E+05    0.12858E+05   -0.19409E+05  6825   0.250E+03
DAV:   2     0.318087227973E+04   -0.96771E+04   -0.89910E+04  7060   0.105E+03
DAV:   3     0.271401554255E+03   -0.29095E+04   -0.27034E+04  8885   0.659E+02
DAV:   4    -0.434900380334E+03   -0.70630E+03   -0.62981E+03 10700   0.421E+02
DAV:   5    -0.594882673602E+03   -0.15998E+03   -0.15118E+03 10660   0.272E+02
DAV:   6    -0.641987493774E+03   -0.47105E+02   -0.45886E+02 10720   0.163E+02    0.681E+01
DAV:   7    -0.513305911890E+03    0.12868E+03   -0.42581E+02 10280   0.229E+02    0.706E+01
DAV:   8    -0.488303572214E+03    0.25002E+02   -0.10334E+02  9910   0.197E+02    0.212E+01
DAV:   9    -0.494881697709E+03   -0.65781E+01   -0.47008E+01 10550   0.667E+01    0.201E+01
DAV:  10    -0.494192646750E+03    0.68905E+00   -0.12239E+01  9810   0.430E+01    0.138E+01
DAV:  11    -0.494659884251E+03   -0.46724E+00   -0.64813E+00 10010   0.296E+01    0.930E+00
DAV:  12    -0.495265303408E+03   -0.60542E+00   -0.37775E+00 10440   0.160E+01    0.671E+00
DAV:  13    -0.495607635201E+03   -0.34233E+00   -0.18551E+00  9300   0.173E+01    0.290E+00
DAV:  14    -0.495813868000E+03   -0.20623E+00   -0.11100E+00 10290   0.976E+00    0.173E+00
DAV:  15    -0.495817870229E+03   -0.40022E-02   -0.21608E-01  9290   0.620E+00    0.120E+00
DAV:  16    -0.495812792494E+03    0.50777E-02   -0.11312E-01 10620   0.259E+00    0.776E-01
DAV:  17    -0.495809811915E+03    0.29806E-02   -0.39049E-02 10430   0.198E+00    0.370E-01
DAV:  18    -0.495809088932E+03    0.72298E-03   -0.15408E-02 10330   0.146E+00    0.204E-01
DAV:  19    -0.495808468678E+03    0.62025E-03   -0.51614E-03 10590   0.849E-01    0.138E-01
DAV:  20    -0.495808256184E+03    0.21249E-03   -0.22731E-03 10140   0.523E-01    0.893E-02
DAV:  21    -0.495807983193E+03    0.27299E-03   -0.87504E-04 10470   0.380E-01    0.434E-02
DAV:  22    -0.495807934358E+03    0.48835E-04   -0.61651E-04 10180   0.250E-01    0.331E-02
DAV:  23    -0.495807961388E+03   -0.27030E-04   -0.23612E-04 10410   0.116E-01    0.331E-02
DAV:  24    -0.495807945213E+03    0.16175E-04   -0.45393E-05  8790   0.766E-02    0.286E-02
DAV:  25    -0.495807959043E+03   -0.13830E-04   -0.26693E-05  8120   0.169E-01    0.145E-02
DAV:  26    -0.495808000131E+03   -0.41088E-04   -0.67486E-05  9450   0.826E-02    0.209E-02
DAV:  27    -0.495807992502E+03    0.76293E-05   -0.36179E-05  9210   0.561E-02    0.120E-02
DAV:  28    -0.495807986409E+03    0.60931E-05   -0.71607E-06  6060   0.278E-02    0.102E-02
DAV:  29    -0.495807987638E+03   -0.12291E-05   -0.36054E-06  5050   0.528E-02    0.408E-03
DAV:  30    -0.495807990704E+03   -0.30659E-05   -0.66799E-06  5600   0.318E-02    0.452E-03
DAV:  31    -0.495807992666E+03   -0.19621E-05   -0.14614E-05  7080   0.287E-02    0.440E-03
DAV:  32    -0.495807992071E+03    0.59520E-06   -0.15341E-06  4280   0.158E-02
   1 F= -.49580799E+03 E0= -.49580799E+03  d E =-.227893E-21  mag=    31.9998
```

```
spin component  1
  0.9064  0.0003  0.0000 -0.0136 -0.0014
  0.0003  0.9173 -0.0001  0.0002 -0.0139
  0.0000 -0.0001  0.8959 -0.0004 -0.0008
 -0.0136  0.0002 -0.0004  0.9166 -0.0015
 -0.0014 -0.0139 -0.0008 -0.0015  0.9051
spin component  2
  0.0311  0.0016 -0.0010 -0.0271 -0.0016
  0.0016  0.0540  0.0003  0.0029 -0.0271
 -0.0010  0.0003  0.0121  0.0004  0.0001
 -0.0271  0.0029  0.0004  0.0510 -0.0017
 -0.0016 -0.0271  0.0001 -0.0017  0.0286
```

```
 total charge
# of ion       s       p       d       f       tot
    1        2.085   6.038   4.696   0.006  12.825
   52        2.085   6.038   4.695   0.006  12.824
   53        2.085   6.039   4.696   0.006  12.826
   54        2.085   6.037   4.696   0.006  12.824

 magnetization (x)
# of ion       s       p       d       f       tot
    1        0.021   0.019   4.348   0.000   4.387
   52        0.020   0.019   4.348   0.000   4.387
   53        0.021   0.019   4.347   0.000   4.387
   54        0.020   0.019   4.349   0.000   4.388
```

The two traces add to 4.5413 + 0.1768 = 4.7181 d electrons. The table of charges is a slightly different projection, and has 4.696. A run with the density held has this input, and a self-consistent one ICHARG = 1 in place of 11:

```
ENCUT = 500
LASPH = True
LMAXMIX = 6
EDIFF = 1.08e-06
ISMEAR = 0
SIGMA = 0.03
ISPIN = 2
METAGGA = R2SCAN
LDAU = True
LDAUTYPE = 3
LDAUL = 2 -1 -1 -1 -1 2
LDAUU = 0.1 0.0 0.0 0.0 0.0 0.0
LDAUJ = 0.1 0.0 0.0 0.0 0.0 0.0
ISTART = 1
ICHARG = 11
```

With the density held, and LDAUU = 0 and LDAUJ = 0, which should give back the ground state:

```
DAV:   5    -0.495807990894E+03   -0.34212E-07   -0.34179E-07  4070   0.776E-03
DAV:   6    -0.495807990923E+03   -0.29002E-07   -0.29342E-07  3970   0.562E-03
   1 F= -.49580799E+03 E0= -.49580799E+03  d E =-.132076E-32  mag=    31.9998

 total charge
# of ion       s       p       d       f       tot
    1        2.085   6.038   4.696   0.006  12.825
   52        2.085   6.038   4.695   0.006  12.824
   53        2.085   6.039   4.696   0.006  12.826
   54        2.085   6.037   4.696   0.006  12.824

 magnetization (x)
# of ion       s       p       d       f       tot
    1        0.021   0.019   4.348   0.000   4.387
   52        0.020   0.019   4.348   0.000   4.387
   53        0.021   0.019   4.347   0.000   4.387
   54        0.020   0.019   4.349   0.000   4.388
```

With the density held, and LDAUU = 0.1 and LDAUJ = 0.1:

```
DAV:   5    -0.496280179948E+03   -0.29155E-06   -0.29061E-06  4200   0.167E-02
DAV:   6    -0.496280180173E+03   -0.22491E-06   -0.22514E-06  4150   0.149E-02
   1 F= -.49628018E+03 E0= -.49628018E+03  d E =-.114271E-32  mag=    31.9998

 total charge
# of ion       s       p       d       f       tot
    1        2.085   6.038   4.704   0.006  12.833
   52        2.085   6.038   4.695   0.006  12.824
   53        2.085   6.039   4.696   0.006  12.826
   54        2.085   6.037   4.696   0.006  12.824

 magnetization (x)
# of ion       s       p       d       f       tot
    1        0.021   0.019   4.348   0.000   4.387
   52        0.020   0.019   4.348   0.000   4.387
   53        0.021   0.019   4.347   0.000   4.387
   54        0.020   0.019   4.349   0.000   4.388
```

With the density held, and LDAUU = -0.1 and LDAUJ = -0.1:

```
DAV:   5    -0.495336586697E+03   -0.31287E-06   -0.31209E-06  4200   0.170E-02
DAV:   6    -0.495336586935E+03   -0.23864E-06   -0.23862E-06  4160   0.151E-02
   1 F= -.49533659E+03 E0= -.49533659E+03  d E =-.153968E-32  mag=    31.9998

 total charge
# of ion       s       p       d       f       tot
    1        2.085   6.038   4.688   0.006  12.818
   52        2.085   6.038   4.695   0.006  12.824
   53        2.085   6.039   4.696   0.006  12.826
   54        2.085   6.037   4.696   0.006  12.824

 magnetization (x)
# of ion       s       p       d       f       tot
    1        0.021   0.019   4.347   0.000   4.387
   52        0.020   0.019   4.348   0.000   4.387
   53        0.021   0.019   4.347   0.000   4.387
   54        0.020   0.019   4.349   0.000   4.388
```

Self-consistent, with LDAUU = 0.1 and LDAUJ = 0.1:

```
DAV:   9    -0.496279963757E+03    0.80267E-06   -0.56969E-07  4210   0.912E-03    0.135E-03
DAV:  10    -0.496279963505E+03    0.25149E-06   -0.44112E-07  4020   0.703E-03
   1 F= -.49627996E+03 E0= -.49627996E+03  d E =-.364313E-39  mag=    32.0000

spin component  1
  0.9069  0.0003  0.0000 -0.0135 -0.0014
  0.0003  0.9177 -0.0001  0.0002 -0.0138
  0.0000 -0.0001  0.8964 -0.0004 -0.0008
 -0.0135  0.0002 -0.0004  0.9170 -0.0014
 -0.0014 -0.0138 -0.0008 -0.0014  0.9055
spin component  2
  0.0315  0.0016 -0.0010 -0.0275 -0.0016
  0.0016  0.0547  0.0003  0.0029 -0.0274
 -0.0010  0.0003  0.0122  0.0004  0.0001
 -0.0275  0.0029  0.0004  0.0516 -0.0017
 -0.0016 -0.0274  0.0001 -0.0017  0.0290
```

The traces are 4.5435 + 0.1790 = 4.7225.

Self-consistent, with LDAUU = -0.1 and LDAUJ = -0.1:

```
DAV:   9    -0.495336465037E+03   -0.57997E-06   -0.59335E-07  4160   0.688E-03    0.119E-03
DAV:  10    -0.495336465348E+03   -0.31096E-06   -0.39158E-07  4000   0.803E-03
   1 F= -.49533647E+03 E0= -.49533647E+03  d E =-.257658E-36  mag=    32.0000

spin component  1
  0.9060  0.0003  0.0000 -0.0137 -0.0014
  0.0003  0.9169 -0.0001  0.0002 -0.0140
  0.0000 -0.0001  0.8953 -0.0004 -0.0008
 -0.0137  0.0002 -0.0004  0.9162 -0.0015
 -0.0014 -0.0140 -0.0008 -0.0015  0.9046
spin component  2
  0.0307  0.0016 -0.0010 -0.0268 -0.0016
  0.0016  0.0533  0.0003  0.0029 -0.0267
 -0.0010  0.0003  0.0119  0.0004  0.0001
 -0.0268  0.0029  0.0004  0.0503 -0.0017
 -0.0016 -0.0267  0.0001 -0.0017  0.0282
```

The traces are 4.5390 + 0.1744 = 4.7134.

With the density held, and LDAUU = 0.05 and LDAUJ = 0.05:

```
DAV:   5    -0.496043986041E+03   -0.18727E-06   -0.18714E-06  4170   0.143E-02
DAV:   6    -0.496043986196E+03   -0.15406E-06   -0.15461E-06  4050   0.117E-02
   1 F= -.49604399E+03 E0= -.49604399E+03  d E =-.122719E-32  mag=    31.9998

 total charge
# of ion       s       p       d       f       tot
    1        2.085   6.038   4.700   0.006  12.829
   52        2.085   6.038   4.695   0.006  12.824
   53        2.085   6.039   4.696   0.006  12.826
   54        2.085   6.037   4.696   0.006  12.824

 magnetization (x)
# of ion       s       p       d       f       tot
    1        0.021   0.019   4.348   0.000   4.387
   52        0.020   0.019   4.348   0.000   4.387
   53        0.021   0.019   4.347   0.000   4.387
   54        0.020   0.019   4.349   0.000   4.388
```

With the density held, and LDAUU = -0.05 and LDAUJ = -0.05:

```
DAV:   5    -0.495572190198E+03   -0.19833E-06   -0.19797E-06  4170   0.148E-02
DAV:   6    -0.495572190360E+03   -0.16260E-06   -0.16263E-06  4050   0.117E-02
   1 F= -.49557219E+03 E0= -.49557219E+03  d E =-.142432E-32  mag=    31.9998

 total charge
# of ion       s       p       d       f       tot
    1        2.085   6.038   4.692   0.006  12.822
   52        2.085   6.038   4.695   0.006  12.824
   53        2.085   6.039   4.696   0.006  12.826
   54        2.085   6.037   4.696   0.006  12.824

 magnetization (x)
# of ion       s       p       d       f       tot
    1        0.021   0.019   4.348   0.000   4.387
   52        0.020   0.019   4.348   0.000   4.387
   53        0.021   0.019   4.347   0.000   4.387
   54        0.020   0.019   4.349   0.000   4.388
```

Self-consistent, with LDAUU = 0.05 and LDAUJ = 0.05:

```
DAV:   9    -0.496043921045E+03    0.23864E-06   -0.36119E-07  4070   0.672E-03    0.657E-04
DAV:  10    -0.496043920910E+03    0.13453E-06   -0.27525E-07  4000   0.593E-03
   1 F= -.49604392E+03 E0= -.49604392E+03  d E =-.400707E-39  mag=    32.0000

spin component  1
  0.9066  0.0003  0.0000 -0.0135 -0.0014
  0.0003  0.9175 -0.0001  0.0002 -0.0138
  0.0000 -0.0001  0.8962 -0.0004 -0.0008
 -0.0135  0.0002 -0.0004  0.9168 -0.0015
 -0.0014 -0.0138 -0.0008 -0.0015  0.9053
spin component  2
  0.0313  0.0016 -0.0010 -0.0273 -0.0016
  0.0016  0.0544  0.0003  0.0029 -0.0273
 -0.0010  0.0003  0.0121  0.0004  0.0001
 -0.0273  0.0029  0.0004  0.0513 -0.0017
 -0.0016 -0.0273  0.0001 -0.0017  0.0288
```

The traces are 4.5424 + 0.1779 = 4.7203.

Self-consistent, with LDAUU = -0.05 and LDAUJ = -0.05:

```
DAV:   9    -0.495572171794E+03   -0.34006E-06   -0.34139E-07  4050   0.603E-03    0.654E-04
DAV:  10    -0.495572172047E+03   -0.25339E-06   -0.25305E-07  3970   0.610E-03
   1 F= -.49557217E+03 E0= -.49557217E+03  d E =-.121896E-37  mag=    32.0000

spin component  1
  0.9062  0.0003  0.0000 -0.0136 -0.0014
  0.0003  0.9171 -0.0001  0.0002 -0.0139
  0.0000 -0.0001  0.8956 -0.0004 -0.0008
 -0.0136  0.0002 -0.0004  0.9164 -0.0015
 -0.0014 -0.0139 -0.0008 -0.0015  0.9048
spin component  2
  0.0309  0.0016 -0.0010 -0.0270 -0.0016
  0.0016  0.0537  0.0003  0.0029 -0.0269
 -0.0010  0.0003  0.0120  0.0004  0.0001
 -0.0270  0.0029  0.0004  0.0506 -0.0017
 -0.0016 -0.0269  0.0001 -0.0017  0.0284
```

The traces are 4.5401 + 0.1756 = 4.7157.

With the density held, and LDAUU = 0.1 and LDAUJ = -0.1:

```
DAV:   5    -0.496244833944E+03   -0.28787E-06   -0.28779E-06  4200   0.166E-02
DAV:   6    -0.496244834166E+03   -0.22240E-06   -0.22263E-06  4150   0.148E-02
   1 F= -.49624483E+03 E0= -.49624483E+03  d E =-.153968E-32  mag=    31.9998

 total charge
# of ion       s       p       d       f       tot
    1        2.085   6.038   4.696   0.006  12.826
   52        2.085   6.038   4.695   0.006  12.824
   53        2.085   6.039   4.696   0.006  12.826
   54        2.085   6.037   4.696   0.006  12.824

 magnetization (x)
# of ion       s       p       d       f       tot
    1        0.021   0.019   4.355   0.000   4.395
   52        0.020   0.019   4.348   0.000   4.387
   53        0.021   0.019   4.347   0.000   4.387
   54        0.020   0.019   4.349   0.000   4.388
```

With the density held, and LDAUU = -0.1 and LDAUJ = 0.1:

```
DAV:   5    -0.495371932701E+03   -0.31501E-06   -0.31491E-06  4200   0.171E-02
DAV:   6    -0.495371932942E+03   -0.24133E-06   -0.24113E-06  4160   0.151E-02
   1 F= -.49537193E+03 E0= -.49537193E+03  d E =-.114271E-32  mag=    31.9998

 total charge
# of ion       s       p       d       f       tot
    1        2.085   6.038   4.696   0.006  12.825
   52        2.085   6.038   4.695   0.006  12.824
   53        2.085   6.039   4.696   0.006  12.826
   54        2.085   6.037   4.696   0.006  12.824

 magnetization (x)
# of ion       s       p       d       f       tot
    1        0.021   0.019   4.340   0.000   4.379
   52        0.020   0.019   4.348   0.000   4.387
   53        0.021   0.019   4.347   0.000   4.387
   54        0.020   0.019   4.349   0.000   4.388
```

Self-consistent, with LDAUU = 0.1 and LDAUJ = -0.1:

```
DAV:   9    -0.496244883491E+03    0.39916E-07   -0.66910E-07  4270   0.863E-03    0.648E-04
DAV:  10    -0.496244883795E+03   -0.30357E-06   -0.40047E-07  4180   0.730E-03
   1 F= -.49624488E+03 E0= -.49624488E+03  d E =-.384081E-39  mag=    32.0000

spin component  1
  0.9072  0.0003  0.0000 -0.0134 -0.0014
  0.0003  0.9180 -0.0000  0.0002 -0.0137
  0.0000 -0.0000  0.8968 -0.0003 -0.0008
 -0.0134  0.0002 -0.0003  0.9173 -0.0014
 -0.0014 -0.0137 -0.0008 -0.0014  0.9059
spin component  2
  0.0303  0.0016 -0.0010 -0.0265 -0.0016
  0.0016  0.0528  0.0003  0.0029 -0.0264
 -0.0010  0.0003  0.0118  0.0004  0.0001
 -0.0265  0.0029  0.0004  0.0498 -0.0016
 -0.0016 -0.0264  0.0001 -0.0016  0.0279
```

The traces are 4.5452 + 0.1726 = 4.7178.

Self-consistent, with LDAUU = -0.1 and LDAUJ = 0.1:

```
DAV:   9    -0.495371924692E+03   -0.68787E-07   -0.59351E-07  4240   0.923E-03    0.665E-04
DAV:  10    -0.495371924292E+03    0.39986E-06   -0.39511E-07  4180   0.652E-03
   1 F= -.49537192E+03 E0= -.49537192E+03  d E =-.284391E-33  mag=    32.0000

spin component  1
  0.9056  0.0003  0.0000 -0.0138 -0.0014
  0.0003  0.9166 -0.0001  0.0001 -0.0140
  0.0000 -0.0001  0.8949 -0.0004 -0.0008
 -0.0138  0.0001 -0.0004  0.9159 -0.0015
 -0.0014 -0.0140 -0.0008 -0.0015  0.9042
spin component  2
  0.0318  0.0017 -0.0010 -0.0278 -0.0017
  0.0017  0.0553  0.0003  0.0030 -0.0277
 -0.0010  0.0003  0.0124  0.0004  0.0001
 -0.0278  0.0030  0.0004  0.0522 -0.0017
 -0.0017 -0.0277  0.0001 -0.0017  0.0293
```

The traces are 4.5372 + 0.1810 = 4.7182.

For shifts of ±0.1 eV, χ₀ = (4.704 − 4.688) / 0.2 = 0.08000 and χ = (4.7225 − 4.7134) / 0.2 = 0.04550 electrons per eV. So U = 1/χ − 1/χ₀ = 21.98 − 12.50 = 9.48 eV, which the rounding of the printed numbers leaves uncertain by 0.45.

The energy falls by Nα + χα²/2, so the last cycles' energies give the same quantities by another road: χ₀ = (2 × (-495.8079909) − (-496.2801802) − (-495.3365869)) / 0.1² = 0.07853, and χ = (2 × (-495.8079921) − (-496.2799635) − (-495.3364653)) / 0.1² = 0.04447. From these U = 9.75 eV.

For shifts of ±0.05 eV, χ₀ = (4.700 − 4.692) / 0.1 = 0.08000 and χ = (4.7203 − 4.7157) / 0.1 = 0.04600 electrons per eV. So U = 1/χ − 1/χ₀ = 21.74 − 12.50 = 9.24 eV, which the rounding of the printed numbers leaves uncertain by 0.88.

The energy falls by Nα + χα²/2, so the last cycles' energies give the same quantities by another road: χ₀ = (2 × (-495.8079909) − (-496.0439862) − (-495.5721904)) / 0.05² = 0.07788, and χ = (2 × (-495.8079921) − (-496.0439209) − (-495.5721720)) / 0.05² = 0.04353. From these U = 10.14 eV.

For Hund's J the two spins are counted apart. With the density held they are half the sum and half the difference of the charge and the moment.

| Run | Lowering of ↑ (eV) | Of ↓ (eV) | ↑ electrons | ↓ electrons |
| --- | --- | --- | --- | --- |
| bare | 0.1 | 0.1 | 4.5260 | 0.1780 |
| bare | -0.1 | -0.1 | 4.5175 | 0.1705 |
| bare | 0.1 | -0.1 | 4.5255 | 0.1705 |
| bare | -0.1 | 0.1 | 4.5180 | 0.1780 |
| screened | 0.1 | 0.1 | 4.5435 | 0.1790 |
| screened | -0.1 | -0.1 | 4.5390 | 0.1744 |
| screened | 0.1 | -0.1 | 4.5452 | 0.1726 |
| screened | -0.1 | 0.1 | 4.5372 | 0.1810 |

Half the sum of the two kinds of shift's slopes is the answer to ↑ alone, and half their difference that to ↓ alone. With a row for each spin that answers and a column for each that is shifted, χ₀ = [[0.0400, 0.0025], [0.0000, 0.0375]] and χ = [[0.0313, -0.0087], [-0.0095, 0.0325]]. Moving the printed numbers at random by their rounding moves J by more than 0.3 eV, so these matrices give none.

#### Ni (atom 41), in a cell of 54 atoms

The cell is the primitive one, which puts the shifted atom's nearest image 7.11 Å away, and the k-mesh is 3×2×1. The shifted atom is made a species of its own, so these outputs number the ions anew, with it as ion 1. Of the other Ni, ion 52 lies 9.23 Å from it, ion 53 lies 6.07 Å from it, ion 54 lies 3.49 Å from it.

The main lines of the ground state's input and its cycles, both from its last start if it needed several, the shell's occupation matrix for each spin, and the charges and moments:

```
ENCUT = 500
LASPH = True
LMAXMIX = 6
EDIFF = 1.08e-06
ISMEAR = 0
SIGMA = 0.03
ISPIN = 2
METAGGA = R2SCAN
LDAU = True
LDAUTYPE = 3
LDAUL = 2 -1 -1 -1 -1 2
LDAUU = 0 0 0 0 0 0
LDAUJ = 0 0 0 0 0 0
ISTART = 0
ICHARG = 2
```

```
       N       E                     dE             d eps       ncg     rms          rms(c)
DAV:   1     0.128579881358E+05    0.12858E+05   -0.19409E+05  6825   0.250E+03
DAV:   2     0.318087227970E+04   -0.96771E+04   -0.89910E+04  7060   0.105E+03
DAV:   3     0.271401554478E+03   -0.29095E+04   -0.27034E+04  8885   0.659E+02
DAV:   4    -0.434900380314E+03   -0.70630E+03   -0.62981E+03 10700   0.421E+02
DAV:   5    -0.594882673565E+03   -0.15998E+03   -0.15118E+03 10660   0.272E+02
DAV:   6    -0.641987493756E+03   -0.47105E+02   -0.45886E+02 10720   0.163E+02    0.681E+01
DAV:   7    -0.513305911733E+03    0.12868E+03   -0.42581E+02 10280   0.229E+02    0.706E+01
DAV:   8    -0.488303572232E+03    0.25002E+02   -0.10334E+02  9910   0.197E+02    0.212E+01
DAV:   9    -0.494881697984E+03   -0.65781E+01   -0.47008E+01 10550   0.667E+01    0.201E+01
DAV:  10    -0.494192646682E+03    0.68905E+00   -0.12239E+01  9810   0.430E+01    0.138E+01
DAV:  11    -0.494659884556E+03   -0.46724E+00   -0.64813E+00 10010   0.296E+01    0.930E+00
DAV:  12    -0.495265303558E+03   -0.60542E+00   -0.37775E+00 10440   0.160E+01    0.671E+00
DAV:  13    -0.495607635134E+03   -0.34233E+00   -0.18551E+00  9300   0.173E+01    0.290E+00
DAV:  14    -0.495813868012E+03   -0.20623E+00   -0.11100E+00 10290   0.976E+00    0.173E+00
DAV:  15    -0.495817870247E+03   -0.40022E-02   -0.21608E-01  9290   0.620E+00    0.120E+00
DAV:  16    -0.495812792506E+03    0.50777E-02   -0.11312E-01 10620   0.259E+00    0.776E-01
DAV:  17    -0.495809811906E+03    0.29806E-02   -0.39049E-02 10430   0.198E+00    0.370E-01
DAV:  18    -0.495809088925E+03    0.72298E-03   -0.15408E-02 10330   0.146E+00    0.204E-01
DAV:  19    -0.495808468670E+03    0.62025E-03   -0.51614E-03 10590   0.849E-01    0.138E-01
DAV:  20    -0.495808256175E+03    0.21249E-03   -0.22731E-03 10140   0.523E-01    0.893E-02
DAV:  21    -0.495807983187E+03    0.27299E-03   -0.87505E-04 10470   0.380E-01    0.434E-02
DAV:  22    -0.495807934349E+03    0.48838E-04   -0.61651E-04 10180   0.250E-01    0.331E-02
DAV:  23    -0.495807961379E+03   -0.27030E-04   -0.23612E-04 10410   0.116E-01    0.331E-02
DAV:  24    -0.495807945205E+03    0.16174E-04   -0.45393E-05  8790   0.766E-02    0.286E-02
DAV:  25    -0.495807959034E+03   -0.13829E-04   -0.26693E-05  8120   0.169E-01    0.145E-02
DAV:  26    -0.495808000122E+03   -0.41088E-04   -0.67486E-05  9450   0.826E-02    0.209E-02
DAV:  27    -0.495807992492E+03    0.76295E-05   -0.36179E-05  9210   0.561E-02    0.120E-02
DAV:  28    -0.495807986399E+03    0.60935E-05   -0.71606E-06  6060   0.278E-02    0.102E-02
DAV:  29    -0.495807987628E+03   -0.12294E-05   -0.36054E-06  5050   0.528E-02    0.408E-03
DAV:  30    -0.495807990694E+03   -0.30660E-05   -0.66798E-06  5600   0.318E-02    0.452E-03
DAV:  31    -0.495807992656E+03   -0.19619E-05   -0.14614E-05  7080   0.287E-02    0.440E-03
DAV:  32    -0.495807992061E+03    0.59561E-06   -0.15341E-06  4280   0.158E-02
   1 F= -.49580799E+03 E0= -.49580799E+03  d E =-.227894E-21  mag=    31.9998
```

```
spin component  1
  0.9350  0.0005  0.0008 -0.0139 -0.0006
  0.0005  0.9445 -0.0000  0.0002 -0.0140
  0.0008 -0.0000  0.9241  0.0005 -0.0003
 -0.0139  0.0002  0.0005  0.9445 -0.0004
 -0.0006 -0.0140 -0.0003 -0.0004  0.9344
spin component  2
  0.6630 -0.0135 -0.0017  0.3526  0.0070
 -0.0135  0.4125 -0.0023 -0.0095  0.3510
 -0.0017 -0.0023  0.9137  0.0033  0.0011
  0.3526 -0.0095  0.0033  0.4192  0.0088
  0.0070  0.3510  0.0011  0.0088  0.6686
```

```
 total charge
# of ion       s       p       d       f       tot
    1        2.149   6.213   7.733   0.005  16.100
   52        2.152   6.218   7.734   0.005  16.109
   53        2.151   6.217   7.735   0.005  16.109
   54        2.151   6.216   7.735   0.005  16.108

 magnetization (x)
# of ion       s       p       d       f       tot
    1        0.004   0.001   1.603   0.000   1.608
   52        0.003   0.000   1.603   0.000   1.607
   53        0.003  -0.000   1.599  -0.000   1.602
   54        0.003  -0.000   1.601   0.000   1.603
```

The two traces add to 4.6825 + 3.0770 = 7.7595 d electrons. The table of charges is a slightly different projection, and has 7.733. A run with the density held has this input, and a self-consistent one ICHARG = 1 in place of 11:

```
ENCUT = 500
LASPH = True
LMAXMIX = 6
EDIFF = 1.08e-06
ISMEAR = 0
SIGMA = 0.03
ISPIN = 2
METAGGA = R2SCAN
LDAU = True
LDAUTYPE = 3
LDAUL = 2 -1 -1 -1 -1 2
LDAUU = 0.1 0.0 0.0 0.0 0.0 0.0
LDAUJ = 0.1 0.0 0.0 0.0 0.0 0.0
ISTART = 1
ICHARG = 11
```

With the density held, and LDAUU = 0 and LDAUJ = 0, which should give back the ground state:

```
DAV:   5    -0.495807990884E+03   -0.33586E-07   -0.34179E-07  4070   0.776E-03
DAV:   6    -0.495807990915E+03   -0.30268E-07   -0.29342E-07  3970   0.562E-03
   1 F= -.49580799E+03 E0= -.49580799E+03  d E =-.132075E-32  mag=    31.9998

 total charge
# of ion       s       p       d       f       tot
    1        2.149   6.213   7.733   0.005  16.100
   52        2.152   6.218   7.734   0.005  16.109
   53        2.151   6.217   7.735   0.005  16.109
   54        2.151   6.216   7.735   0.005  16.108

 magnetization (x)
# of ion       s       p       d       f       tot
    1        0.004   0.001   1.603   0.000   1.608
   52        0.003   0.000   1.603   0.000   1.607
   53        0.003  -0.000   1.599  -0.000   1.602
   54        0.003  -0.000   1.601   0.000   1.603
```

With the density held, and LDAUU = 0.1 and LDAUJ = 0.1:

```
DAV:   5    -0.496584720354E+03   -0.31243E-06   -0.31208E-06  4030   0.180E-02
DAV:   6    -0.496584720594E+03   -0.23967E-06   -0.24010E-06  3920   0.149E-02
   1 F= -.49658472E+03 E0= -.49658472E+03  d E =-.123644E-32  mag=    31.9998

 total charge
# of ion       s       p       d       f       tot
    1        2.149   6.213   7.749   0.005  16.116
   52        2.152   6.218   7.734   0.005  16.109
   53        2.151   6.217   7.735   0.005  16.109
   54        2.151   6.216   7.735   0.005  16.108

 magnetization (x)
# of ion       s       p       d       f       tot
    1        0.004   0.001   1.593   0.000   1.598
   52        0.003   0.000   1.603   0.000   1.607
   53        0.003  -0.000   1.599  -0.000   1.602
   54        0.003  -0.000   1.601   0.000   1.603
```

With the density held, and LDAUU = -0.1 and LDAUJ = -0.1:

```
DAV:   5    -0.495032792185E+03   -0.33175E-06   -0.33086E-06  4050   0.183E-02
DAV:   6    -0.495032792440E+03   -0.25483E-06   -0.25537E-06  3950   0.153E-02
   1 F= -.49503279E+03 E0= -.49503279E+03  d E =-.141823E-32  mag=    31.9998

 total charge
# of ion       s       p       d       f       tot
    1        2.149   6.213   7.718   0.005  16.085
   52        2.152   6.218   7.734   0.005  16.109
   53        2.151   6.217   7.735   0.005  16.109
   54        2.151   6.216   7.735   0.005  16.108

 magnetization (x)
# of ion       s       p       d       f       tot
    1        0.004   0.001   1.613   0.000   1.618
   52        0.003   0.000   1.603   0.000   1.607
   53        0.003  -0.000   1.599  -0.000   1.602
   54        0.003  -0.000   1.601   0.000   1.603
```

Self-consistent, with LDAUU = 0.1 and LDAUJ = 0.1:

```
DAV:   9    -0.496584231033E+03   -0.50955E-06   -0.46249E-07  4090   0.807E-03    0.434E-04
DAV:  10    -0.496584231135E+03   -0.10188E-06   -0.33414E-07  4080   0.669E-03
   1 F= -.49658423E+03 E0= -.49658423E+03  d E =-.105063E-38  mag=    32.0000

spin component  1
  0.9351  0.0005  0.0008 -0.0138 -0.0006
  0.0005  0.9446 -0.0000  0.0002 -0.0140
  0.0008 -0.0000  0.9243  0.0005 -0.0003
 -0.0138  0.0002  0.0005  0.9446 -0.0004
 -0.0006 -0.0140 -0.0003 -0.0004  0.9345
spin component  2
  0.6640 -0.0135 -0.0017  0.3516  0.0070
 -0.0135  0.4142 -0.0023 -0.0095  0.3500
 -0.0017 -0.0023  0.9139  0.0032  0.0011
  0.3516 -0.0095  0.0032  0.4209  0.0087
  0.0070  0.3500  0.0011  0.0087  0.6696
```

The traces are 4.6831 + 3.0826 = 7.7657.

Self-consistent, with LDAUU = -0.1 and LDAUJ = -0.1:

```
DAV:   9    -0.495032356550E+03    0.48458E-06   -0.44727E-07  4090   0.763E-03    0.429E-04
DAV:  10    -0.495032356491E+03    0.58324E-07   -0.33109E-07  4070   0.695E-03
   1 F= -.49503236E+03 E0= -.49503236E+03  d E =-.102116E-38  mag=    32.0000

spin component  1
  0.9349  0.0005  0.0008 -0.0139 -0.0006
  0.0005  0.9444 -0.0000  0.0002 -0.0141
  0.0008 -0.0000  0.9239  0.0005 -0.0003
 -0.0139  0.0002  0.0005  0.9444 -0.0004
 -0.0006 -0.0141 -0.0003 -0.0004  0.9343
spin component  2
  0.6621 -0.0136 -0.0018  0.3536  0.0070
 -0.0136  0.4109 -0.0023 -0.0095  0.3520
 -0.0018 -0.0023  0.9134  0.0033  0.0011
  0.3536 -0.0095  0.0033  0.4176  0.0088
  0.0070  0.3520  0.0011  0.0088  0.6677
```

The traces are 4.6819 + 3.0717 = 7.7536.

With the density held, and LDAUU = 0.05 and LDAUJ = 0.05:

```
DAV:   5    -0.496196161692E+03   -0.17238E-06   -0.17266E-06  4030   0.134E-02
DAV:   6    -0.496196161836E+03   -0.14392E-06   -0.14348E-06  3940   0.118E-02
   1 F= -.49619616E+03 E0= -.49619616E+03  d E =-.127673E-32  mag=    31.9998

 total charge
# of ion       s       p       d       f       tot
    1        2.149   6.213   7.741   0.005  16.108
   52        2.152   6.218   7.734   0.005  16.109
   53        2.151   6.217   7.735   0.005  16.109
   54        2.151   6.216   7.735   0.005  16.108

 magnetization (x)
# of ion       s       p       d       f       tot
    1        0.004   0.001   1.598   0.000   1.603
   52        0.003   0.000   1.603   0.000   1.607
   53        0.003  -0.000   1.599  -0.000   1.602
   54        0.003  -0.000   1.601   0.000   1.603
```

With the density held, and LDAUU = -0.05 and LDAUJ = -0.05:

```
DAV:   5    -0.495420201381E+03   -0.16784E-06   -0.16694E-06  4040   0.129E-02
DAV:   6    -0.495420201519E+03   -0.13851E-06   -0.13920E-06  3950   0.118E-02
   1 F= -.49542020E+03 E0= -.49542020E+03  d E =-.136763E-32  mag=    31.9998

 total charge
# of ion       s       p       d       f       tot
    1        2.149   6.213   7.726   0.005  16.093
   52        2.152   6.218   7.734   0.005  16.109
   53        2.151   6.217   7.735   0.005  16.109
   54        2.151   6.216   7.735   0.005  16.108

 magnetization (x)
# of ion       s       p       d       f       tot
    1        0.004   0.001   1.608   0.000   1.613
   52        0.003   0.000   1.603   0.000   1.607
   53        0.003  -0.000   1.599  -0.000   1.602
   54        0.003  -0.000   1.601   0.000   1.603
```

Self-consistent, with LDAUU = 0.05 and LDAUJ = 0.05:

```
DAV:   9    -0.496196034007E+03   -0.24695E-06   -0.32098E-07  4090   0.669E-03    0.364E-04
DAV:  10    -0.496196034354E+03   -0.34702E-06   -0.28774E-07  4070   0.621E-03
   1 F= -.49619603E+03 E0= -.49619603E+03  d E =-.104118E-38  mag=    32.0000

spin component  1
  0.9351  0.0005  0.0008 -0.0138 -0.0006
  0.0005  0.9445 -0.0000  0.0002 -0.0140
  0.0008 -0.0000  0.9242  0.0005 -0.0003
 -0.0138  0.0002  0.0005  0.9445 -0.0004
 -0.0006 -0.0140 -0.0003 -0.0004  0.9345
spin component  2
  0.6635 -0.0135 -0.0017  0.3521  0.0070
 -0.0135  0.4133 -0.0023 -0.0095  0.3505
 -0.0017 -0.0023  0.9138  0.0032  0.0011
  0.3521 -0.0095  0.0032  0.4201  0.0088
  0.0070  0.3505  0.0011  0.0088  0.6691
```

The traces are 4.6828 + 3.0798 = 7.7626.

Self-consistent, with LDAUU = -0.05 and LDAUJ = -0.05:

```
DAV:   9    -0.495420098211E+03    0.19989E-06   -0.33063E-07  4090   0.666E-03    0.356E-04
DAV:  10    -0.495420097986E+03    0.22499E-06   -0.29681E-07  4050   0.629E-03
   1 F= -.49542010E+03 E0= -.49542010E+03  d E =-.102863E-38  mag=    32.0000

spin component  1
  0.9349  0.0005  0.0008 -0.0139 -0.0006
  0.0005  0.9444 -0.0000  0.0002 -0.0141
  0.0008 -0.0000  0.9240  0.0005 -0.0003
 -0.0139  0.0002  0.0005  0.9445 -0.0004
 -0.0006 -0.0141 -0.0003 -0.0004  0.9344
spin component  2
  0.6626 -0.0135 -0.0017  0.3531  0.0070
 -0.0135  0.4117 -0.0023 -0.0095  0.3515
 -0.0017 -0.0023  0.9135  0.0033  0.0011
  0.3531 -0.0095  0.0033  0.4184  0.0088
  0.0070  0.3515  0.0011  0.0088  0.6682
```

The traces are 4.6822 + 3.0744 = 7.7566.

With the density held, and LDAUU = 0.1 and LDAUJ = -0.1:

```
DAV:   5    -0.495969293882E+03   -0.31566E-06   -0.31538E-06  4040   0.179E-02
DAV:   6    -0.495969294125E+03   -0.24249E-06   -0.24273E-06  3950   0.149E-02
   1 F= -.49596929E+03 E0= -.49596929E+03  d E =-.141823E-32  mag=    31.9998

 total charge
# of ion       s       p       d       f       tot
    1        2.149   6.213   7.723   0.005  16.091
   52        2.152   6.218   7.734   0.005  16.109
   53        2.151   6.217   7.735   0.005  16.109
   54        2.151   6.216   7.735   0.005  16.108

 magnetization (x)
# of ion       s       p       d       f       tot
    1        0.004   0.001   1.618   0.000   1.623
   52        0.003   0.000   1.603   0.000   1.607
   53        0.003  -0.000   1.599  -0.000   1.602
   54        0.003  -0.000   1.601   0.000   1.603
```

With the density held, and LDAUU = -0.1 and LDAUJ = 0.1:

```
DAV:   5    -0.495648218656E+03   -0.32785E-06   -0.32756E-06  4040   0.183E-02
DAV:   6    -0.495648218909E+03   -0.25268E-06   -0.25274E-06  3920   0.153E-02
   1 F= -.49564822E+03 E0= -.49564822E+03  d E =-.123644E-32  mag=    31.9998

 total charge
# of ion       s       p       d       f       tot
    1        2.149   6.213   7.743   0.005  16.110
   52        2.152   6.218   7.734   0.005  16.109
   53        2.151   6.217   7.735   0.005  16.109
   54        2.151   6.216   7.735   0.005  16.108

 magnetization (x)
# of ion       s       p       d       f       tot
    1        0.004   0.001   1.588   0.000   1.593
   52        0.003   0.000   1.603   0.000   1.607
   53        0.003  -0.000   1.599  -0.000   1.602
   54        0.003  -0.000   1.601   0.000   1.604
```

Self-consistent, with LDAUU = 0.1 and LDAUJ = -0.1:

```
DAV:   9    -0.495969190340E+03    0.13464E-05   -0.51749E-07  4090   0.108E-02    0.129E-03
DAV:  10    -0.495969189848E+03    0.49282E-06   -0.40097E-07  4050   0.978E-03
   1 F= -.49596919E+03 E0= -.49596919E+03  d E =-.844922E-39  mag=    32.0000

spin component  1
  0.9359  0.0005  0.0008 -0.0137 -0.0006
  0.0005  0.9452 -0.0000  0.0002 -0.0138
  0.0008 -0.0000  0.9252  0.0005 -0.0003
 -0.0137  0.0002  0.0005  0.9453 -0.0003
 -0.0006 -0.0138 -0.0003 -0.0003  0.9353
spin component  2
  0.6614 -0.0136 -0.0018  0.3541  0.0070
 -0.0136  0.4098 -0.0023 -0.0095  0.3525
 -0.0018 -0.0023  0.9131  0.0033  0.0011
  0.3541 -0.0095  0.0033  0.4165  0.0088
  0.0070  0.3525  0.0011  0.0088  0.6670
```

The traces are 4.6869 + 3.0678 = 7.7547.

Self-consistent, with LDAUU = -0.1 and LDAUJ = 0.1:

```
DAV:   9    -0.495648178731E+03   -0.13347E-05   -0.48776E-07  4090   0.999E-03    0.860E-04
DAV:  10    -0.495648178944E+03   -0.21285E-06   -0.42591E-07  4070   0.896E-03
   1 F= -.49564818E+03 E0= -.49564818E+03  d E =-.127809E-38  mag=    32.0000

spin component  1
  0.9341  0.0005  0.0008 -0.0141 -0.0006
  0.0005  0.9437 -0.0000  0.0002 -0.0143
  0.0008 -0.0000  0.9230  0.0005 -0.0003
 -0.0141  0.0002  0.0005  0.9437 -0.0004
 -0.0006 -0.0143 -0.0003 -0.0004  0.9335
spin component  2
  0.6647 -0.0135 -0.0017  0.3510  0.0070
 -0.0135  0.4152 -0.0022 -0.0095  0.3495
 -0.0017 -0.0022  0.9143  0.0032  0.0011
  0.3510 -0.0095  0.0032  0.4220  0.0087
  0.0070  0.3495  0.0011  0.0087  0.6703
```

The traces are 4.6780 + 3.0865 = 7.7645.

For shifts of ±0.1 eV, χ₀ = (7.749 − 7.718) / 0.2 = 0.15500 and χ = (7.7657 − 7.7536) / 0.2 = 0.06050 electrons per eV. So U = 1/χ − 1/χ₀ = 16.53 − 6.45 = 10.08 eV, which the rounding of the printed numbers leaves uncertain by 0.20.

The energy falls by Nα + χα²/2, so the last cycles' energies give the same quantities by another road: χ₀ = (2 × (-495.8079909) − (-496.5847206) − (-495.0327924)) / 0.1² = 0.15312, and χ = (2 × (-495.8079921) − (-496.5842311) − (-495.0323565)) / 0.1² = 0.06035. From these U = 10.04 eV.

For shifts of ±0.05 eV, χ₀ = (7.741 − 7.726) / 0.1 = 0.15000 and χ = (7.7626 − 7.7566) / 0.1 = 0.06000 electrons per eV. So U = 1/χ − 1/χ₀ = 16.67 − 6.67 = 10.00 eV, which the rounding of the printed numbers leaves uncertain by 0.40.

The energy falls by Nα + χα²/2, so the last cycles' energies give the same quantities by another road: χ₀ = (2 × (-495.8079909) − (-496.1961618) − (-495.4202015)) / 0.05² = 0.15261, and χ = (2 × (-495.8079921) − (-496.1960344) − (-495.4200980)) / 0.05² = 0.05929. From these U = 10.31 eV.

For Hund's J the two spins are counted apart. With the density held they are half the sum and half the difference of the charge and the moment.

| Run | Lowering of ↑ (eV) | Of ↓ (eV) | ↑ electrons | ↓ electrons |
| --- | --- | --- | --- | --- |
| bare | 0.1 | 0.1 | 4.6710 | 3.0780 |
| bare | -0.1 | -0.1 | 4.6655 | 3.0525 |
| bare | 0.1 | -0.1 | 4.6705 | 3.0525 |
| bare | -0.1 | 0.1 | 4.6655 | 3.0775 |
| screened | 0.1 | 0.1 | 4.6831 | 3.0826 |
| screened | -0.1 | -0.1 | 4.6819 | 3.0717 |
| screened | 0.1 | -0.1 | 4.6869 | 3.0678 |
| screened | -0.1 | 0.1 | 4.6780 | 3.0865 |

Half the sum of the two kinds of shift's slopes is the answer to ↑ alone, and half their difference that to ↓ alone. With a row for each spin that answers and a column for each that is shifted, χ₀ = [[0.0262, 0.0012], [0.0012, 0.1262]] and χ = [[0.0252, -0.0192], [-0.0195, 0.0740]]. Then f = χ⁻¹ − χ₀⁻¹ = [[11.45, 13.27], [13.44, 8.99]] eV, and J = (f↑↓ + f↓↑ − f↑↑ − f↓↓) / 4 = 1.57 eV. With no numerical error f↑↓ and f↓↑ would be equal. That formula weighs the two spins equally. Under opposite shifts they really change by a = 0.0445 and b = -0.0935 per eV, and with those weights J = −((f↑↑ − f↓↑)a + (f↑↓ − f↓↓)b) / (2(a − b)) = 1.77 eV. The latter is the one quoted, and moving the printed numbers at random by their rounding moves it by 0.279 eV.

#### Cu (atom 46), in a cell of 54 atoms

The cell is the primitive one, which puts the shifted atom's nearest image 7.11 Å away, and the k-mesh is 3×2×1. The shifted atom is made a species of its own, so these outputs number the ions anew, with it as ion 1. Of the other Cu, ion 52 lies 5.94 Å from it, ion 53 lies 3.64 Å from it, ion 54 lies 3.33 Å from it.

The main lines of the ground state's input and its cycles, both from its last start if it needed several, the shell's occupation matrix for each spin, and the charges and moments:

```
ENCUT = 500
LASPH = True
LMAXMIX = 6
EDIFF = 1.08e-06
ISMEAR = 0
SIGMA = 0.03
ISPIN = 2
METAGGA = R2SCAN
LDAU = True
LDAUTYPE = 3
LDAUL = 2 -1 -1 -1 -1 2
LDAUU = 0 0 0 0 0 0
LDAUJ = 0 0 0 0 0 0
ISTART = 0
ICHARG = 2
```

```
       N       E                     dE             d eps       ncg     rms          rms(c)
DAV:   1     0.128579881358E+05    0.12858E+05   -0.19409E+05  6825   0.250E+03
DAV:   2     0.318087227971E+04   -0.96771E+04   -0.89910E+04  7060   0.105E+03
DAV:   3     0.271401554422E+03   -0.29095E+04   -0.27034E+04  8885   0.659E+02
DAV:   4    -0.434900380470E+03   -0.70630E+03   -0.62981E+03 10700   0.421E+02
DAV:   5    -0.594882673547E+03   -0.15998E+03   -0.15118E+03 10660   0.272E+02
DAV:   6    -0.641987493810E+03   -0.47105E+02   -0.45886E+02 10720   0.163E+02    0.681E+01
DAV:   7    -0.513305911825E+03    0.12868E+03   -0.42581E+02 10280   0.229E+02    0.706E+01
DAV:   8    -0.488303572226E+03    0.25002E+02   -0.10334E+02  9910   0.197E+02    0.212E+01
DAV:   9    -0.494881697743E+03   -0.65781E+01   -0.47008E+01 10550   0.667E+01    0.201E+01
DAV:  10    -0.494192646755E+03    0.68905E+00   -0.12239E+01  9810   0.430E+01    0.138E+01
DAV:  11    -0.494659884295E+03   -0.46724E+00   -0.64813E+00 10010   0.296E+01    0.930E+00
DAV:  12    -0.495265303430E+03   -0.60542E+00   -0.37775E+00 10440   0.160E+01    0.671E+00
DAV:  13    -0.495607635170E+03   -0.34233E+00   -0.18551E+00  9300   0.173E+01    0.290E+00
DAV:  14    -0.495813868005E+03   -0.20623E+00   -0.11100E+00 10290   0.976E+00    0.173E+00
DAV:  15    -0.495817870233E+03   -0.40022E-02   -0.21608E-01  9290   0.620E+00    0.120E+00
DAV:  16    -0.495812792500E+03    0.50777E-02   -0.11312E-01 10620   0.259E+00    0.776E-01
DAV:  17    -0.495809811915E+03    0.29806E-02   -0.39049E-02 10430   0.198E+00    0.370E-01
DAV:  18    -0.495809088932E+03    0.72298E-03   -0.15408E-02 10330   0.146E+00    0.204E-01
DAV:  19    -0.495808468678E+03    0.62025E-03   -0.51614E-03 10590   0.849E-01    0.138E-01
DAV:  20    -0.495808256183E+03    0.21250E-03   -0.22731E-03 10140   0.523E-01    0.893E-02
DAV:  21    -0.495807983194E+03    0.27299E-03   -0.87504E-04 10470   0.380E-01    0.434E-02
DAV:  22    -0.495807934358E+03    0.48836E-04   -0.61651E-04 10180   0.250E-01    0.331E-02
DAV:  23    -0.495807961388E+03   -0.27030E-04   -0.23612E-04 10410   0.116E-01    0.331E-02
DAV:  24    -0.495807945213E+03    0.16175E-04   -0.45393E-05  8790   0.766E-02    0.286E-02
DAV:  25    -0.495807959043E+03   -0.13830E-04   -0.26693E-05  8120   0.169E-01    0.145E-02
DAV:  26    -0.495808000131E+03   -0.41088E-04   -0.67486E-05  9450   0.826E-02    0.209E-02
DAV:  27    -0.495807992502E+03    0.76292E-05   -0.36179E-05  9210   0.561E-02    0.120E-02
DAV:  28    -0.495807986408E+03    0.60937E-05   -0.71606E-06  6060   0.278E-02    0.102E-02
DAV:  29    -0.495807987638E+03   -0.12295E-05   -0.36054E-06  5050   0.528E-02    0.408E-03
DAV:  30    -0.495807990703E+03   -0.30654E-05   -0.66798E-06  5600   0.318E-02    0.452E-03
DAV:  31    -0.495807992666E+03   -0.19629E-05   -0.14614E-05  7080   0.287E-02    0.440E-03
DAV:  32    -0.495807992070E+03    0.59539E-06   -0.15341E-06  4280   0.158E-02
   1 F= -.49580799E+03 E0= -.49580799E+03  d E =-.227893E-21  mag=    31.9998
```

```
spin component  1
  0.9491  0.0043  0.0002 -0.0071 -0.0027
  0.0043  0.9594 -0.0008 -0.0053 -0.0113
  0.0002 -0.0008  0.9431  0.0011  0.0004
 -0.0071 -0.0053  0.0011  0.9529  0.0033
 -0.0027 -0.0113  0.0004  0.0033  0.9511
spin component  2
  0.8817 -0.1277  0.0098  0.0742  0.0884
 -0.1277  0.6736  0.0176  0.1647  0.1801
  0.0098  0.0176  0.9378 -0.0085 -0.0109
  0.0742  0.1647 -0.0085  0.8452 -0.1113
  0.0884  0.1801 -0.0109 -0.1113  0.8158
```

```
 total charge
# of ion       s       p       d       f       tot
    1        2.201   6.332   8.884   0.006  17.424
   52        2.205   6.338   8.884   0.007  17.434
   53        2.209   6.342   8.884   0.007  17.442
   54        2.206   6.341   8.885   0.007  17.439

 magnetization (x)
# of ion       s       p       d       f       tot
    1       -0.004  -0.008   0.601  -0.000   0.589
   52       -0.004  -0.009   0.598  -0.000   0.585
   53       -0.005  -0.009   0.598  -0.000   0.583
   54       -0.005  -0.009   0.596  -0.000   0.583
```

The two traces add to 4.7556 + 4.1541 = 8.9097 d electrons. The table of charges is a slightly different projection, and has 8.884. A run with the density held has this input, and a self-consistent one ICHARG = 1 in place of 11:

```
ENCUT = 500
LASPH = True
LMAXMIX = 6
EDIFF = 1.08e-06
ISMEAR = 0
SIGMA = 0.03
ISPIN = 2
METAGGA = R2SCAN
LDAU = True
LDAUTYPE = 3
LDAUL = 2 -1 -1 -1 -1 2
LDAUU = 0.1 0.0 0.0 0.0 0.0 0.0
LDAUJ = 0.1 0.0 0.0 0.0 0.0 0.0
ISTART = 1
ICHARG = 11
```

With the density held, and LDAUU = 0 and LDAUJ = 0, which should give back the ground state:

```
DAV:   5    -0.495807990894E+03   -0.34008E-07   -0.34180E-07  4070   0.776E-03
DAV:   6    -0.495807990923E+03   -0.29671E-07   -0.29343E-07  3970   0.562E-03
   1 F= -.49580799E+03 E0= -.49580799E+03  d E =-.132076E-32  mag=    31.9998

 total charge
# of ion       s       p       d       f       tot
    1        2.201   6.332   8.884   0.006  17.424
   52        2.205   6.338   8.885   0.007  17.434
   53        2.209   6.342   8.885   0.007  17.442
   54        2.206   6.341   8.885   0.007  17.439

 magnetization (x)
# of ion       s       p       d       f       tot
    1       -0.004  -0.008   0.601  -0.000   0.589
   52       -0.004  -0.009   0.598  -0.000   0.585
   53       -0.005  -0.009   0.598  -0.000   0.583
   54       -0.005  -0.009   0.596  -0.000   0.583
```

With the density held, and LDAUU = 0.1 and LDAUJ = 0.1:

```
DAV:   5    -0.496699754742E+03   -0.34127E-06   -0.34120E-06  4090   0.192E-02
DAV:   6    -0.496699755000E+03   -0.25828E-06   -0.25829E-06  3970   0.157E-02
   1 F= -.49669976E+03 E0= -.49669976E+03  d E =-.344731E-21  mag=    31.9998

 total charge
# of ion       s       p       d       f       tot
    1        2.201   6.332   8.900   0.006  17.440
   52        2.205   6.338   8.885   0.007  17.434
   53        2.209   6.342   8.884   0.007  17.442
   54        2.206   6.341   8.885   0.007  17.439

 magnetization (x)
# of ion       s       p       d       f       tot
    1       -0.004  -0.008   0.590  -0.000   0.578
   52       -0.004  -0.009   0.598  -0.000   0.585
   53       -0.005  -0.009   0.598  -0.000   0.583
   54       -0.005  -0.009   0.596  -0.000   0.583
```

With the density held, and LDAUU = -0.1 and LDAUJ = -0.1:

```
DAV:   5    -0.494917825635E+03   -0.36832E-06   -0.36841E-06  4070   0.199E-02
DAV:   6    -0.494917825910E+03   -0.27462E-06   -0.27500E-06  3970   0.164E-02
   1 F= -.49491783E+03 E0= -.49491783E+03  d E =-.106482E-45  mag=    31.9998

 total charge
# of ion       s       p       d       f       tot
    1        2.201   6.332   8.869   0.006  17.408
   52        2.205   6.338   8.885   0.007  17.434
   53        2.209   6.342   8.885   0.007  17.442
   54        2.206   6.341   8.885   0.007  17.439

 magnetization (x)
# of ion       s       p       d       f       tot
    1       -0.004  -0.008   0.612  -0.000   0.600
   52       -0.004  -0.009   0.598  -0.000   0.585
   53       -0.005  -0.009   0.597  -0.000   0.582
   54       -0.005  -0.009   0.596  -0.000   0.583
```

Self-consistent, with LDAUU = 0.1 and LDAUJ = 0.1:

```
DAV:   9    -0.496699297208E+03   -0.95223E-06   -0.89353E-07  4240   0.110E-02    0.751E-04
DAV:  10    -0.496699297699E+03   -0.49114E-06   -0.44511E-07  4060   0.890E-03
   1 F= -.49669930E+03 E0= -.49669930E+03  d E =-.267526E-32  mag=    32.0000

spin component  1
  0.9492  0.0043  0.0002 -0.0071 -0.0027
  0.0043  0.9595 -0.0008 -0.0053 -0.0113
  0.0002 -0.0008  0.9432  0.0011  0.0004
 -0.0071 -0.0053  0.0011  0.9530  0.0033
 -0.0027 -0.0113  0.0004  0.0033  0.9512
spin component  2
  0.8824 -0.1266  0.0097  0.0735  0.0876
 -0.1266  0.6763  0.0175  0.1632  0.1784
  0.0097  0.0175  0.9380 -0.0084 -0.0108
  0.0735  0.1632 -0.0084  0.8463 -0.1103
  0.0876  0.1784 -0.0108 -0.1103  0.8172
```

The traces are 4.7561 + 4.1602 = 8.9163.

Self-consistent, with LDAUU = -0.1 and LDAUJ = -0.1:

```
DAV:   9    -0.494917349564E+03    0.43612E-06   -0.71208E-07  4180   0.960E-03    0.555E-04
DAV:  10    -0.494917349240E+03    0.32355E-06   -0.53239E-07  4060   0.792E-03
   1 F= -.49491735E+03 E0= -.49491735E+03  d E =-.281887E-37  mag=    32.0000

spin component  1
  0.9489  0.0044  0.0002 -0.0071 -0.0027
  0.0044  0.9593 -0.0008 -0.0053 -0.0113
  0.0002 -0.0008  0.9429  0.0011  0.0004
 -0.0071 -0.0053  0.0011  0.9527  0.0033
 -0.0027 -0.0113  0.0004  0.0033  0.9509
spin component  2
  0.8810 -0.1288  0.0099  0.0749  0.0892
 -0.1288  0.6710  0.0178  0.1661  0.1818
  0.0099  0.0178  0.9376 -0.0085 -0.0110
  0.0749  0.1661 -0.0085  0.8442 -0.1122
  0.0892  0.1818 -0.0110 -0.1122  0.8144
```

The traces are 4.7547 + 4.1482 = 8.9029.

With the density held, and LDAUU = 0.05 and LDAUJ = 0.05:

```
DAV:   5    -0.496253671127E+03   -0.22455E-06   -0.22425E-06  4070   0.153E-02
DAV:   6    -0.496253671315E+03   -0.18741E-06   -0.18715E-06  3970   0.135E-02
   1 F= -.49625367E+03 E0= -.49625367E+03  d E =-.135198E-26  mag=    31.9998

 total charge
# of ion       s       p       d       f       tot
    1        2.201   6.332   8.892   0.006  17.432
   52        2.205   6.338   8.885   0.007  17.434
   53        2.209   6.342   8.885   0.007  17.442
   54        2.206   6.341   8.885   0.007  17.439

 magnetization (x)
# of ion       s       p       d       f       tot
    1       -0.004  -0.008   0.596  -0.000   0.584
   52       -0.004  -0.009   0.598  -0.000   0.585
   53       -0.005  -0.009   0.598  -0.000   0.583
   54       -0.005  -0.009   0.596  -0.000   0.583
```

With the density held, and LDAUU = -0.05 and LDAUJ = -0.05:

```
DAV:   5    -0.495362707773E+03   -0.24290E-06   -0.24299E-06  4060   0.157E-02
DAV:   6    -0.495362707976E+03   -0.20371E-06   -0.20351E-06  3970   0.140E-02
   1 F= -.49536271E+03 E0= -.49536271E+03  d E =-.409991E-39  mag=    31.9998

 total charge
# of ion       s       p       d       f       tot
    1        2.201   6.332   8.877   0.006  17.416
   52        2.205   6.338   8.885   0.007  17.434
   53        2.209   6.342   8.885   0.007  17.442
   54        2.206   6.341   8.885   0.007  17.439

 magnetization (x)
# of ion       s       p       d       f       tot
    1       -0.004  -0.008   0.607  -0.000   0.595
   52       -0.004  -0.009   0.598  -0.000   0.585
   53       -0.005  -0.009   0.597  -0.000   0.582
   54       -0.005  -0.009   0.596  -0.000   0.583
```

Self-consistent, with LDAUU = 0.05 and LDAUJ = 0.05:

```
DAV:   9    -0.496253559965E+03   -0.45283E-06   -0.32150E-07  4090   0.702E-03    0.320E-04
DAV:  10    -0.496253560330E+03   -0.36457E-06   -0.23563E-07  4070   0.557E-03
   1 F= -.49625356E+03 E0= -.49625356E+03  d E =-.143635E-35  mag=    32.0000

spin component  1
  0.9491  0.0043  0.0002 -0.0071 -0.0027
  0.0043  0.9594 -0.0008 -0.0053 -0.0113
  0.0002 -0.0008  0.9431  0.0011  0.0004
 -0.0071 -0.0053  0.0011  0.9529  0.0033
 -0.0027 -0.0113  0.0004  0.0033  0.9511
spin component  2
  0.8821 -0.1272  0.0097  0.0738  0.0880
 -0.1272  0.6750  0.0175  0.1640  0.1793
  0.0097  0.0175  0.9379 -0.0084 -0.0109
  0.0738  0.1640 -0.0084  0.8458 -0.1108
  0.0880  0.1793 -0.0109 -0.1108  0.8165
```

The traces are 4.7556 + 4.1573 = 8.9129.

Self-consistent, with LDAUU = -0.05 and LDAUJ = -0.05:

```
DAV:   9    -0.495362586979E+03    0.15719E-06   -0.30460E-07  4090   0.678E-03    0.308E-04
DAV:  10    -0.495362586773E+03    0.20588E-06   -0.21886E-07  4060   0.544E-03
   1 F= -.49536259E+03 E0= -.49536259E+03  d E =-.447948E-38  mag=    32.0000

spin component  1
  0.9490  0.0044  0.0002 -0.0071 -0.0027
  0.0044  0.9594 -0.0008 -0.0053 -0.0113
  0.0002 -0.0008  0.9430  0.0011  0.0004
 -0.0071 -0.0053  0.0011  0.9528  0.0033
 -0.0027 -0.0113  0.0004  0.0033  0.9510
spin component  2
  0.8814 -0.1283  0.0098  0.0745  0.0888
 -0.1283  0.6723  0.0177  0.1654  0.1809
  0.0098  0.0177  0.9377 -0.0085 -0.0109
  0.0745  0.1654 -0.0085  0.8447 -0.1118
  0.0888  0.1809 -0.0109 -0.1118  0.8151
```

The traces are 4.7552 + 4.1512 = 8.9064.

With the density held, and LDAUU = 0.1 and LDAUJ = -0.1:

```
DAV:   5    -0.495868915882E+03   -0.34782E-06   -0.34777E-06  4070   0.193E-02
DAV:   6    -0.495868916144E+03   -0.26183E-06   -0.26182E-06  3970   0.160E-02
   1 F= -.49586892E+03 E0= -.49586892E+03  d E =-.105975E-45  mag=    31.9998

 total charge
# of ion       s       p       d       f       tot
    1        2.201   6.332   8.873   0.006  17.413
   52        2.205   6.338   8.885   0.007  17.434
   53        2.209   6.342   8.885   0.007  17.442
   54        2.206   6.341   8.885   0.007  17.439

 magnetization (x)
# of ion       s       p       d       f       tot
    1       -0.004  -0.008   0.617  -0.000   0.605
   52       -0.004  -0.009   0.598  -0.000   0.585
   53       -0.005  -0.009   0.597  -0.000   0.582
   54       -0.005  -0.009   0.596  -0.000   0.583
```

With the density held, and LDAUU = -0.1 and LDAUJ = 0.1:

```
DAV:   5    -0.495748664495E+03   -0.36218E-06   -0.36184E-06  4090   0.198E-02
DAV:   6    -0.495748664766E+03   -0.27125E-06   -0.27147E-06  3970   0.161E-02
   1 F= -.49574866E+03 E0= -.49574866E+03  d E =-.344870E-21  mag=    31.9998

 total charge
# of ion       s       p       d       f       tot
    1        2.201   6.332   8.895   0.006  17.435
   52        2.205   6.338   8.885   0.007  17.434
   53        2.209   6.342   8.884   0.007  17.442
   54        2.206   6.341   8.885   0.007  17.439

 magnetization (x)
# of ion       s       p       d       f       tot
    1       -0.004  -0.008   0.585  -0.000   0.574
   52       -0.004  -0.009   0.598  -0.000   0.585
   53       -0.005  -0.009   0.598  -0.000   0.583
   54       -0.004  -0.009   0.596  -0.000   0.583
```

Self-consistent, with LDAUU = 0.1 and LDAUJ = -0.1:

```
DAV:  11    -0.495868745077E+03    0.19943E-05   -0.38459E-07  4060   0.750E-03    0.629E-04
DAV:  12    -0.495868745142E+03   -0.64989E-07   -0.36950E-07  3940   0.729E-03
   1 F= -.49586875E+03 E0= -.49586875E+03  d E =-.123014E-34  mag=    32.0000

spin component  1
  0.9499  0.0043  0.0002 -0.0070 -0.0027
  0.0043  0.9601 -0.0007 -0.0052 -0.0112
  0.0002 -0.0007  0.9440  0.0011  0.0004
 -0.0070 -0.0052  0.0011  0.9537  0.0033
 -0.0027 -0.0112  0.0004  0.0033  0.9519
spin component  2
  0.8805 -0.1294  0.0099  0.0752  0.0896
 -0.1294  0.6695  0.0179  0.1669  0.1827
  0.0099  0.0179  0.9374 -0.0085 -0.0110
  0.0752  0.1669 -0.0085  0.8435 -0.1127
  0.0896  0.1827 -0.0110 -0.1127  0.8136
```

The traces are 4.7596 + 4.1445 = 8.9041.

Self-consistent, with LDAUU = -0.1 and LDAUJ = 0.1:

```
DAV:  11    -0.495748647720E+03   -0.18178E-05   -0.45073E-07  4060   0.693E-03    0.588E-04
DAV:  12    -0.495748647859E+03   -0.13848E-06   -0.35653E-07  3910   0.724E-03
   1 F= -.49574865E+03 E0= -.49574865E+03  d E =-.195667E-31  mag=    32.0000

spin component  1
  0.9482  0.0044  0.0002 -0.0072 -0.0027
  0.0044  0.9586 -0.0008 -0.0054 -0.0114
  0.0002 -0.0008  0.9421  0.0011  0.0004
 -0.0072 -0.0054  0.0011  0.9520  0.0033
 -0.0027 -0.0114  0.0004  0.0033  0.9502
spin component  2
  0.8829 -0.1260  0.0096  0.0731  0.0871
 -0.1260  0.6779  0.0174  0.1625  0.1775
  0.0096  0.0174  0.9382 -0.0084 -0.0108
  0.0731  0.1625 -0.0084  0.8470 -0.1098
  0.0871  0.1775 -0.0108 -0.1098  0.8180
```

The traces are 4.7511 + 4.1640 = 8.9151.

For shifts of ±0.1 eV, χ₀ = (8.900 − 8.869) / 0.2 = 0.15500 and χ = (8.9163 − 8.9029) / 0.2 = 0.06700 electrons per eV. So U = 1/χ − 1/χ₀ = 14.93 − 6.45 = 8.47 eV, which the rounding of the printed numbers leaves uncertain by 0.17.

The energy falls by Nα + χα²/2, so the last cycles' energies give the same quantities by another road: χ₀ = (2 × (-495.8079909) − (-496.6997550) − (-494.9178259)) / 0.1² = 0.15991, and χ = (2 × (-495.8079921) − (-496.6992977) − (-494.9173492)) / 0.1² = 0.06628. From these U = 8.83 eV.

For shifts of ±0.05 eV, χ₀ = (8.892 − 8.877) / 0.1 = 0.15000 and χ = (8.9129 − 8.9064) / 0.1 = 0.06500 electrons per eV. So U = 1/χ − 1/χ₀ = 15.38 − 6.67 = 8.72 eV, which the rounding of the printed numbers leaves uncertain by 0.36.

The energy falls by Nα + χα²/2, so the last cycles' energies give the same quantities by another road: χ₀ = (2 × (-495.8079909) − (-496.2536713) − (-495.3627080)) / 0.05² = 0.15898, and χ = (2 × (-495.8079921) − (-496.2535603) − (-495.3625868)) / 0.05² = 0.06519. From these U = 9.05 eV.

For Hund's J the two spins are counted apart. With the density held they are half the sum and half the difference of the charge and the moment.

| Run | Lowering of ↑ (eV) | Of ↓ (eV) | ↑ electrons | ↓ electrons |
| --- | --- | --- | --- | --- |
| bare | 0.1 | 0.1 | 4.7450 | 4.1550 |
| bare | -0.1 | -0.1 | 4.7405 | 4.1285 |
| bare | 0.1 | -0.1 | 4.7450 | 4.1280 |
| bare | -0.1 | 0.1 | 4.7400 | 4.1550 |
| screened | 0.1 | 0.1 | 4.7561 | 4.1602 |
| screened | -0.1 | -0.1 | 4.7547 | 4.1482 |
| screened | 0.1 | -0.1 | 4.7596 | 4.1445 |
| screened | -0.1 | 0.1 | 4.7511 | 4.1640 |

Half the sum of the two kinds of shift's slopes is the answer to ↑ alone, and half their difference that to ↓ alone. With a row for each spin that answers and a column for each that is shifted, χ₀ = [[0.0237, -0.0012], [-0.0012, 0.1337]] and χ = [[0.0248, -0.0177], [-0.0188, 0.0787]]. Then f = χ⁻¹ − χ₀⁻¹ = [[6.60, 10.59], [11.21, 7.83]] eV, and J = (f↑↓ + f↓↑ − f↑↑ − f↓↓) / 4 = 1.84 eV. With no numerical error f↑↓ and f↓↑ would be equal. That formula weighs the two spins equally. Under opposite shifts they really change by a = 0.0425 and b = -0.0975 per eV, and with those weights J = −((f↑↑ − f↓↑)a + (f↑↓ − f↓↓)b) / (2(a − b)) = 1.66 eV. The latter is the one quoted, and moving the printed numbers at random by their rounding moves it by 0.296 eV.

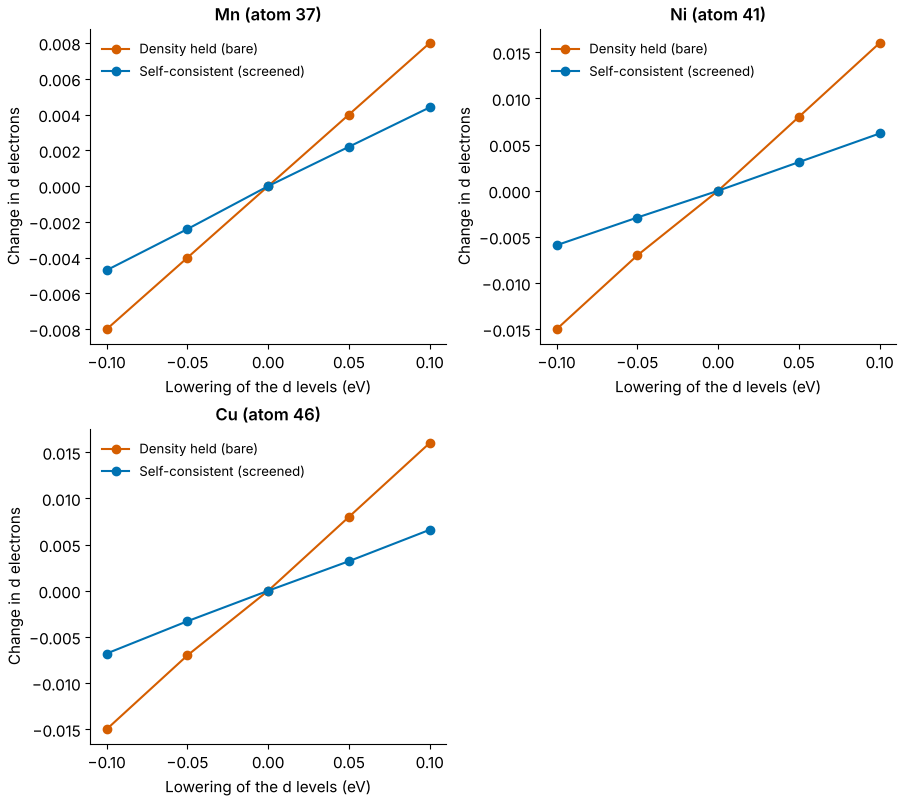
The electrons that one atom's shell gains as its levels are lowered, in the cell of 54 atoms. U is the inverse slope of the screened line less that of the bare one.

#### Results of the linear response

Mn (atom 37) has U = 9.75 eV in the cell of 54 atoms, from the energies, since the counts have too few digits. Its errors are 0.27 eV from the difference between counts and energies, 0.38 eV from halving the shift (by the energies), or 0.47 eV in quadrature.

Ni (atom 41) has U = 10.08 eV in the cell of 54 atoms, from the counts. Its errors are 0.20 eV from the printed digits, 0.04 eV from the difference between counts and energies, 0.28 eV from halving the shift (by the energies), or 0.34 eV in quadrature. Its J is 1.77 ± 0.35 eV, with 0.28 from the printed digits, 0.20 from the weighting of the spins.

Cu (atom 46) has U = 8.47 eV in the cell of 54 atoms, from the counts. Its errors are 0.17 eV from the printed digits, 0.36 eV from the difference between counts and energies, 0.22 eV from halving the shift (by the energies), or 0.45 eV in quadrature. Its J is 1.66 ± 0.35 eV, with 0.30 from the printed digits, 0.18 from the weighting of the spins.

### The U that is adopted

All of this crystal's polymorphs share one U for each element, so that their results can be compared. It was fixed on polymorph F2, and is rounded to 0.1 eV. Mn takes the lowest U that gives half of HSE06's gap, which by convention is the least that a shell is given. Each of Ni and Cu takes the U that matches HSE06's moment, since a d shell's sharing of electrons with its neighbours sets bond lengths and magnetic couplings.

| Element | U (eV) | Fixed by |
| --- | --- | --- |
| Mn | 1.7 | half of HSE06's gap |
| Ni | 2.3 | HSE06's moment |
| Cu | 3.3 | HSE06's moment |

That U was fixed without the runs above, on state S469 of polymorph F2, which gave this scan.

A hybrid functional removes part of the same self-interaction error as a U does, with no parameter for each element. So one way to fix U is to ask at which value r²SCAN+U leaves the same moment on the open shell as HSE06 does. That moment measures how far the shell's electrons are shared with its neighbours. All these runs have the cell of 54 atoms, a 2×1×1 k-mesh and a cutoff of 500 eV, so that they can be compared directly. The U has Dudarev's form, in which it stands for U − J, and is the same on every open shell. Every run starts from the orbitals at U = 4 eV, directly or through its neighbours in U, and is restarted if it doesn't settle, sometimes from free atoms. The inputs shown are excerpts, and the cycles shown are the last start's last. HSE06 has PRECFOCK = Fast. In the tables of moments, ion 37 is Mn, ion 38 is Mn, ion 39 is Mn, ion 40 is Mn, ion 41 is Ni, ion 42 is Ni, ion 43 is Ni, ion 44 is Ni, ion 45 is Cu, ion 46 is Cu, ion 47 is Cu, ion 48 is Cu.

#### r²SCAN+U at U = 0 eV, in state S469

```
DAV:   9    -0.495730713675E+03    0.10484E-04   -0.16969E-03  4995   0.310E-01    0.166E-01
DAV:  10    -0.495730689950E+03    0.23725E-04   -0.17148E-04  2850   0.270E-01
   1 F= -.49573069E+03 E0= -.49573069E+03  d E =-.122503E-40  mag=    32.0000

 magnetization (x)
# of ion       s       p       d       f       tot
   37        0.020   0.019   4.349   0.000   4.388
   38        0.020   0.018   4.350   0.000   4.389
   39        0.020   0.018   4.350   0.000   4.389
   40        0.020   0.019   4.349   0.000   4.389
   41        0.003   0.001   1.603  -0.000   1.607
   42        0.006   0.002   1.609   0.000   1.617
   43        0.003  -0.001   1.599   0.000   1.601
   44        0.003  -0.000   1.598  -0.000   1.601
   45       -0.005  -0.008   0.599  -0.000   0.586
   46       -0.005  -0.009   0.598  -0.000   0.584
   47       -0.006  -0.010   0.597  -0.000   0.581
   48       -0.006  -0.009   0.598  -0.000   0.583
```

| Spin | Highest filled level (eV) | Lowest empty level (eV) |
| --- | --- | --- |
| 1 | 2.5524 | 6.7121 |
| 2 | 2.3723 | 3.2614 |

The gap is 3.2614 − (2.5524) = 0.7090 eV.

#### r²SCAN+U at U = 2 eV, in state S469

```
DAV:   9    -0.487769313444E+03   -0.30020E-04   -0.19388E-03  5025   0.319E-01    0.157E-01
DAV:  10    -0.487769342905E+03   -0.29461E-04   -0.19813E-04  3120   0.236E-01
   1 F= -.48776934E+03 E0= -.48776934E+03  d E =-.595647E-34  mag=    32.0000

 magnetization (x)
# of ion       s       p       d       f       tot
   37        0.021   0.019   4.412   0.000   4.452
   38        0.021   0.019   4.413   0.000   4.453
   39        0.021   0.019   4.413   0.000   4.453
   40        0.021   0.019   4.413   0.000   4.453
   41        0.005   0.002   1.674  -0.000   1.680
   42        0.007   0.003   1.677   0.000   1.688
   43        0.004   0.001   1.669   0.000   1.674
   44        0.004   0.001   1.670   0.000   1.676
   45       -0.004  -0.007   0.646  -0.000   0.635
   46       -0.004  -0.008   0.644  -0.000   0.632
   47       -0.005  -0.009   0.641  -0.000   0.628
   48       -0.004  -0.008   0.645  -0.000   0.633
```

| Spin | Highest filled level (eV) | Lowest empty level (eV) |
| --- | --- | --- |
| 1 | 2.1768 | 6.7268 |
| 2 | 2.0562 | 3.5253 |

The gap is 3.5253 − (2.1768) = 1.3485 eV.

#### r²SCAN+U at U = 4 eV, in state S469

```
ENCUT = 500
LASPH = True
LMAXMIX = 6
EDIFF = 5.4e-05
ISMEAR = 0
SIGMA = 0.03
ISPIN = 2
LDAU = True
LDAUTYPE = 2
LDAUL = -1 2 2 2 -1
LDAUU = 0 4 4 4 0
LDAUJ = 0 0 0 0 0
METAGGA = R2SCAN
ISTART = 0
ICHARG = 2
```

```
DAV:  24    -0.480548309348E+03   -0.78948E-04   -0.74642E-04  4200   0.163E-01    0.369E-02
DAV:  25    -0.480548325733E+03   -0.16385E-04   -0.51414E-05  2415   0.112E-01
   1 F= -.48054833E+03 E0= -.48054833E+03  d E =-.782685E-17  mag=    31.9962

 magnetization (x)
# of ion       s       p       d       f       tot
   37        0.021   0.020   4.464   0.000   4.505
   38        0.021   0.019   4.465   0.000   4.506
   39        0.021   0.019   4.465   0.000   4.506
   40        0.021   0.020   4.465   0.000   4.506
   41        0.006   0.004   1.733   0.000   1.742
   42        0.008   0.005   1.735   0.000   1.747
   43        0.005   0.003   1.728   0.000   1.736
   44        0.005   0.003   1.730   0.000   1.738
   45       -0.003  -0.006   0.701  -0.000   0.692
   46       -0.003  -0.006   0.697  -0.000   0.688
   47       -0.003  -0.007   0.694  -0.000   0.684
   48       -0.003  -0.006   0.700  -0.000   0.691
```

| Spin | Highest filled level (eV) | Lowest empty level (eV) |
| --- | --- | --- |
| 1 | 1.8998 | 6.7397 |
| 2 | 1.8088 | 3.8945 |

The gap is 3.8945 − (1.8998) = 1.9947 eV.

#### r²SCAN+U at U = 6 eV, in state S469

```
DAV:  11    -0.474014534039E+03   -0.21372E-03   -0.21810E-03  4605   0.307E-01    0.592E-02
DAV:  12    -0.474014550257E+03   -0.16217E-04   -0.24610E-04  3090   0.175E-01
   1 F= -.47401455E+03 E0= -.47401455E+03  d E =-.447069E-35  mag=    32.0000

 magnetization (x)
# of ion       s       p       d       f       tot
   37        0.021   0.020   4.507   0.000   4.549
   38        0.021   0.020   4.508   0.000   4.549
   39        0.021   0.020   4.508   0.000   4.549
   40        0.021   0.020   4.508   0.000   4.549
   41        0.007   0.005   1.780   0.000   1.791
   42        0.009   0.006   1.781   0.000   1.795
   43        0.006   0.004   1.775   0.000   1.786
   44        0.006   0.004   1.777   0.000   1.788
   45       -0.001  -0.004   0.761  -0.000   0.756
   46       -0.001  -0.004   0.757  -0.000   0.751
   47       -0.002  -0.005   0.754  -0.000   0.747
   48       -0.002  -0.004   0.761  -0.000   0.755
```

| Spin | Highest filled level (eV) | Lowest empty level (eV) |
| --- | --- | --- |
| 1 | 1.7201 | 6.7544 |
| 2 | 1.6209 | 4.4195 |

The gap is 4.4195 − (1.7201) = 2.6994 eV.

#### r²SCAN+U at U = 8 eV, in state S469

```
DAV:  11    -0.468113116581E+03   -0.17302E-03   -0.13331E-03  4605   0.283E-01    0.262E-02
DAV:  12    -0.468113129796E+03   -0.13216E-04   -0.10928E-04  2595   0.135E-01
   1 F= -.46811313E+03 E0= -.46811313E+03  d E =-.657563E-51  mag=    32.0000

 magnetization (x)
# of ion       s       p       d       f       tot
   37        0.021   0.020   4.544   0.000   4.586
   38        0.021   0.020   4.544   0.000   4.586
   39        0.021   0.020   4.544   0.000   4.586
   40        0.021   0.020   4.544   0.000   4.586
   41        0.007   0.006   1.816   0.000   1.829
   42        0.009   0.007   1.816   0.000   1.833
   43        0.007   0.005   1.812   0.000   1.825
   44        0.007   0.006   1.814   0.000   1.826
   45        0.000  -0.002   0.818   0.000   0.817
   46        0.000  -0.002   0.814  -0.000   0.812
   47       -0.000  -0.003   0.811   0.000   0.809
   48       -0.000  -0.002   0.819   0.000   0.817
```

| Spin | Highest filled level (eV) | Lowest empty level (eV) |
| --- | --- | --- |
| 1 | 1.5974 | 6.7669 |
| 2 | 1.4873 | 5.1184 |

The gap is 5.1184 − (1.5974) = 3.5210 eV.

#### r²SCAN+U at U = 10 eV, in state S469

```
DAV:  10    -0.462771269116E+03   -0.14769E-03   -0.26196E-03  4995   0.449E-01    0.409E-02
DAV:  11    -0.462771312751E+03   -0.43635E-04   -0.44543E-04  3660   0.200E-01
   1 F= -.46277131E+03 E0= -.46277131E+03  d E =-.228100E-58  mag=    32.0000

 magnetization (x)
# of ion       s       p       d       f       tot
   37        0.021   0.020   4.575   0.000   4.617
   38        0.021   0.020   4.576   0.000   4.617
   39        0.021   0.020   4.575   0.000   4.617
   40        0.021   0.020   4.576   0.000   4.618
   41        0.008   0.007   1.843   0.000   1.858
   42        0.010   0.008   1.843   0.000   1.861
   43        0.008   0.006   1.840   0.000   1.854
   44        0.008   0.007   1.841   0.000   1.856
   45        0.002   0.000   0.864   0.000   0.866
   46        0.002  -0.000   0.861   0.000   0.862
   47        0.001  -0.000   0.859   0.000   0.860
   48        0.001  -0.000   0.865   0.000   0.867
```

| Spin | Highest filled level (eV) | Lowest empty level (eV) |
| --- | --- | --- |
| 1 | 1.5329 | 6.7770 |
| 2 | 1.4347 | 5.9542 |

The gap is 5.9542 − (1.5329) = 4.4213 eV.

#### HSE06, in state S469

```
ENCUT = 500
LASPH = True
LMAXMIX = 6
EDIFF = 0.000216
ISMEAR = 0
SIGMA = 0.03
ISPIN = 2
GGA = PE
LHFCALC = True
HFSCREEN = 0.20787
PRECFOCK = Fast
ISTART = 1
ICHARG = 0
```

```
DAV:   4    -0.258080581708E+03    0.69166E-04   -0.26483E-04  2176   0.170E-01    0.315E-02
DAV:   5    -0.258080542181E+03    0.39527E-04   -0.15552E-04  2112   0.153E-01
   1 F= -.25808054E+03 E0= -.25808054E+03  d E =-.214930E-30  mag=    32.0000

 magnetization (x)
# of ion       s       p       d       f       tot
   37        0.015   0.017   4.400   0.000   4.433
   38        0.015   0.017   4.401   0.000   4.434
   39        0.015   0.017   4.401   0.000   4.433
   40        0.015   0.017   4.401   0.000   4.433
   41        0.003  -0.000   1.682   0.000   1.685
   42        0.005   0.001   1.686   0.000   1.692
   43        0.002  -0.001   1.677   0.000   1.679
   44        0.002  -0.001   1.679   0.000   1.681
   45       -0.004  -0.008   0.681   0.000   0.669
   46       -0.004  -0.008   0.678   0.000   0.665
   47       -0.005  -0.009   0.675   0.000   0.662
   48       -0.005  -0.008   0.682   0.000   0.669
```

| Spin | Highest filled level (eV) | Lowest empty level (eV) |
| --- | --- | --- |
| 1 | 1.5945 | 6.9724 |
| 2 | 1.2849 | 4.0983 |

The gap is 4.0983 − (1.5945) = 2.5038 eV.

#### Matching, in state S469

The gap matches HSE06's at U = 4 + 2 × (2.5038 − 1.9947) / (2.6994 − 1.9947) = 5.44 eV. Between those runs, 0.1 eV of gap is worth 0.28 eV of U.

The gap reaches half of HSE06's at U = 0 + 2 × (1.2519 − 0.7090) / (1.3485 − 0.7090) = 1.70 eV. No shell that gets a U is given a lower one, so that the crystal stays clearly an insulator, as it is in HSE06.

Mn's mean moment is 4.4008 μB in HSE06, and 4.3495 and 4.4127 at U = 0 and 2 eV. So U = 0 + 2 × (4.4008 − 4.3495) / (4.4127 − 4.3495) = 1.62 eV. Atom by atom the same working gives 1.62, 1.62, 1.62, 1.62, and those that match have a standard deviation of 0.00 eV. The moment changes by 0.0316 μB per eV there, so its last printed digit is worth 0.03 eV. In quadrature these give ± 0.03 eV, which is numerical only.

Ni's mean moment is 1.6810 μB in HSE06, and 1.6725 and 1.7315 at U = 2 and 4 eV. So U = 2 + 2 × (1.6810 − 1.6725) / (1.7315 − 1.6725) = 2.29 eV. Atom by atom the same working gives 2.27, 2.31, 2.27, 2.30, and those that match have a standard deviation of 0.02 eV. The moment changes by 0.0295 μB per eV there, so its last printed digit is worth 0.03 eV. In quadrature these give ± 0.04 eV, which is numerical only.

Cu's mean moment is 0.6790 μB in HSE06, and 0.6440 and 0.6980 at U = 2 and 4 eV. So U = 2 + 2 × (0.6790 − 0.6440) / (0.6980 − 0.6440) = 3.30 eV. Atom by atom the same working gives 3.27, 3.28, 3.28, 3.35, and those that match have a standard deviation of 0.03 eV. The moment changes by 0.0270 μB per eV there, so its last printed digit is worth 0.04 eV. In quadrature these give ± 0.05 eV, which is numerical only.

### Wall times of this state's scan and responses

```
VASP, r²SCAN+U at U = 4 eV, begun from free atoms: 54 atoms, 2×2×1 k-mesh, 954 s with any restarts, on 60 CPU cores (Intel(R) Xeon(R) Processor)
VASP, r²SCAN+U at U = 2 eV, begun from another U's orbitals: 54 atoms, 2×2×1 k-mesh, 471 s with any restarts, on 60 CPU cores (Intel(R) Xeon(R) Processor)
VASP, r²SCAN+U at U = 0 eV, begun from another U's orbitals: 54 atoms, 2×2×1 k-mesh, 455 s with any restarts, on 60 CPU cores (Intel(R) Xeon(R) Processor)
VASP, r²SCAN+U at U = 6 eV, begun from another U's orbitals: 54 atoms, 2×2×1 k-mesh, 482 s with any restarts, on 60 CPU cores (Intel(R) Xeon(R) Processor)
VASP, r²SCAN+U at U = 8 eV, begun from another U's orbitals: 54 atoms, 2×2×1 k-mesh, 453 s with any restarts, on 60 CPU cores (Intel(R) Xeon(R) Processor)
VASP, r²SCAN+U at U = 10 eV, begun from another U's orbitals: 54 atoms, 2×2×1 k-mesh, 438 s with any restarts, on 60 CPU cores (Intel(R) Xeon(R) Processor)
VASP, HSE06, begun from r²SCAN+U's orbitals: 54 atoms, 2×2×1 k-mesh, 6947 s with any restarts, on 32 CPU cores (Intel(R) Xeon(R) Processor)
VASP, r²SCAN's ground state, from free atoms: 54 atoms, 3×2×1 k-mesh, 1215 s with any restarts, on 60 CPU cores (Intel(R) Xeon(R) Processor)
VASP, r²SCAN, with the density held, after a shift of 0 eV on atom 37: 54 atoms, 3×2×1 k-mesh, 119 s with any restarts, on 60 CPU cores (Intel(R) Xeon(R) Processor)
VASP, r²SCAN, with the density held, after a shift of 0.1 eV on atom 37: 54 atoms, 3×2×1 k-mesh, 144 s with any restarts, on 60 CPU cores (Intel(R) Xeon(R) Processor)
VASP, r²SCAN, with the density held, after a shift of -0.1 eV on atom 37: 54 atoms, 3×2×1 k-mesh, 144 s with any restarts, on 60 CPU cores (Intel(R) Xeon(R) Processor)
VASP, r²SCAN, self-consistent, after a shift of 0.1 eV on atom 37: 54 atoms, 3×2×1 k-mesh, 264 s with any restarts, on 60 CPU cores (Intel(R) Xeon(R) Processor)
VASP, r²SCAN, self-consistent, after a shift of -0.1 eV on atom 37: 54 atoms, 3×2×1 k-mesh, 219 s with any restarts, on 60 CPU cores (Intel(R) Xeon(R) Processor)
VASP, r²SCAN, with the density held, after a shift of 0.05 eV on atom 37: 54 atoms, 3×2×1 k-mesh, 138 s with any restarts, on 60 CPU cores (Intel(R) Xeon(R) Processor)
VASP, r²SCAN, with the density held, after a shift of -0.05 eV on atom 37: 54 atoms, 3×2×1 k-mesh, 109 s with any restarts, on 60 CPU cores (Intel(R) Xeon(R) Processor)
VASP, r²SCAN, self-consistent, after a shift of 0.05 eV on atom 37: 54 atoms, 3×2×1 k-mesh, 227 s with any restarts, on 60 CPU cores (Intel(R) Xeon(R) Processor)
VASP, r²SCAN, self-consistent, after a shift of -0.05 eV on atom 37: 54 atoms, 3×2×1 k-mesh, 216 s with any restarts, on 60 CPU cores (Intel(R) Xeon(R) Processor)
VASP, r²SCAN, with the density held, after opposite shifts of 0.1 eV on atom 37: 54 atoms, 3×2×1 k-mesh, 98 s with any restarts, on 60 CPU cores (Intel(R) Xeon(R) Processor)
VASP, r²SCAN, with the density held, after opposite shifts of -0.1 eV on atom 37: 54 atoms, 3×2×1 k-mesh, 92 s with any restarts, on 60 CPU cores (Intel(R) Xeon(R) Processor)
VASP, r²SCAN, self-consistent, after opposite shifts of 0.1 eV on atom 37: 54 atoms, 3×2×1 k-mesh, 168 s with any restarts, on 60 CPU cores (Intel(R) Xeon(R) Processor)
VASP, r²SCAN, self-consistent, after opposite shifts of -0.1 eV on atom 37: 54 atoms, 3×2×1 k-mesh, 165 s with any restarts, on 60 CPU cores (Intel(R) Xeon(R) Processor)
VASP, r²SCAN's ground state, from free atoms: 54 atoms, 3×2×1 k-mesh, 1373 s with any restarts, on 60 CPU cores (AMD EPYC)
VASP, r²SCAN, with the density held, after a shift of 0 eV on atom 41: 54 atoms, 3×2×1 k-mesh, 154 s with any restarts, on 60 CPU cores (AMD EPYC)
VASP, r²SCAN, with the density held, after a shift of 0.1 eV on atom 41: 54 atoms, 3×2×1 k-mesh, 171 s with any restarts, on 60 CPU cores (AMD EPYC)
VASP, r²SCAN, with the density held, after a shift of -0.1 eV on atom 41: 54 atoms, 3×2×1 k-mesh, 179 s with any restarts, on 60 CPU cores (AMD EPYC)
VASP, r²SCAN, self-consistent, after a shift of 0.1 eV on atom 41: 54 atoms, 3×2×1 k-mesh, 322 s with any restarts, on 60 CPU cores (AMD EPYC)
VASP, r²SCAN, self-consistent, after a shift of -0.1 eV on atom 41: 54 atoms, 3×2×1 k-mesh, 323 s with any restarts, on 60 CPU cores (AMD EPYC)
VASP, r²SCAN, with the density held, after a shift of 0.05 eV on atom 41: 54 atoms, 3×2×1 k-mesh, 170 s with any restarts, on 60 CPU cores (AMD EPYC)
VASP, r²SCAN, with the density held, after a shift of -0.05 eV on atom 41: 54 atoms, 3×2×1 k-mesh, 171 s with any restarts, on 60 CPU cores (AMD EPYC)
VASP, r²SCAN, self-consistent, after a shift of 0.05 eV on atom 41: 54 atoms, 3×2×1 k-mesh, 299 s with any restarts, on 60 CPU cores (AMD EPYC)
VASP, r²SCAN, self-consistent, after a shift of -0.05 eV on atom 41: 54 atoms, 3×2×1 k-mesh, 293 s with any restarts, on 60 CPU cores (AMD EPYC)
VASP, r²SCAN, with the density held, after opposite shifts of 0.1 eV on atom 41: 54 atoms, 3×2×1 k-mesh, 178 s with any restarts, on 60 CPU cores (AMD EPYC)
VASP, r²SCAN, with the density held, after opposite shifts of -0.1 eV on atom 41: 54 atoms, 3×2×1 k-mesh, 175 s with any restarts, on 60 CPU cores (AMD EPYC)
VASP, r²SCAN, self-consistent, after opposite shifts of 0.1 eV on atom 41: 54 atoms, 3×2×1 k-mesh, 320 s with any restarts, on 60 CPU cores (AMD EPYC)
VASP, r²SCAN, self-consistent, after opposite shifts of -0.1 eV on atom 41: 54 atoms, 3×2×1 k-mesh, 347 s with any restarts, on 60 CPU cores (AMD EPYC)
VASP, r²SCAN's ground state, from free atoms: 54 atoms, 3×2×1 k-mesh, 1519 s with any restarts, on 60 CPU cores (Intel(R) Xeon(R) Processor)
VASP, r²SCAN, with the density held, after a shift of 0 eV on atom 46: 54 atoms, 3×2×1 k-mesh, 174 s with any restarts, on 60 CPU cores (Intel(R) Xeon(R) Processor)
VASP, r²SCAN, with the density held, after a shift of 0.1 eV on atom 46: 54 atoms, 3×2×1 k-mesh, 199 s with any restarts, on 60 CPU cores (Intel(R) Xeon(R) Processor)
VASP, r²SCAN, with the density held, after a shift of -0.1 eV on atom 46: 54 atoms, 3×2×1 k-mesh, 192 s with any restarts, on 60 CPU cores (Intel(R) Xeon(R) Processor)
VASP, r²SCAN, self-consistent, after a shift of 0.1 eV on atom 46: 54 atoms, 3×2×1 k-mesh, 352 s with any restarts, on 60 CPU cores (Intel(R) Xeon(R) Processor)
VASP, r²SCAN, self-consistent, after a shift of -0.1 eV on atom 46: 54 atoms, 3×2×1 k-mesh, 331 s with any restarts, on 60 CPU cores (Intel(R) Xeon(R) Processor)
VASP, r²SCAN, with the density held, after a shift of 0.05 eV on atom 46: 54 atoms, 3×2×1 k-mesh, 140 s with any restarts, on 60 CPU cores (Intel(R) Xeon(R) Processor)
VASP, r²SCAN, with the density held, after a shift of -0.05 eV on atom 46: 54 atoms, 3×2×1 k-mesh, 147 s with any restarts, on 60 CPU cores (Intel(R) Xeon(R) Processor)
VASP, r²SCAN, self-consistent, after a shift of 0.05 eV on atom 46: 54 atoms, 3×2×1 k-mesh, 245 s with any restarts, on 60 CPU cores (Intel(R) Xeon(R) Processor)
VASP, r²SCAN, self-consistent, after a shift of -0.05 eV on atom 46: 54 atoms, 3×2×1 k-mesh, 261 s with any restarts, on 60 CPU cores (Intel(R) Xeon(R) Processor)
VASP, r²SCAN, with the density held, after opposite shifts of 0.1 eV on atom 46: 54 atoms, 3×2×1 k-mesh, 156 s with any restarts, on 60 CPU cores (Intel(R) Xeon(R) Processor)
VASP, r²SCAN, with the density held, after opposite shifts of -0.1 eV on atom 46: 54 atoms, 3×2×1 k-mesh, 142 s with any restarts, on 60 CPU cores (Intel(R) Xeon(R) Processor)
VASP, r²SCAN, self-consistent, after opposite shifts of 0.1 eV on atom 46: 54 atoms, 3×2×1 k-mesh, 299 s with any restarts, on 60 CPU cores (Intel(R) Xeon(R) Processor)
VASP, r²SCAN, self-consistent, after opposite shifts of -0.1 eV on atom 46: 54 atoms, 3×2×1 k-mesh, 320 s with any restarts, on 60 CPU cores (Intel(R) Xeon(R) Processor)
```

### Limits

The open shells' moments start parallel. That need not be the lowest spin order, so gaps in another order or on another k-mesh will differ. There is no spin–orbit coupling, and the atoms are held where r²SCAN+rVV10 put them. The runs leave out rVV10. A U belongs to the projectors on which it acts, here those of VASP's Mn_sv_GW, Ni_sv_GW, Cu_sv_GW, and doesn't carry over to another code or another PAW file. The structure was relaxed with Cu_GW. Only the atoms named were shifted. Any other kind of site may answer differently, which the errors leave out. A matched U is a fit to HSE06, and the linear response's is a curvature of r²SCAN's energy, so the two need not agree, and neither's error covers their difference. The scan gives the same U to every open shell, so its gaps answer to those shells together. The response is from one cell only, whose size is untested, for Mn (atom 37), Ni (atom 41), Cu (atom 46). The response's U is taken from the energies, as the counts have too few digits, for Mn (atom 37). The gap reaches half of HSE06's only at U = 1.9 eV, above the U that matches Mn's moment. The adopted U was fixed earlier, on state S469 of polymorph F2, and can differ from this state's. Mn's U is the one at which the scan that fixed it, on polymorph F2, reaches half of HSE06's gap with one U on the shells. In another state, or beside another shell's higher U, the gap may differ.

## Charges and bonding of Mn2Zn3Cu2Ni2Cl18 in polymorph F2

Values are weighted means over 2 orderings of this polymorph, ordering S469 (P1) (75%) and ordering S1056 (P1) (18%), which together stand for 93% of its weight at 300 K. Each one's share includes the orderings that it stands for, which have no DFT of their own. Their spin orders differ, so the means and the spread mix the effect of that with the effect of the atoms' order.

Bader's analysis divides space at the surfaces across which the electron density has no gradient, so that each nucleus has a basin. The basins were found in the density of all electrons, rebuilt from the projector-augmented waves, with the weights of Yu and Trinkle in critic2. The smooth valence density was then added up in them, since a grid can't resolve the cusps at the nuclei.

### Ordering S469 (P1)

The cell has 54 atoms, and these vectors in Å, which fix the axes x, y and z and all fractional coordinates: a₁ = (6.2284, 0.0012, -0.0021); a₂ = (2.3261, 11.9319, -0.0179); a₃ = (1.5903, 3.5973, 15.1928). The density is that of r²SCAN+rVV10 in VASP at 600 eV, on a 3×2×1 mesh of k-points, and is tabulated on a grid of 108×216×270 points. A Hubbard U − J of 1.7 eV on the d shell of Mn, 2.3 eV on the d shell of Ni and 3.3 eV on the d shell of Cu is added, as calculated in VASP for this composition (for Mn chosen within the range tried to match half of HSE06's gap; for Ni and Cu chosen within the range tried to match HSE06's moment), and the structure is kept as it was relaxed, without a U and with the relaxation's own spins. The spins are in the lowest collinear order that was found for a cell of 54 atoms, with opposed sublattices.

```
       N       E                     dE             d eps       ncg     rms          rms(c)
DAV:   1     0.147003303384E+05    0.14700E+05   -0.20947E+05  6828   0.328E+03
DAV:   2     0.467047737499E+04   -0.10030E+05   -0.92224E+04  6656   0.132E+03
DAV:   3     0.832038984834E+03   -0.38384E+04   -0.36360E+04  8100   0.822E+02
DAV:   4    -0.213536050148E+03   -0.10456E+04   -0.92650E+03 10336   0.572E+02
DAV:   5    -0.476725389183E+03   -0.26319E+03   -0.24199E+03 10324   0.385E+02
DAV:   6    -0.566331599924E+03   -0.89606E+02   -0.86735E+02 10368   0.269E+02    0.630E+01
DAV:   7    -0.453400151689E+03    0.11293E+03   -0.55033E+02 10088   0.282E+02    0.607E+01
DAV:   8    -0.455817299943E+03   -0.24171E+01   -0.19119E+02  9856   0.220E+02    0.202E+01
DAV:   9    -0.465324703558E+03   -0.95074E+01   -0.67585E+01 10344   0.803E+01    0.142E+01
DAV:  10    -0.467540625597E+03   -0.22159E+01   -0.25816E+01 10216   0.609E+01    0.847E+00
DAV:  11    -0.468724159050E+03   -0.11835E+01   -0.17785E+01 10304   0.431E+01    0.423E+00
DAV:  12    -0.469486577586E+03   -0.76242E+00   -0.67268E+00  8608   0.415E+01    0.256E+00
DAV:  13    -0.469816725636E+03   -0.33015E+00   -0.28169E+00 10056   0.179E+01    0.197E+00
DAV:  14    -0.469901851150E+03   -0.85126E-01   -0.10119E+00 10304   0.993E+00    0.139E+00
DAV:  15    -0.469932932909E+03   -0.31082E-01   -0.39823E-01 10008   0.539E+00    0.867E-01
DAV:  16    -0.469944782245E+03   -0.11849E-01   -0.15562E-01 10072   0.439E+00    0.485E-01
DAV:  17    -0.469950947697E+03   -0.61655E-02   -0.73208E-02 10208   0.244E+00    0.316E-01
DAV:  18    -0.469952811803E+03   -0.18641E-02   -0.31386E-02  9192   0.230E+00    0.171E-01
DAV:  19    -0.469953741374E+03   -0.92957E-03   -0.17811E-02  9744   0.158E+00    0.105E-01
DAV:  20    -0.469954094914E+03   -0.35354E-03   -0.96514E-03  9872   0.903E-01    0.624E-02
DAV:  21    -0.469954137155E+03   -0.42241E-04   -0.39427E-03  8664   0.559E-01    0.492E-02
DAV:  22    -0.469954326085E+03   -0.18893E-03   -0.21274E-03  9248   0.401E-01    0.403E-02
DAV:  23    -0.469954423120E+03   -0.97034E-04   -0.92277E-04  8160   0.282E-01    0.342E-02
DAV:  24    -0.469954469927E+03   -0.46807E-04   -0.41051E-04  7048   0.194E-01    0.276E-02
DAV:  25    -0.469954553767E+03   -0.83840E-04   -0.18545E-04  5024   0.280E-01    0.153E-02
DAV:  26    -0.469954566946E+03   -0.13179E-04   -0.16957E-04  5656   0.159E-01    0.148E-02
DAV:  27    -0.469954583848E+03   -0.16902E-04   -0.18488E-04  7144   0.114E-01    0.124E-02
DAV:  28    -0.469954576984E+03    0.68641E-05   -0.28007E-05  4184   0.819E-02
   1 F= -.46995458E+03 E0= -.46995458E+03  d E =-.141202E-80  mag=    15.9998
```

This is critic2's table, with the atoms in order of atomic number. Volumes are in bohr³, each of 0.14818 Å³. The last column has the valence electrons in each basin, and the columns cp, ncp and mult, which label the sites, aren't used. Nor are Pop and Lap, the sums of the whole density and its Laplacian, which the cusps spoil.

```
* Integrated atomic properties
# Integrable properties 1 to 4
# Id   cp   ncp   Name  Z   mult     Volume            Pop             Lap          electrons
  1    1    1      Cl   17  --   1.76916757E+02  1.73331192E+01  2.74578404E+00  7.59737942E+00
  2    2    2      Cl   17  --   1.80565882E+02  1.73236497E+01  3.44692415E-01  7.64306655E+00
  3    3    3      Cl   17  --   1.74705253E+02  1.75683476E+01  4.52089358E-01  7.59692765E+00
  4    4    4      Cl   17  --   1.76660978E+02  1.73065400E+01 -8.53451059E-01  7.60036349E+00
  5    5    5      Cl   17  --   1.77001158E+02  1.75768283E+01 -8.34839918E-01  7.59542883E+00
  6    6    6      Cl   17  --   1.84500721E+02  1.74386164E+01 -1.35495888E-02  7.68047911E+00
  7    7    7      Cl   17  --   1.74639995E+02  1.77243569E+01  2.26537817E+00  7.57152760E+00
  8    8    8      Cl   17  --   1.82308498E+02  1.75756073E+01 -2.28268357E-01  7.67509700E+00
  9    9    9      Cl   17  --   1.80729887E+02  1.76156926E+01 -3.94386020E-01  7.67346287E+00
  10   10   10     Cl   17  --   1.75912594E+02  1.72216939E+01 -1.92726618E-01  7.57530262E+00
  11   11   11     Cl   17  --   1.80962053E+02  1.78109755E+01 -3.48518630E-01  7.67349032E+00
  12   12   12     Cl   17  --   1.81888401E+02  1.73122717E+01 -1.39560132E-01  7.67497074E+00
  13   13   13     Cl   17  --   1.84369393E+02  1.74053551E+01  6.00578226E-01  7.68102961E+00
  14   14   14     Cl   17  --   1.79360813E+02  1.73416190E+01  2.42016236E-01  7.63928301E+00
  15   15   15     Cl   17  --   1.80458522E+02  1.73407393E+01  2.40422840E+00  7.64360706E+00
  16   16   16     Cl   17  --   1.81496389E+02  1.79665261E+01  1.23367061E-03  7.67391687E+00
  17   17   17     Cl   17  --   1.82993191E+02  1.76577917E+01 -4.27027940E-01  7.67800068E+00
  18   18   18     Cl   17  --   1.74853411E+02  1.84799862E+01  5.00866260E-01  7.59609480E+00
  19   19   19     Cl   17  --   1.76105509E+02  1.74096699E+01  8.49275776E-01  7.59781179E+00
  20   20   20     Cl   17  --   1.77606697E+02  1.74823847E+01  6.11124545E-01  7.59954865E+00
  21   21   21     Cl   17  --   1.79376639E+02  1.74687081E+01 -3.03738700E-01  7.63975977E+00
  22   22   22     Cl   17  --   1.75216024E+02  1.75789749E+01  1.04824712E+00  7.59283703E+00
  23   23   23     Cl   17  --   1.76690496E+02  1.77195992E+01  3.47522263E-01  7.60081517E+00
  24   24   24     Cl   17  --   1.75862555E+02  1.81030025E+01  2.07269380E+00  7.57358374E+00
  25   25   25     Cl   17  --   1.81338306E+02  1.73401970E+01  3.96096849E-02  7.67368926E+00
  26   26   26     Cl   17  --   1.68879001E+02  1.72695387E+01  5.19456587E-01  7.52557856E+00
  27   27   27     Cl   17  --   1.69231668E+02  1.77270219E+01  7.25475824E-01  7.52588928E+00
  28   28   28     Cl   17  --   1.82130862E+02  1.78002739E+01 -2.68158315E-01  7.67684699E+00
  29   29   29     Cl   17  --   1.74303257E+02  1.77040515E+01 -1.41012351E+00  7.56968219E+00
  30   30   30     Cl   17  --   1.70394888E+02  1.75898434E+01  2.49336484E+00  7.52732779E+00
  31   31   31     Cl   17  --   1.71254715E+02  1.75054470E+01 -1.03798219E+00  7.56372723E+00
  32   32   32     Cl   17  --   1.67625011E+02  1.74085924E+01 -2.22391120E+00  7.55404238E+00
  33   33   33     Cl   17  --   1.71304759E+02  1.73589982E+01  1.36971925E+00  7.55668151E+00
  34   34   34     Cl   17  --   1.70192053E+02  1.74136681E+01  4.16333906E+00  7.52525407E+00
  35   35   35     Cl   17  --   1.71953478E+02  1.74857239E+01  1.64382684E+00  7.56574315E+00
  36   36   36     Cl   17  --   1.74771894E+02  1.73578294E+01 -3.46484568E-01  7.59511062E+00
  37   37   37     Mn   25  --   7.38883630E+01  2.40019467E+01  7.41409558E-01  1.35611161E+01
  38   38   38     Mn   25  --   7.39435626E+01  2.30774958E+01  2.58232325E-01  1.35624116E+01
  39   39   39     Mn   25  --   7.39450669E+01  2.33521379E+01  3.36983670E-01  1.35626301E+01
  40   40   40     Mn   25  --   7.39653868E+01  2.34101261E+01  2.44788053E-01  1.35608433E+01
  41   41   41     Ni   28  --   6.72906853E+01  2.84128484E+01  5.14412208E-02  1.68244799E+01
  42   42   42     Ni   28  --   6.70639852E+01  2.65192233E+01  8.78489479E-02  1.68253576E+01
  43   43   43     Ni   28  --   6.70237344E+01  2.66755194E+01  1.27401056E+00  1.68323344E+01
  44   44   44     Ni   28  --   6.73706070E+01  2.64304290E+01 -5.68161273E-03  1.68290010E+01
  45   45   45     Cu   29  --   6.89088060E+01  2.72538582E+01 -2.04062008E-01  1.79355612E+01
  46   46   46     Cu   29  --   6.87297657E+01  2.92737924E+01 -4.52906039E+00  1.79400238E+01
  47   47   47     Cu   29  --   6.88422807E+01  2.82581944E+01 -2.07640665E+00  1.79438144E+01
  48   48   48     Cu   29  --   6.90672611E+01  3.19520624E+01 -2.43160241E+00  1.79358334E+01
  49   49   49     Zn   30  --   6.94989763E+01  3.45665981E+01 -5.50763741E+00  1.07928880E+01
  50   50   50     Zn   30  --   6.93740462E+01  2.90920644E+01 -1.08782591E+00  1.07907929E+01
  51   51   51     Zn   30  --   6.98449513E+01  3.41134051E+01 -2.84526325E+00  1.07910189E+01
  52   52   52     Zn   30  --   6.97512196E+01  2.92374555E+01 -9.94320966E-01  1.07916896E+01
  53   53   53     Zn   30  --   6.93005188E+01  2.78121476E+01 -3.56158693E-01  1.07909292E+01
  54   54   54     Zn   30  --   6.95480442E+01  2.87832488E+01  6.25509337E-01  1.07959129E+01
------------------------------------------------------------------------------------------------
  Sum                            7.62191897E+03  1.13394580E+03 -5.33906253E-12  5.31999996E+02
```

critic2 took 28.1 s, reading the grids included, with 16 threads (AMD EPYC).

The basins hold 532.000 of the cell's 532 valence electrons, and fill 1129.45 of its 1129.45 Å³. An atom's charge is the valence count that the calculation gives it, less the electrons N in its basin. Its radius is that of a sphere of the basin's volume.

The moments are sums of VASP's spin density in soft-edged spheres round the atoms, as large as can be without overlapping (radii Cl 1.04 Å, Mn 1.14 Å, Ni 1.06 Å, Cu 1.04 Å). They miss the spin between the spheres, so they can lie below VASP's projected moments.

| Site | Atoms | Fractional position | Valence | N | Charge (e) | Volume (Å³) | Radius (Å) | Moment in a sphere (μB) |
| --- | --- | --- | --- | --- | --- | --- | --- | --- |
| Mn1 | 1 | 0.499 0.994 0.496 | 15 | 13.561 | +1.439 | 10.95 | 1.38 | +4.48 |
| Mn2 | 1 | 0.943 0.109 0.553 | 15 | 13.562 | +1.438 | 10.96 | 1.38 | +4.48 |
| Mn3 | 1 | 0.834 0.336 0.666 | 15 | 13.563 | +1.437 | 10.96 | 1.38 | +4.48 |
| Mn4 | 1 | 0.279 0.450 0.723 | 15 | 13.561 | +1.439 | 10.96 | 1.38 | +4.48 |
| Zn1 | 1 | 0.056 0.897 0.948 | 12 | 10.793 | +1.207 | 10.30 | 1.35 | 0.00 |
| Zn2 | 1 | 0.723 0.566 0.781 | 12 | 10.791 | +1.209 | 10.28 | 1.35 | 0.00 |
| Zn3 | 1 | 0.168 0.676 0.837 | 12 | 10.791 | +1.209 | 10.35 | 1.35 | 0.00 |
| Zn4 | 1 | 0.612 0.767 0.383 | 12 | 10.792 | +1.208 | 10.34 | 1.35 | 0.00 |
| Zn5 | 1 | 0.056 0.878 0.439 | 12 | 10.791 | +1.209 | 10.27 | 1.35 | 0.00 |
| Zn6 | 1 | 0.500 0.011 0.003 | 12 | 10.796 | +1.204 | 10.31 | 1.35 | 0.00 |
| Cu1 | 1 | 0.943 0.119 0.058 | 19 | 17.936 | +1.064 | 10.21 | 1.35 | -0.67 |
| Cu2 | 1 | 0.388 0.226 0.112 | 19 | 17.940 | +1.060 | 10.18 | 1.34 | -0.67 |
| Cu3 | 1 | 0.833 0.332 0.166 | 19 | 17.944 | +1.056 | 10.20 | 1.35 | -0.67 |
| Cu4 | 1 | 0.278 0.439 0.219 | 19 | 17.936 | +1.064 | 10.23 | 1.35 | -0.67 |
| Ni1 | 1 | 0.612 0.788 0.893 | 18 | 16.825 | +1.175 | 9.97 | 1.34 | +1.69 |
| Ni2 | 1 | 0.388 0.222 0.609 | 18 | 16.825 | +1.175 | 9.94 | 1.33 | +1.70 |
| Ni3 | 1 | 0.723 0.546 0.273 | 18 | 16.832 | +1.168 | 9.93 | 1.33 | -1.68 |
| Ni4 | 1 | 0.167 0.657 0.328 | 18 | 16.829 | +1.171 | 9.98 | 1.34 | -1.68 |
| Cl1 | 1 | 0.929 0.866 0.817 | 7 | 7.597 | -0.597 | 26.22 | 1.84 | +0.04 |
| Cl2 | 1 | 0.735 0.798 0.517 | 7 | 7.643 | -0.643 | 26.76 | 1.86 | +0.03 |
| Cl3 | 1 | 0.389 0.974 0.871 | 7 | 7.597 | -0.597 | 25.89 | 1.84 | +0.04 |
| Cl4 | 1 | 0.493 0.757 0.761 | 7 | 7.600 | -0.600 | 26.18 | 1.84 | +0.04 |
| Cl5 | 1 | 0.295 0.711 0.970 | 7 | 7.595 | -0.595 | 26.23 | 1.84 | +0.04 |
| Cl6 | 1 | 0.171 0.910 0.575 | 7 | 7.681 | -0.681 | 27.34 | 1.87 | +0.05 |
| Cl7 | 1 | 0.303 0.204 0.978 | 7 | 7.572 | -0.572 | 25.88 | 1.83 | -0.07 |
| Cl8 | 1 | 0.079 0.143 0.689 | 7 | 7.675 | -0.675 | 27.02 | 1.86 | +0.09 |
| Cl9 | 1 | 0.697 0.302 0.530 | 7 | 7.673 | -0.673 | 26.78 | 1.86 | +0.09 |
| Cl10 | 1 | 0.839 0.090 0.928 | 7 | 7.575 | -0.575 | 26.07 | 1.84 | -0.06 |
| Cl11 | 1 | 0.610 0.034 0.634 | 7 | 7.673 | -0.673 | 26.82 | 1.86 | +0.09 |
| Cl12 | 1 | 0.505 0.252 0.743 | 7 | 7.675 | -0.675 | 26.95 | 1.86 | +0.09 |
| Cl13 | 1 | 0.606 0.534 0.645 | 7 | 7.681 | -0.681 | 27.32 | 1.87 | +0.05 |
| Cl14 | 1 | 0.402 0.487 0.860 | 7 | 7.639 | -0.639 | 26.58 | 1.85 | +0.02 |
| Cl15 | 1 | 0.044 0.646 0.702 | 7 | 7.644 | -0.644 | 26.74 | 1.86 | +0.03 |
| Cl16 | 1 | 0.166 0.411 0.585 | 7 | 7.674 | -0.674 | 26.89 | 1.86 | +0.09 |
| Cl17 | 1 | 0.947 0.374 0.805 | 7 | 7.678 | -0.678 | 27.12 | 1.86 | +0.05 |
| Cl18 | 1 | 0.841 0.602 0.915 | 7 | 7.596 | -0.596 | 25.91 | 1.84 | +0.04 |
| Cl19 | 1 | 0.940 0.842 0.305 | 7 | 7.598 | -0.598 | 26.10 | 1.84 | -0.04 |
| Cl20 | 1 | 0.726 0.820 0.025 | 7 | 7.599 | -0.599 | 26.32 | 1.85 | +0.04 |
| Cl21 | 1 | 0.377 0.956 0.359 | 7 | 7.640 | -0.640 | 26.58 | 1.85 | +0.02 |
| Cl22 | 1 | 0.489 0.731 0.251 | 7 | 7.593 | -0.593 | 25.96 | 1.84 | -0.08 |
| Cl23 | 1 | 0.285 0.687 0.459 | 7 | 7.601 | -0.601 | 26.18 | 1.84 | -0.04 |
| Cl24 | 1 | 0.157 0.936 0.082 | 7 | 7.574 | -0.574 | 26.06 | 1.84 | -0.06 |
| Cl25 | 1 | 0.271 0.193 0.476 | 7 | 7.674 | -0.674 | 26.87 | 1.86 | +0.09 |
| Cl26 | 1 | 0.020 0.146 0.190 | 7 | 7.526 | -0.526 | 25.03 | 1.81 | -0.14 |
| Cl27 | 1 | 0.757 0.305 0.033 | 7 | 7.526 | -0.526 | 25.08 | 1.82 | -0.14 |
| Cl28 | 1 | 0.830 0.070 0.414 | 7 | 7.677 | -0.677 | 26.99 | 1.86 | +0.05 |
| Cl29 | 1 | 0.582 0.040 0.140 | 7 | 7.570 | -0.570 | 25.83 | 1.83 | -0.07 |
| Cl30 | 1 | 0.464 0.253 0.245 | 7 | 7.527 | -0.527 | 25.25 | 1.82 | -0.14 |
| Cl31 | 1 | 0.640 0.517 0.138 | 7 | 7.564 | -0.564 | 25.38 | 1.82 | -0.11 |
| Cl32 | 1 | 0.394 0.472 0.345 | 7 | 7.554 | -0.554 | 24.84 | 1.81 | -0.14 |
| Cl33 | 1 | 0.053 0.619 0.199 | 7 | 7.557 | -0.557 | 25.38 | 1.82 | -0.14 |
| Cl34 | 1 | 0.201 0.412 0.087 | 7 | 7.525 | -0.525 | 25.22 | 1.82 | -0.14 |
| Cl35 | 1 | 0.918 0.357 0.298 | 7 | 7.566 | -0.566 | 25.48 | 1.83 | -0.11 |
| Cl36 | 1 | 0.847 0.578 0.402 | 7 | 7.595 | -0.595 | 25.90 | 1.84 | -0.08 |

For an error bar the charges were found again in r²SCAN+U with lighter settings: 500 eV, a 2×1×1 mesh, a grid of 90×180×216 points and no rVV10.

```
* Integrated atomic properties
# Integrable properties 1 to 4
# Id   cp   ncp   Name  Z   mult     Volume            Pop             Lap          electrons
  1    1    1      Cl   17  --   1.76944067E+02  1.71985734E+01  7.43831548E-01  7.59807301E+00
  2    2    2      Cl   17  --   1.80568122E+02  1.73561043E+01  1.38893057E+00  7.64388685E+00
  3    3    3      Cl   17  --   1.74709559E+02  1.77638271E+01  2.13355356E+00  7.59768765E+00
  4    4    4      Cl   17  --   1.76660300E+02  1.70519996E+01  2.03880214E+00  7.60091029E+00
  5    5    5      Cl   17  --   1.77060640E+02  1.70855229E+01  5.85746013E-01  7.59621441E+00
  6    6    6      Cl   17  --   1.84550664E+02  1.76574412E+01  4.54606683E+00  7.68218615E+00
  7    7    7      Cl   17  --   1.74655020E+02  1.73787469E+01  2.74144811E-01  7.57199172E+00
  8    8    8      Cl   17  --   1.82372944E+02  1.75953761E+01 -1.33933134E-01  7.67717901E+00
  9    9    9      Cl   17  --   1.80780912E+02  1.71962042E+01 -3.90608602E-01  7.67547828E+00
  10   10   10     Cl   17  --   1.75928462E+02  1.69816763E+01  5.52701806E-02  7.57546672E+00
  11   11   11     Cl   17  --   1.81018830E+02  2.11866524E+01 -8.02649847E-01  7.67565670E+00
  12   12   12     Cl   17  --   1.81911516E+02  1.70460900E+01 -6.54086585E-01  7.67671131E+00
  13   13   13     Cl   17  --   1.84419685E+02  1.72051485E+01  3.18835260E-01  7.68269032E+00
  14   14   14     Cl   17  --   1.79386139E+02  1.80574194E+01 -1.01500270E+00  7.64023520E+00
  15   15   15     Cl   17  --   1.80465546E+02  1.78484506E+01  4.17778545E-01  7.64447835E+00
  16   16   16     Cl   17  --   1.81553725E+02  1.79942249E+01  9.58571571E-01  7.67612122E+00
  17   17   17     Cl   17  --   1.83023422E+02  1.76667149E+01  1.57778727E-01  7.67975080E+00
  18   18   18     Cl   17  --   1.74858866E+02  1.70916165E+01  7.80054671E-01  7.59663337E+00
  19   19   19     Cl   17  --   1.76152589E+02  1.71627111E+01  2.38313267E+00  7.59849746E+00
  20   20   20     Cl   17  --   1.77615676E+02  1.71235672E+01 -1.37505967E+00  7.60030170E+00
  21   21   21     Cl   17  --   1.79399730E+02  1.77290457E+01 -9.15380313E-01  7.64073485E+00
  22   22   22     Cl   17  --   1.75263585E+02  1.76113559E+01  2.15626938E-01  7.59396626E+00
  23   23   23     Cl   17  --   1.76677793E+02  1.73152652E+01 -5.06421941E-01  7.60100497E+00
  24   24   24     Cl   17  --   1.75876634E+02  1.72882892E+01  8.38270531E-01  7.57421683E+00
  25   25   25     Cl   17  --   1.81359487E+02  1.73134753E+01  9.54651551E-01  7.67538293E+00
  26   26   26     Cl   17  --   1.68882760E+02  1.80830166E+01 -9.33125327E-01  7.52586538E+00
  27   27   27     Cl   17  --   1.69229736E+02  1.98192856E+01 -1.59155775E+00  7.52598101E+00
  28   28   28     Cl   17  --   1.82164105E+02  1.71012807E+01  2.84711764E-01  7.67848733E+00
  29   29   29     Cl   17  --   1.74297481E+02  1.70773553E+01 -3.03657955E+00  7.57029015E+00
  30   30   30     Cl   17  --   1.70406806E+02  1.73358841E+01 -1.88321119E-01  7.52740069E+00
  31   31   31     Cl   17  --   1.71233664E+02  1.76334497E+01 -1.46943439E+00  7.56409942E+00
  32   32   32     Cl   17  --   1.67665073E+02  1.70870433E+01  1.49509367E-01  7.55482203E+00
  33   33   33     Cl   17  --   1.71342149E+02  1.74643981E+01  1.02585373E+00  7.55754634E+00
  34   34   34     Cl   17  --   1.70183646E+02  1.78519782E+01  3.46664719E-01  7.52531119E+00
  35   35   35     Cl   17  --   1.71977195E+02  1.71056597E+01  1.12188437E+00  7.56633328E+00
  36   36   36     Cl   17  --   1.74801322E+02  1.89614560E+01  1.93226794E-01  7.59588262E+00
  37   37   37     Mn   25  --   7.37391162E+01  2.86643011E+01  9.74332659E-01  1.35557126E+01
  38   38   38     Mn   25  --   7.38028318E+01  2.26333532E+01  9.54632366E-02  1.35570104E+01
  39   39   39     Mn   25  --   7.38078488E+01  2.33364395E+01 -1.64264221E-01  1.35572522E+01
  40   40   40     Mn   25  --   7.38166476E+01  2.53971129E+01  4.95025553E-02  1.35554595E+01
  41   41   41     Ni   28  --   6.71907187E+01  3.03902420E+01 -1.16302467E+00  1.68218914E+01
  42   42   42     Ni   28  --   6.69500033E+01  2.66929306E+01  1.52190525E-01  1.68227107E+01
  43   43   43     Ni   28  --   6.69354623E+01  2.73962971E+01  1.63595807E+00  1.68302545E+01
  44   44   44     Ni   28  --   6.72890789E+01  2.95556524E+01 -6.10165398E-01  1.68267432E+01
  45   45   45     Cu   29  --   6.89163716E+01  2.66756762E+01  6.12238403E-01  1.79356347E+01
  46   46   46     Cu   29  --   6.87233501E+01  2.79281332E+01  7.91171413E-03  1.79400638E+01
  47   47   47     Cu   29  --   6.88449639E+01  2.94862513E+01  7.28660312E-01  1.79440205E+01
  48   48   48     Cu   29  --   6.90906432E+01  2.87693281E+01 -8.88582861E-01  1.79359430E+01
  49   49   49     Zn   30  --   6.95234917E+01  2.81283167E+01 -9.13182754E-01  1.07923773E+01
  50   50   50     Zn   30  --   6.93871913E+01  2.88624955E+01 -1.06257525E+00  1.07903506E+01
  51   51   51     Zn   30  --   6.98714951E+01  2.85454120E+01 -8.61515309E-01  1.07904671E+01
  52   52   52     Zn   30  --   6.97806542E+01  2.91233416E+01 -9.97620201E-01  1.07912230E+01
  53   53   53     Zn   30  --   6.93061356E+01  3.73650838E+01 -7.72257729E+00  1.07903065E+01
  54   54   54     Zn   30  --   6.95451165E+01  3.18112910E+01  1.22651455E+00  1.07951044E+01
------------------------------------------------------------------------------------------------
  Sum                            7.62191897E+03  1.14518796E+03  1.18807186E-11  5.32000001E+02
```

critic2 took 10.4 s, reading the grids included, with 16 threads (Intel(R) Xeon(R) Processor).

Then they were found with those settings in the hybrid HSE06, with no U.

```
       N       E                     dE             d eps       ncg     rms          rms(c)
DAV:   1    -0.257844197158E+03   -0.25784E+03   -0.47339E+00  3792   0.423E+01    0.304E+00
DAV:   2    -0.258065587159E+03   -0.22139E+00   -0.22806E+00  4432   0.121E+01    0.350E+00
DAV:   3    -0.258071809835E+03   -0.62227E-02   -0.25005E-01  4192   0.771E+00    0.309E+00
DAV:   4    -0.258085004375E+03   -0.13195E-01   -0.12338E-01  4048   0.323E+00    0.249E+00
DAV:   5    -0.258087316627E+03   -0.23123E-02   -0.25233E-02  3368   0.236E+00    0.187E+00
DAV:   6    -0.258086551957E+03    0.76467E-03   -0.56995E-03  1984   0.165E+00    0.140E+00
DAV:   7    -0.258086249944E+03    0.30201E-03   -0.33432E-03  1584   0.856E-01    0.106E+00
DAV:   8    -0.258086735988E+03   -0.48604E-03   -0.75709E-03  2280   0.631E-01    0.793E-01
DAV:   9    -0.258086837874E+03   -0.10189E-03   -0.12884E-03  1392   0.658E-01    0.603E-01
DAV:  10    -0.258086897676E+03   -0.59802E-04   -0.10306E-03  1392   0.459E-01    0.460E-01
DAV:  11    -0.258086968554E+03   -0.70878E-04   -0.89776E-04  1376   0.476E-01    0.353E-01
DAV:  12    -0.258087037696E+03   -0.69141E-04   -0.81262E-04  1368   0.439E-01    0.271E-01
DAV:  13    -0.258087104097E+03   -0.66401E-04   -0.70655E-04  1368   0.439E-01    0.211E-01
DAV:  14    -0.258087168776E+03   -0.64679E-04   -0.66437E-04  1368   0.401E-01
   1 F= -.25808717E+03 E0= -.25808717E+03  d E =-.592179E-34  mag=    16.0000
```

```
* Integrated atomic properties
# Integrable properties 1 to 4
# Id   cp   ncp   Name  Z   mult     Volume            Pop             Lap          electrons
  1    1    1      Cl   17  --   1.77021528E+02  1.71998578E+01  7.35256401E-01  7.59960209E+00
  2    2    2      Cl   17  --   1.80689094E+02  1.73583000E+01  1.36524014E+00  7.64682559E+00
  3    3    3      Cl   17  --   1.74751681E+02  1.77645329E+01  2.21277966E+00  7.59844009E+00
  4    4    4      Cl   17  --   1.76731977E+02  1.70528116E+01  2.14183305E+00  7.60217853E+00
  5    5    5      Cl   17  --   1.77166310E+02  1.70874953E+01  5.89027747E-01  7.59775135E+00
  6    6    6      Cl   17  --   1.84514414E+02  1.76567735E+01  4.51951954E+00  7.68230710E+00
  7    7    7      Cl   17  --   1.74545806E+02  1.73805000E+01  2.18827605E-01  7.57345714E+00
  8    8    8      Cl   17  --   1.82154708E+02  1.75907429E+01 -1.29214800E-01  7.67312721E+00
  9    9    9      Cl   17  --   1.80573469E+02  1.71916492E+01 -3.77611609E-01  7.67145098E+00
  10   10   10     Cl   17  --   1.76002097E+02  1.69846530E+01  3.77344334E-02  7.57839713E+00
  11   11   11     Cl   17  --   1.80772732E+02  2.11816193E+01 -1.02209389E+00  7.67126684E+00
  12   12   12     Cl   17  --   1.81691888E+02  1.70417182E+01 -5.91702721E-01  7.67276176E+00
  13   13   13     Cl   17  --   1.84384657E+02  1.72045234E+01  3.62650426E-01  7.68282240E+00
  14   14   14     Cl   17  --   1.79527062E+02  1.80603464E+01 -9.86712107E-01  7.64326773E+00
  15   15   15     Cl   17  --   1.80577288E+02  1.78506266E+01  4.59193115E-01  7.64733370E+00
  16   16   16     Cl   17  --   1.81319281E+02  1.79893446E+01  8.17690257E-01  7.67184560E+00
  17   17   17     Cl   17  --   1.82995506E+02  1.76665331E+01  1.00450267E-01  7.67989893E+00
  18   18   18     Cl   17  --   1.74952935E+02  1.70932196E+01  7.73473095E-01  7.59804650E+00
  19   19   19     Cl   17  --   1.76244325E+02  1.71639805E+01  2.55602648E+00  7.59966570E+00
  20   20   20     Cl   17  --   1.77689147E+02  1.71250196E+01 -9.75151317E-01  7.60118567E+00
  21   21   21     Cl   17  --   1.79541521E+02  1.77318404E+01 -1.12764753E+00  7.64368878E+00
  22   22   22     Cl   17  --   1.75155195E+02  1.76092811E+01  2.73925942E-01  7.59145158E+00
  23   23   23     Cl   17  --   1.76755650E+02  1.73159688E+01 -1.96504569E-01  7.60223105E+00
  24   24   24     Cl   17  --   1.75947198E+02  1.72915028E+01  8.23702470E-01  7.57694712E+00
  25   25   25     Cl   17  --   1.81155547E+02  1.73090893E+01  9.35527229E-01  7.67142905E+00
  26   26   26     Cl   17  --   1.68589161E+02  1.80823624E+01 -9.25329855E-01  7.52476591E+00
  27   27   27     Cl   17  --   1.68938950E+02  1.98185945E+01 -1.59294197E+00  7.52485165E+00
  28   28   28     Cl   17  --   1.82150790E+02  1.71012730E+01  2.40355121E-01  7.67883337E+00
  29   29   29     Cl   17  --   1.74190097E+02  1.70794526E+01 -3.08594552E+00  7.57184858E+00
  30   30   30     Cl   17  --   1.70126716E+02  1.73350423E+01 -2.14702471E-01  7.52626991E+00
  31   31   31     Cl   17  --   1.70907756E+02  1.76304398E+01 -1.56276788E+00  7.56039373E+00
  32   32   32     Cl   17  --   1.67347995E+02  1.70823474E+01  1.76879763E-01  7.55005005E+00
  33   33   33     Cl   17  --   1.71048384E+02  1.74603136E+01  1.17755313E+00  7.55288098E+00
  34   34   34     Cl   17  --   1.69903832E+02  1.78514927E+01  3.39891609E-01  7.52425394E+00
  35   35   35     Cl   17  --   1.71664251E+02  1.71024418E+01  1.07696954E+00  7.56288282E+00
  36   36   36     Cl   17  --   1.74681519E+02  1.89586397E+01  2.36787574E-01  7.59328094E+00
  37   37   37     Mn   25  --   7.41636287E+01  2.86709800E+01  1.41229033E+00  1.35623003E+01
  38   38   38     Mn   25  --   7.42350746E+01  2.26397963E+01  1.29364428E-01  1.35634988E+01
  39   39   39     Mn   25  --   7.42389139E+01  2.33428064E+01 -1.06623721E-01  1.35636581E+01
  40   40   40     Mn   25  --   7.42400200E+01  2.54036699E+01  1.57377751E-01  1.35619864E+01
  41   41   41     Ni   28  --   6.77702920E+01  3.04060133E+01 -1.62531361E+00  1.68374029E+01
  42   42   42     Ni   28  --   6.75576083E+01  2.67084886E+01  8.99219173E-02  1.68383629E+01
  43   43   43     Ni   28  --   6.75153667E+01  2.74117592E+01  1.63392321E+00  1.68453091E+01
  44   44   44     Ni   28  --   6.78705570E+01  2.95708098E+01 -1.05295498E+00  1.68415899E+01
  45   45   45     Cu   29  --   6.93803594E+01  2.66754407E+01  6.25715125E-01  1.79349988E+01
  46   46   46     Cu   29  --   6.91933281E+01  2.79284774E+01  8.06099484E-02  1.79400118E+01
  47   47   47     Cu   29  --   6.93097233E+01  2.94859466E+01  7.76888663E-01  1.79433973E+01
  48   48   48     Cu   29  --   6.95491343E+01  2.87678869E+01 -8.73413361E-01  1.79342390E+01
  49   49   49     Zn   30  --   6.90370905E+01  2.81179735E+01 -9.10678130E-01  1.07819228E+01
  50   50   50     Zn   30  --   6.89093075E+01  2.88516492E+01 -1.08886262E+00  1.07796524E+01
  51   51   51     Zn   30  --   6.93709238E+01  2.85343025E+01 -9.04899842E-01  1.07794522E+01
  52   52   52     Zn   30  --   6.92804844E+01  2.91121229E+01 -1.01769109E+00  1.07801535E+01
  53   53   53     Zn   30  --   6.88356401E+01  3.73542643E+01 -7.85868434E+00  1.07798568E+01
  54   54   54     Zn   30  --   6.90510498E+01  3.18008196E+01  1.15006196E+00  1.07845166E+01
------------------------------------------------------------------------------------------------
  Sum                            7.62191897E+03  1.14518754E+03 -7.38409334E-12  5.32000001E+02
```

The error bar is the root of the sum of the squares of the two changes in each element's mean. It covers the settings and the choice between these two functionals, and not the choice of how to divide space.

| Element | First run (e) | Lighter settings (e) | HSE06 (e) | ± |
| --- | --- | --- | --- | --- |
| Mn | +1.438 | +1.444 | +1.437 | 0.008 |
| Zn | +1.208 | +1.208 | +1.219 | 0.011 |
| Cu | +1.061 | +1.061 | +1.062 | 0.001 |
| Ni | +1.172 | +1.175 | +1.159 | 0.015 |
| Cl | -0.609 | -0.610 | -0.610 | 0.001 |

Hirshfeld's rule divides space otherwise. It shares the density at each point among the atoms in proportion to their free, neutral densities, and usually gives smaller charges. Here it was applied to the smooth valence density of the first run.

```
* Integrated atomic properties
# Integrable properties 1 to 4
# Id   cp   ncp   Name  Z   mult     Volume            Pop             Lap          electrons
  1    1    1      Cl   17  --   1.52352165E+02  1.68612167E+01 -6.87857556E-01  7.12859307E+00
  2    2    2      Cl   17  --   1.52885402E+02  1.68189739E+01 -8.06977371E-01  7.14129017E+00
  3    3    3      Cl   17  --   1.50833408E+02  1.70983199E+01 -6.83634929E-01  7.13044023E+00
  4    4    4      Cl   17  --   1.52007609E+02  1.68335164E+01 -6.95447094E-01  7.13077351E+00
  5    5    5      Cl   17  --   1.52922994E+02  1.71066323E+01 -6.82788734E-01  7.12838867E+00
  6    6    6      Cl   17  --   1.53117754E+02  1.68831592E+01 -9.38936474E-01  7.13015866E+00
  7    7    7      Cl   17  --   1.53480086E+02  1.73276636E+01 -4.91682564E-01  7.18149709E+00
  8    8    8      Cl   17  --   1.50948006E+02  1.70003978E+01 -9.66332171E-01  7.10784419E+00
  9    9    9      Cl   17  --   1.49343821E+02  1.70386960E+01 -9.70253299E-01  7.10446006E+00
  10   10   10     Cl   17  --   1.53466851E+02  1.67957282E+01 -5.63183123E-01  7.15431415E+00
  11   11   11     Cl   17  --   1.49761753E+02  1.72357106E+01 -9.65610212E-01  7.10626283E+00
  12   12   12     Cl   17  --   1.50429096E+02  1.67367887E+01 -9.63490806E-01  7.10743535E+00
  13   13   13     Cl   17  --   1.52966071E+02  1.68497940E+01 -9.39359358E-01  7.13062886E+00
  14   14   14     Cl   17  --   1.52057424E+02  1.68371236E+01 -7.99728917E-01  7.13765378E+00
  15   15   15     Cl   17  --   1.52833876E+02  1.68359988E+01 -8.03408055E-01  7.14180008E+00
  16   16   16     Cl   17  --   1.50040537E+02  1.73916112E+01 -9.68904784E-01  7.10699418E+00
  17   17   17     Cl   17  --   1.51952819E+02  1.71019647E+01 -9.38262605E-01  7.12731409E+00
  18   18   18     Cl   17  --   1.51108485E+02  1.80092880E+01 -6.88480790E-01  7.12886145E+00
  19   19   19     Cl   17  --   1.52029115E+02  1.69377303E+01 -6.93654395E-01  7.12944001E+00
  20   20   20     Cl   17  --   1.53228628E+02  1.70123587E+01 -6.86594768E-01  7.13303227E+00
  21   21   21     Cl   17  --   1.52000322E+02  1.69633014E+01 -8.06281718E-01  7.13726145E+00
  22   22   22     Cl   17  --   1.50901898E+02  1.70908980E+01 -7.17081594E-01  7.11072686E+00
  23   23   23     Cl   17  --   1.51822183E+02  1.72449711E+01 -7.05014141E-01  7.12977501E+00
  24   24   24     Cl   17  --   1.53891219E+02  1.76794728E+01 -5.58717278E-01  7.15494374E+00
  25   25   25     Cl   17  --   1.49840850E+02  1.67639294E+01 -9.64636478E-01  7.10538933E+00
  26   26   26     Cl   17  --   1.51129037E+02  1.69075214E+01 -3.58780773E-01  7.17501079E+00
  27   27   27     Cl   17  --   1.51434211E+02  1.73651999E+01 -3.61860072E-01  7.17548394E+00
  28   28   28     Cl   17  --   1.51160895E+02  1.72438847E+01 -9.40054812E-01  7.12561890E+00
  29   29   29     Cl   17  --   1.53897165E+02  1.73099193E+01 -4.81778025E-01  7.18213893E+00
  30   30   30     Cl   17  --   1.51642751E+02  1.72245819E+01 -3.71144454E-01  7.17340557E+00
  31   31   31     Cl   17  --   1.50592202E+02  1.70918739E+01 -5.01627908E-01  7.16033835E+00
  32   32   32     Cl   17  --   1.45946148E+02  1.69442617E+01 -5.99366984E-01  7.10012571E+00
  33   33   33     Cl   17  --   1.49249331E+02  1.68955603E+01 -6.00534314E-01  7.10350752E+00
  34   34   34     Cl   17  --   1.52238852E+02  1.70514645E+01 -3.53827902E-01  7.17447292E+00
  35   35   35     Cl   17  --   1.50576773E+02  1.70703140E+01 -5.14460378E-01  7.16046193E+00
  36   36   36     Cl   17  --   1.49759007E+02  1.68662957E+01 -7.24948301E-01  7.10960750E+00
  37   37   37     Mn   25  --   1.46810150E+02  2.52434497E+01  2.27200223E+00  1.47868570E+01
  38   38   38     Mn   25  --   1.45956331E+02  2.43076793E+01  2.23458362E+00  1.47774321E+01
  39   39   39     Mn   25  --   1.46357462E+02  2.45828719E+01  2.23305280E+00  1.47781922E+01
  40   40   40     Mn   25  --   1.46852363E+02  2.46512547E+01  2.27690305E+00  1.47862387E+01
  41   41   41     Ni   28  --   1.17785369E+02  2.94595672E+01  1.54669656E+00  1.78519538E+01
  42   42   42     Ni   28  --   1.15419673E+02  2.75368373E+01  1.40600811E+00  1.78247812E+01
  43   43   43     Ni   28  --   1.16581751E+02  2.77147049E+01  1.51681368E+00  1.78530464E+01
  44   44   44     Ni   28  --   1.17875471E+02  2.74683574E+01  1.52741983E+00  1.78481909E+01
  45   45   45     Cu   29  --   1.06256109E+02  2.79868753E+01  7.66759517E-01  1.86455938E+01
  46   46   46     Cu   29  --   1.05196016E+02  3.00062854E+01  7.38302200E-01  1.86495183E+01
  47   47   47     Cu   29  --   1.05111556E+02  2.89853281E+01  7.24736205E-01  1.86480032E+01
  48   48   48     Cu   29  --   1.05944908E+02  3.26733157E+01  7.07677488E-01  1.86345264E+01
  49   49   49     Zn   30  --   1.16102918E+02  3.54559104E+01  1.26283561E+00  1.16818160E+01
  50   50   50     Zn   30  --   1.14675288E+02  2.99709460E+01  1.23817626E+00  1.16695311E+01
  51   51   51     Zn   30  --   1.15762261E+02  3.49953716E+01  1.25022078E+00  1.16725669E+01
  52   52   52     Zn   30  --   1.15387325E+02  3.01161081E+01  1.25983748E+00  1.16701717E+01
  53   53   53     Zn   30  --   1.14518827E+02  2.86909963E+01  1.24153586E+00  1.16696553E+01
  54   54   54     Zn   30  --   1.15476448E+02  2.96738127E+01  1.29114185E+00  1.16864696E+01
------------------------------------------------------------------------------------------------
  Sum                            7.62191897E+03  1.13394580E+03  2.21545449E-10  5.31999996E+02
```

critic2 took 31.8 s, reading the grids included, with 16 threads (AMD EPYC).

| Element | Valence | Mean N | Hirshfeld charge (e) | Bader charge (e) |
| --- | --- | --- | --- | --- |
| Mn | 15 | 14.782 | +0.218 | +1.438 |
| Zn | 12 | 11.675 | +0.325 | +1.208 |
| Cu | 19 | 18.644 | +0.356 | +1.061 |
| Ni | 18 | 17.845 | +0.155 | +1.172 |
| Cl | 7 | 7.135 | -0.135 | -0.609 |

The nominal charges are oxidation states that were assumed with the composition, and not calculated, so they need not be this structure's. Against them the mean Bader charges are Mn +1.44 for +2 (72%), Zn +1.21 for +2 (60%), Cu +1.06 for +2 (53%), Ni +1.17 for +2 (59%) and Cl -0.61 for -1 (61%).

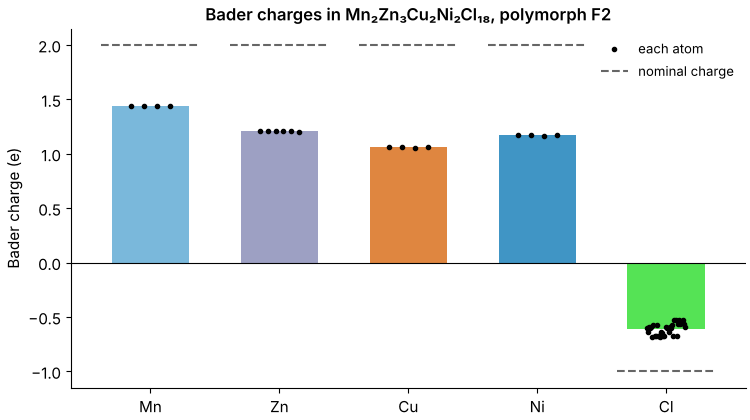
Ordering S469 (P1). The Bader charge of each atom (dots) and each element's mean (bars), with the assumed nominal charges (dashed).

Neighbours are pairs with no third atom in the sphere that they span, and within 1.2 times either atom's nearest distance, with each distance scaled by the two covalent radii. A contact with under a fifth of the density of the densest one between the same elements is left out, as is one whose line dips twice. Along each pair's straight line the density of all electrons was interpolated, and its least value found. That lies close to the bond critical point of an unbent bond. It is low where closed shells touch, and higher where electrons are shared. Its place divides the distance into two radii.

| Pair | Distance (Å) | In the cell | Least density (e/Å³) | First radius (Å) | Second radius (Å) |
| --- | --- | --- | --- | --- | --- |
| Cu4–Cl34 | 2.287 | 1 | 0.474 | 1.01 | 1.28 |
| Cu1–Cl26 | 2.289 | 1 | 0.473 | 1.01 | 1.28 |
| Cu3–Cl35 | 2.293 | 1 | 0.467 | 1.01 | 1.28 |
| Cu1–Cl27 | 2.295 | 1 | 0.466 | 1.01 | 1.29 |
| Cu2–Cl7 | 2.295 | 1 | 0.463 | 1.01 | 1.29 |
| Cu3–Cl31 | 2.295 | 1 | 0.465 | 1.01 | 1.29 |
| Cu3–Cl27 | 2.298 | 1 | 0.462 | 1.01 | 1.29 |
| Cu4–Cl30 | 2.298 | 1 | 0.464 | 1.01 | 1.29 |
| Cu2–Cl30 | 2.299 | 1 | 0.460 | 1.01 | 1.29 |
| Cu2–Cl29 | 2.301 | 1 | 0.458 | 1.01 | 1.29 |
| Cu3–Cl26 | 2.303 | 1 | 0.456 | 1.01 | 1.29 |
| Cu2–Cl34 | 2.305 | 1 | 0.455 | 1.01 | 1.29 |
| Cu1–Cl10 | 2.323 | 1 | 0.434 | 1.02 | 1.30 |
| Cu4–Cl32 | 2.323 | 1 | 0.435 | 1.02 | 1.30 |
| Cu1–Cl24 | 2.329 | 1 | 0.429 | 1.02 | 1.30 |
| Cu4–Cl33 | 2.334 | 1 | 0.425 | 1.03 | 1.31 |
| Cu4–Cl31 | 2.692 | 1 | 0.206 | 1.21 | 1.48 |
| Cu4–Cl35 | 2.696 | 1 | 0.205 | 1.21 | 1.48 |
| Cu1–Cl29 | 2.698 | 1 | 0.203 | 1.21 | 1.48 |
| Cu1–Cl7 | 2.707 | 1 | 0.200 | 1.22 | 1.49 |
| Cu2–Cl26 | 2.722 | 1 | 0.193 | 1.22 | 1.50 |
| Cu2–Cl27 | 2.725 | 1 | 0.192 | 1.23 | 1.50 |
| Cu3–Cl34 | 2.729 | 1 | 0.190 | 1.23 | 1.50 |
| Cu3–Cl30 | 2.732 | 1 | 0.189 | 1.23 | 1.50 |
| Ni3–Cl31 | 2.343 | 1 | 0.409 | 1.03 | 1.31 |
| Ni3–Cl35 | 2.350 | 1 | 0.402 | 1.03 | 1.32 |
| Ni4–Cl33 | 2.380 | 1 | 0.374 | 1.05 | 1.33 |
| Ni4–Cl32 | 2.382 | 1 | 0.372 | 1.05 | 1.33 |
| Ni4–Cl23 | 2.385 | 1 | 0.369 | 1.05 | 1.34 |
| Ni4–Cl19 | 2.386 | 1 | 0.369 | 1.05 | 1.34 |
| Ni1–Cl3 | 2.387 | 1 | 0.367 | 1.05 | 1.34 |
| Ni1–Cl20 | 2.390 | 1 | 0.366 | 1.05 | 1.34 |
| Ni3–Cl36 | 2.390 | 1 | 0.365 | 1.05 | 1.34 |
| Ni3–Cl22 | 2.396 | 1 | 0.361 | 1.05 | 1.34 |
| Ni1–Cl18 | 2.397 | 1 | 0.360 | 1.05 | 1.34 |
| Ni1–Cl4 | 2.401 | 1 | 0.356 | 1.06 | 1.34 |
| Ni2–Cl16 | 2.403 | 1 | 0.353 | 1.06 | 1.35 |
| Ni2–Cl11 | 2.403 | 1 | 0.353 | 1.06 | 1.35 |
| Ni2–Cl25 | 2.411 | 1 | 0.348 | 1.06 | 1.35 |
| Ni2–Cl9 | 2.414 | 1 | 0.345 | 1.06 | 1.35 |
| Ni2–Cl12 | 2.415 | 1 | 0.345 | 1.06 | 1.35 |
| Ni2–Cl8 | 2.417 | 1 | 0.343 | 1.06 | 1.35 |
| Ni1–Cl5 | 2.430 | 1 | 0.334 | 1.07 | 1.36 |
| Ni1–Cl1 | 2.437 | 1 | 0.329 | 1.07 | 1.36 |
| Ni4–Cl22 | 2.445 | 1 | 0.325 | 1.08 | 1.37 |
| Ni4–Cl36 | 2.446 | 1 | 0.323 | 1.08 | 1.37 |
| Ni3–Cl33 | 2.463 | 1 | 0.309 | 1.08 | 1.38 |
| Ni3–Cl32 | 2.464 | 1 | 0.309 | 1.08 | 1.38 |
| Zn6–Cl29 | 2.378 | 1 | 0.402 | 1.07 | 1.31 |
| Zn6–Cl7 | 2.387 | 1 | 0.394 | 1.07 | 1.31 |
| Zn1–Cl24 | 2.421 | 1 | 0.366 | 1.09 | 1.33 |
| Zn6–Cl3 | 2.422 | 1 | 0.366 | 1.09 | 1.33 |
| Zn1–Cl1 | 2.428 | 1 | 0.361 | 1.09 | 1.34 |
| Zn1–Cl5 | 2.429 | 1 | 0.360 | 1.09 | 1.34 |
| Zn3–Cl14 | 2.436 | 1 | 0.354 | 1.10 | 1.34 |
| Zn1–Cl10 | 2.437 | 1 | 0.354 | 1.10 | 1.34 |
| Zn4–Cl22 | 2.442 | 1 | 0.350 | 1.10 | 1.34 |
| Zn2–Cl4 | 2.443 | 1 | 0.349 | 1.10 | 1.34 |
| Zn4–Cl21 | 2.443 | 1 | 0.348 | 1.10 | 1.34 |
| Zn6–Cl20 | 2.444 | 1 | 0.349 | 1.10 | 1.34 |
| Zn5–Cl23 | 2.445 | 1 | 0.348 | 1.10 | 1.34 |
| Zn4–Cl36 | 2.446 | 1 | 0.347 | 1.10 | 1.35 |
| Zn4–Cl2 | 2.447 | 1 | 0.345 | 1.10 | 1.35 |
| Zn2–Cl17 | 2.450 | 1 | 0.343 | 1.10 | 1.35 |
| Zn5–Cl28 | 2.450 | 1 | 0.342 | 1.10 | 1.35 |
| Zn2–Cl18 | 2.451 | 1 | 0.343 | 1.10 | 1.35 |
| Zn3–Cl15 | 2.452 | 1 | 0.341 | 1.10 | 1.35 |
| Zn5–Cl6 | 2.453 | 1 | 0.340 | 1.10 | 1.35 |
| Zn5–Cl19 | 2.455 | 1 | 0.340 | 1.10 | 1.35 |
| Zn3–Cl1 | 2.458 | 1 | 0.338 | 1.11 | 1.35 |
| Zn2–Cl13 | 2.459 | 1 | 0.336 | 1.11 | 1.35 |
| Zn3–Cl5 | 2.464 | 1 | 0.334 | 1.11 | 1.36 |
| Zn5–Cl21 | 2.472 | 1 | 0.327 | 1.11 | 1.36 |
| Zn2–Cl15 | 2.473 | 1 | 0.327 | 1.11 | 1.36 |
| Zn5–Cl2 | 2.473 | 1 | 0.327 | 1.11 | 1.36 |
| Zn3–Cl18 | 2.475 | 1 | 0.327 | 1.11 | 1.36 |
| Zn2–Cl14 | 2.476 | 1 | 0.324 | 1.11 | 1.36 |
| Zn3–Cl4 | 2.483 | 1 | 0.321 | 1.12 | 1.37 |
| Zn4–Cl19 | 2.483 | 1 | 0.321 | 1.12 | 1.37 |
| Zn4–Cl23 | 2.497 | 1 | 0.311 | 1.12 | 1.37 |
| Zn1–Cl20 | 2.502 | 1 | 0.308 | 1.13 | 1.38 |
| Zn1–Cl3 | 2.513 | 1 | 0.300 | 1.13 | 1.38 |
| Zn6–Cl10 | 2.554 | 1 | 0.274 | 1.15 | 1.40 |
| Zn6–Cl24 | 2.566 | 1 | 0.268 | 1.15 | 1.41 |
| Mn4–Cl15 | 2.511 | 1 | 0.313 | 1.13 | 1.38 |
| Mn3–Cl8 | 2.512 | 1 | 0.313 | 1.13 | 1.38 |
| Mn2–Cl9 | 2.513 | 1 | 0.312 | 1.13 | 1.38 |
| Mn4–Cl12 | 2.513 | 1 | 0.312 | 1.13 | 1.38 |
| Mn1–Cl21 | 2.514 | 1 | 0.312 | 1.13 | 1.38 |
| Mn1–Cl2 | 2.515 | 1 | 0.311 | 1.13 | 1.38 |
| Mn1–Cl25 | 2.516 | 1 | 0.310 | 1.13 | 1.38 |
| Mn3–Cl13 | 2.516 | 1 | 0.309 | 1.13 | 1.38 |
| Mn2–Cl6 | 2.519 | 1 | 0.308 | 1.13 | 1.39 |
| Mn1–Cl11 | 2.520 | 1 | 0.307 | 1.13 | 1.39 |
| Mn2–Cl28 | 2.521 | 1 | 0.307 | 1.13 | 1.39 |
| Mn3–Cl9 | 2.522 | 1 | 0.306 | 1.13 | 1.39 |
| Mn4–Cl14 | 2.522 | 1 | 0.307 | 1.13 | 1.39 |
| Mn1–Cl28 | 2.523 | 1 | 0.305 | 1.14 | 1.39 |
| Mn2–Cl11 | 2.523 | 1 | 0.305 | 1.14 | 1.39 |
| Mn2–Cl8 | 2.524 | 1 | 0.305 | 1.14 | 1.39 |
| Mn3–Cl17 | 2.524 | 1 | 0.305 | 1.14 | 1.39 |
| Mn3–Cl16 | 2.524 | 1 | 0.305 | 1.14 | 1.39 |
| Mn4–Cl17 | 2.524 | 1 | 0.304 | 1.14 | 1.39 |
| Mn2–Cl25 | 2.526 | 1 | 0.304 | 1.14 | 1.39 |
| Mn4–Cl16 | 2.526 | 1 | 0.304 | 1.14 | 1.39 |
| Mn3–Cl12 | 2.527 | 1 | 0.303 | 1.14 | 1.39 |
| Mn1–Cl6 | 2.529 | 1 | 0.302 | 1.14 | 1.39 |
| Mn4–Cl13 | 2.529 | 1 | 0.302 | 1.14 | 1.39 |

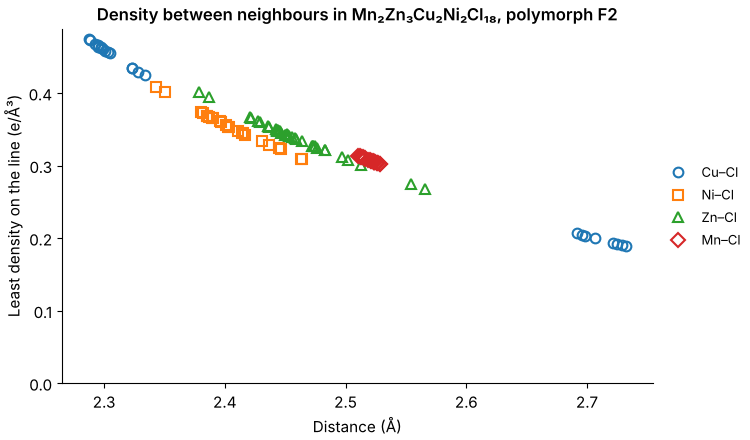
Ordering S469 (P1). The least electron density on the straight line between each pair of neighbours, against their distance.

This is the density in e/Å³ along the densest contact of each pair of elements, against the share of the way from the first atom to the second.

| Share | Cu–Cl, 2.29 Å | Ni–Cl, 2.34 Å | Zn–Cl, 2.38 Å | Mn–Cl, 2.51 Å |
| --- | --- | --- | --- | --- |
| 0.15 | 26.1 | 22 | 27.4 | 16.1 |
| 0.20 | 10.4 | 8.95 | 9.76 | 7.55 |
| 0.25 | 3.88 | 3.35 | 3.46 | 3.09 |
| 0.30 | 1.59 | 1.35 | 1.38 | 1.29 |
| 0.35 | 0.793 | 0.662 | 0.686 | 0.605 |
| 0.40 | 0.526 | 0.445 | 0.452 | 0.367 |
| 0.45 | 0.475 | 0.411 | 0.402 | 0.313 |
| 0.50 | 0.534 | 0.475 | 0.449 | 0.352 |
| 0.55 | 0.675 | 0.614 | 0.576 | 0.462 |
| 0.60 | 0.897 | 0.835 | 0.787 | 0.653 |
| 0.65 | 1.21 | 1.15 | 1.09 | 0.946 |
| 0.70 | 1.6 | 1.55 | 1.5 | 1.35 |
| 0.75 | 1.98 | 1.95 | 1.91 | 1.8 |
| 0.80 | 2.69 | 2.57 | 2.48 | 2.29 |
| 0.85 | 8.04 | 7.17 | 6.67 | 5.21 |

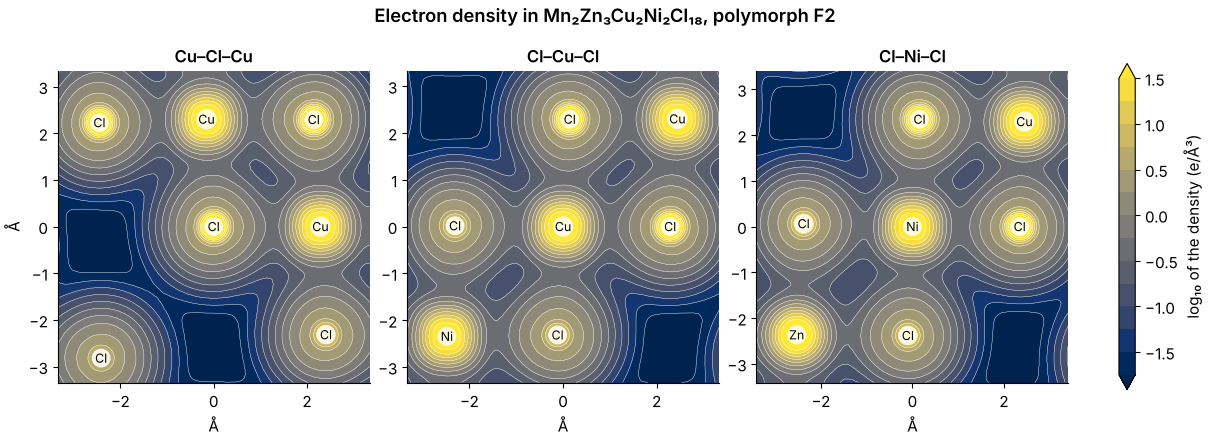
Ordering S469 (P1). The density of all electrons in planes through Cu–Cl–Cu, Cl–Cu–Cl and Cl–Ni–Cl, with contours a quarter of a decade apart. Atoms within 0.35 Å of a plane are labelled.

The electron localisation function, ELF, is near 1 where electrons pair, 0.5 in a uniform gas, and near 0 between closed shells. It was found from the smooth valence orbitals, as the mean of the two spins', on a grid of 40×80×96 points, so it is only qualitative near a nucleus, and means nothing inside the cores. These are its values along the same lines.

| Share | Cu–Cl | Ni–Cl | Zn–Cl | Mn–Cl |
| --- | --- | --- | --- | --- |
| 0.25 | 0.32 | 0.27 | 0.09 | 0.63 |
| 0.30 | 0.19 | 0.16 | 0.15 | 0.37 |
| 0.35 | 0.11 | 0.09 | 0.17 | 0.16 |
| 0.40 | 0.11 | 0.09 | 0.15 | 0.11 |
| 0.45 | 0.25 | 0.23 | 0.22 | 0.21 |
| 0.50 | 0.51 | 0.50 | 0.46 | 0.45 |
| 0.55 | 0.74 | 0.73 | 0.71 | 0.67 |
| 0.60 | 0.84 | 0.85 | 0.83 | 0.82 |
| 0.65 | 0.87 | 0.88 | 0.87 | 0.87 |
| 0.70 | 0.86 | 0.88 | 0.87 | 0.88 |
| 0.75 | 0.82 | 0.84 | 0.84 | 0.86 |

| Pair | Mean ELF where the density is least |
| --- | --- |
| Cu–Cl | 0.16 |
| Ni–Cl | 0.16 |
| Zn–Cl | 0.19 |
| Mn–Cl | 0.21 |

Its maxima above 0.6 that lie over 0.45 Å from every nucleus mark bonding pairs, lone pairs, or the closed outer shell of an anion or a cation. One this close to a heavy atom can lie inside its core. In a void with almost no density the function is unreliable. Those over 0.5 Å beyond the nearest atom's covalent radius aren't listed. This is the highest beside each site.

| Nearest site | ELF | Fractional position | Distance (Å) | Next nearest | Its distance (Å) |
| --- | --- | --- | --- | --- | --- |
| Cl32 | 0.92 | 0.400 0.425 0.385 | 0.74 | Cu4 | 2.75 |
| Cl33 | 0.92 | 0.050 0.662 0.156 | 0.74 | Cu4 | 2.81 |
| Cl36 | 0.91 | 0.850 0.538 0.448 | 0.76 | Zn4 | 2.90 |
| Cl22 | 0.91 | 0.475 0.775 0.208 | 0.75 | Ni4 | 2.88 |
| Cl19 | 0.91 | 0.950 0.888 0.260 | 0.78 | Ni4 | 2.87 |
| Cl10 | 0.91 | 0.850 0.138 0.885 | 0.77 | Cu1 | 2.77 |
| Cl1 | 0.91 | 0.925 0.912 0.771 | 0.80 | Zn1 | 2.94 |
| Cl4 | 0.91 | 0.500 0.800 0.719 | 0.75 | Ni1 | 2.86 |
| Cl3 | 0.91 | 0.400 0.012 0.823 | 0.79 | Ni1 | 2.81 |
| Cl18 | 0.91 | 0.850 0.550 0.958 | 0.81 | Zn2 | 2.92 |
| Cl23 | 0.91 | 0.275 0.638 0.500 | 0.77 | Ni4 | 2.79 |
| Cl5 | 0.91 | 0.300 0.662 0.010 | 0.75 | Zn3 | 2.88 |
| Cl26 | 0.91 | 0.975 0.100 0.229 | 0.79 | Cu1 | 2.66 |
| Cl24 | 0.91 | 0.150 0.888 0.125 | 0.79 | Cu1 | 2.85 |
| Cl27 | 0.91 | 0.775 0.350 0.990 | 0.77 | Cu3 | 2.78 |
| Cl20 | 0.91 | 0.725 0.775 0.073 | 0.82 | Ni1 | 2.94 |
| Cl34 | 0.91 | 0.250 0.450 0.042 | 0.81 | Cu2 | 2.69 |
| Cl30 | 0.91 | 0.400 0.212 0.281 | 0.78 | Cu2 | 2.64 |
| Cl31 | 0.91 | 0.650 0.562 0.094 | 0.78 | Cu3 | 2.81 |
| Cl35 | 0.91 | 0.900 0.312 0.344 | 0.80 | Cu3 | 2.81 |
| Cl7 | 0.91 | 0.325 0.250 0.938 | 0.76 | Cu2 | 2.74 |
| Cl14 | 0.91 | 0.400 0.450 0.906 | 0.75 | Zn3 | 2.86 |
| Cl21 | 0.91 | 0.375 0.000 0.312 | 0.80 | Cl29 | 2.85 |
| Cl11 | 0.91 | 0.600 0.988 0.677 | 0.77 | Ni2 | 2.89 |
| Cl9 | 0.91 | 0.675 0.350 0.490 | 0.76 | Ni2 | 2.85 |
| Cl12 | 0.91 | 0.500 0.200 0.781 | 0.76 | Ni2 | 2.79 |
| Cl2 | 0.91 | 0.750 0.750 0.562 | 0.81 | Cl15 | 2.89 |
| Cl29 | 0.91 | 0.550 0.000 0.188 | 0.81 | Cu2 | 2.75 |
| Cl16 | 0.91 | 0.175 0.450 0.542 | 0.73 | Ni2 | 2.83 |
| Cl15 | 0.91 | 0.050 0.688 0.656 | 0.78 | Cl6 | 2.91 |
| Cl25 | 0.91 | 0.275 0.250 0.438 | 0.81 | Ni2 | 2.78 |
| Cl8 | 0.91 | 0.100 0.088 0.729 | 0.80 | Ni2 | 2.90 |
| Cl17 | 0.91 | 0.950 0.338 0.854 | 0.80 | Zn2 | 2.89 |
| Cl13 | 0.91 | 0.600 0.588 0.604 | 0.79 | Cl2 | 2.83 |
| Cl6 | 0.91 | 0.175 0.862 0.615 | 0.74 | Zn5 | 2.88 |
| Cl28 | 0.91 | 0.825 0.100 0.365 | 0.78 | Zn5 | 2.84 |
| Mn1 | 0.72 | 0.525 0.000 0.521 | 0.46 | Cl11 | 2.06 |
| Mn4 | 0.72 | 0.300 0.450 0.750 | 0.45 | Cl14 | 2.08 |
| Mn3 | 0.72 | 0.875 0.300 0.667 | 0.46 | Cl8 | 2.06 |
| Mn2 | 0.72 | 0.875 0.100 0.562 | 0.46 | Cl11 | 2.08 |

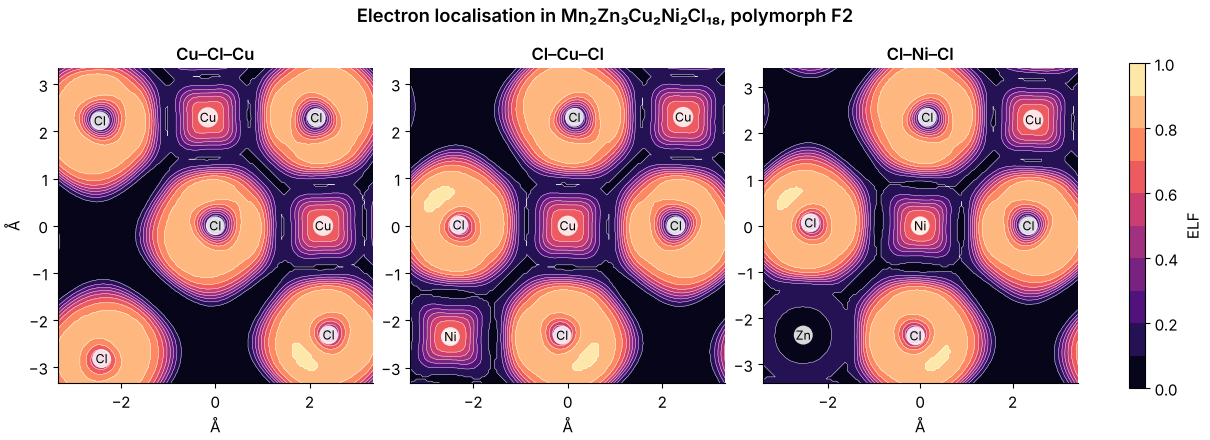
Ordering S469 (P1). The electron localisation function of the valence electrons in planes through Cu–Cl–Cu, Cl–Cu–Cl and Cl–Ni–Cl. Atoms within 0.35 Å of a plane are labelled, and values inside their cores mean nothing. Any specks or ragged edges where the density is low are numerical noise.

VASP averages an electron's electrostatic energy in the smooth density over a small sphere round each nucleus. Between atoms of one element, a lower energy tends to bind the core electrons more tightly. It isn't a core level, which also feels exchange and correlation, and the true shape of the atom's own shells inside its sphere. So calculated core levels can split by more or less. These are VASP's values in eV, with the atoms in order of atomic number.

```
 average (electrostatic) potential at core
       1-150.4939       2-150.4142       3-150.4441       4-150.4655       5-150.4717
       6-150.3924       7-150.2221       8-150.3893       9-150.3891      10-150.5220
      11-150.3958      12-150.3890      13-150.3855      14-150.3969      15-150.4130
      16-150.3893      17-150.3729      18-150.4333      19-150.4375      20-150.4232
      21-150.3976      22-150.4448      23-150.4613      24-150.5075      25-150.3851
      26-150.3844      27-150.3795      28-150.3715      29-150.2220      30-150.3868
      31-150.1984      32-150.6382      33-150.6295      34-150.3889      35-150.2064
      36-150.4544      37 -95.5077      38 -95.5106      39 -95.5064      40 -95.5128
      41 -91.1126      42 -91.1371      43 -90.9759      44 -91.0887      45 -99.8831
      46 -99.7840      47 -99.7421      48 -99.8845      49 -70.3884      50 -70.4128
      51 -70.4222      52 -70.3973      53 -70.4131      54 -70.3037
```

| Site | Energy at the core (eV) | Below the element's mean (eV) | Madelung potential of the Bader charges (V) | Of the nominal charges (V) |
| --- | --- | --- | --- | --- |
| Mn1 | -95.508 | 0.00 | -10.40 | -15.12 |
| Mn2 | -95.511 | 0.00 | -10.35 | -15.10 |
| Mn3 | -95.506 | 0.00 | -10.34 | -15.08 |
| Mn4 | -95.513 | 0.00 | -10.40 | -15.11 |
| Zn1 | -70.388 | 0.00 | -9.47 | -15.58 |
| Zn2 | -70.413 | +0.02 | -9.43 | -15.71 |
| Zn3 | -70.422 | +0.03 | -9.46 | -15.68 |
| Zn4 | -70.397 | +0.01 | -9.49 | -15.66 |
| Zn5 | -70.413 | +0.02 | -9.42 | -15.67 |
| Zn6 | -70.304 | -0.09 | -9.48 | -15.44 |
| Cu1 | -99.883 | +0.06 | -8.77 | -15.70 |
| Cu2 | -99.784 | -0.04 | -8.81 | -15.70 |
| Cu3 | -99.742 | -0.08 | -8.82 | -15.77 |
| Cu4 | -99.885 | +0.06 | -8.82 | -15.82 |
| Ni1 | -91.113 | +0.03 | -9.62 | -16.22 |
| Ni2 | -91.137 | +0.06 | -9.44 | -16.16 |
| Ni3 | -90.976 | -0.10 | -9.63 | -16.11 |
| Ni4 | -91.089 | +0.01 | -9.58 | -16.15 |
| Cl1 | -150.494 | +0.09 | +6.33 | +10.64 |
| Cl2 | -150.414 | +0.01 | +6.91 | +10.50 |
| Cl3 | -150.444 | +0.04 | +6.25 | +10.64 |
| Cl4 | -150.465 | +0.06 | +6.35 | +10.61 |
| Cl5 | -150.472 | +0.06 | +6.22 | +10.54 |
| Cl6 | -150.392 | -0.02 | +7.45 | +10.41 |
| Cl7 | -150.222 | -0.19 | +5.69 | +10.61 |
| Cl8 | -150.389 | -0.02 | +7.39 | +10.43 |
| Cl9 | -150.389 | -0.02 | +7.35 | +10.39 |
| Cl10 | -150.522 | +0.11 | +6.07 | +10.88 |
| Cl11 | -150.396 | -0.01 | +7.37 | +10.43 |
| Cl12 | -150.389 | -0.02 | +7.38 | +10.43 |
| Cl13 | -150.386 | -0.02 | +7.45 | +10.42 |
| Cl14 | -150.397 | -0.01 | +6.79 | +10.33 |
| Cl15 | -150.413 | 0.00 | +6.91 | +10.47 |
| Cl16 | -150.389 | -0.02 | +7.38 | +10.45 |
| Cl17 | -150.373 | -0.04 | +7.37 | +10.33 |
| Cl18 | -150.433 | +0.03 | +6.21 | +10.46 |
| Cl19 | -150.438 | +0.03 | +6.24 | +10.56 |
| Cl20 | -150.423 | +0.01 | +6.26 | +10.61 |
| Cl21 | -150.398 | -0.01 | +6.81 | +10.38 |
| Cl22 | -150.445 | +0.04 | +6.17 | +10.65 |
| Cl23 | -150.461 | +0.05 | +6.36 | +10.66 |
| Cl24 | -150.507 | +0.10 | +6.00 | +10.84 |
| Cl25 | -150.385 | -0.02 | +7.34 | +10.38 |
| Cl26 | -150.384 | -0.02 | +5.21 | +10.78 |
| Cl27 | -150.380 | -0.03 | +5.20 | +10.76 |
| Cl28 | -150.371 | -0.04 | +7.35 | +10.30 |
| Cl29 | -150.222 | -0.19 | +5.65 | +10.62 |
| Cl30 | -150.387 | -0.02 | +5.25 | +10.76 |
| Cl31 | -150.198 | -0.21 | +5.51 | +10.55 |
| Cl32 | -150.638 | +0.23 | +5.87 | +10.99 |
| Cl33 | -150.630 | +0.22 | +5.93 | +11.03 |
| Cl34 | -150.389 | -0.02 | +5.20 | +10.74 |
| Cl35 | -150.206 | -0.20 | +5.59 | +10.59 |
| Cl36 | -150.454 | +0.05 | +6.26 | +10.71 |

The Madelung potentials are Ewald sums over point charges at the other nuclei. A higher one binds electrons more tightly, but it leaves out the atom's own charge and the shapes of its neighbours, so it need not follow small shifts. Their energy, E = ½ Σ qV, is -3.26 eV per atom with the Bader charges and -8.74 with the nominal ones.

### Ordering S1056 (P1)

The cell has 54 atoms, and these vectors in Å, which fix the axes x, y and z and all fractional coordinates: a₁ = (10.4721, 0.0044, -0.0033); a₂ = (-3.4585, 10.2634, -0.0126); a₃ = (-3.5218, -5.0661, 10.5273). The density is that of r²SCAN+rVV10 in VASP at 600 eV, on a 2×2×2 mesh of k-points, and is tabulated on a grid of 180×192×216 points. A Hubbard U − J of 1.7 eV on the d shell of Mn, 2.3 eV on the d shell of Ni and 3.3 eV on the d shell of Cu is added, as calculated in VASP for this composition (for Mn chosen within the range tried to match half of HSE06's gap; for Ni and Cu chosen within the range tried to match HSE06's moment), and the structure is kept as it was relaxed, without a U and with the relaxation's own spins. The spins are parallel, as in the relaxation, which need not be the lowest order.

```
       N       E                     dE             d eps       ncg     rms          rms(c)
DAV:   1     0.144813766270E+05    0.14481E+05   -0.20847E+05 14224   0.320E+03
DAV:   2     0.448361635811E+04   -0.99978E+04   -0.91184E+04 13656   0.127E+03
DAV:   3     0.751791808206E+03   -0.37318E+04   -0.35117E+04 16708   0.782E+02
DAV:   4    -0.248961952034E+03   -0.10008E+04   -0.87983E+03 21160   0.539E+02
DAV:   5    -0.499743195595E+03   -0.25078E+03   -0.22862E+03 21112   0.364E+02
DAV:   6    -0.581435457457E+03   -0.81692E+02   -0.78848E+02 21240   0.251E+02    0.627E+01
DAV:   7    -0.460882004062E+03    0.12055E+03   -0.49507E+02 20728   0.271E+02    0.685E+01
DAV:   8    -0.456842120607E+03    0.40399E+01   -0.14131E+02 19728   0.215E+02    0.211E+01
DAV:   9    -0.465926713427E+03   -0.90846E+01   -0.58655E+01 21000   0.733E+01    0.149E+01
DAV:  10    -0.467949325058E+03   -0.20226E+01   -0.17195E+01 20200   0.517E+01    0.878E+00
DAV:  11    -0.468729817499E+03   -0.78049E+00   -0.13991E+01 20964   0.405E+01    0.471E+00
DAV:  12    -0.469492589389E+03   -0.76277E+00   -0.57346E+00 17272   0.381E+01    0.273E+00
DAV:  13    -0.469773951811E+03   -0.28136E+00   -0.22209E+00 20872   0.147E+01    0.236E+00
DAV:  14    -0.469816138459E+03   -0.42187E-01   -0.56367E-01 20928   0.851E+00    0.172E+00
DAV:  15    -0.469824134051E+03   -0.79956E-02   -0.22081E-01 20520   0.464E+00    0.916E-01
DAV:  16    -0.469832382001E+03   -0.82479E-02   -0.87783E-02 20304   0.448E+00    0.484E-01
DAV:  17    -0.469835639877E+03   -0.32579E-02   -0.37345E-02 20688   0.189E+00    0.311E-01
DAV:  18    -0.469835804597E+03   -0.16472E-03   -0.12451E-02 20184   0.121E+00    0.179E-01
DAV:  19    -0.469835880102E+03   -0.75505E-04   -0.65305E-03 20384   0.832E-01    0.771E-02
DAV:  20    -0.469835823354E+03    0.56748E-04   -0.34143E-03 19440   0.795E-01    0.549E-02
DAV:  21    -0.469835912123E+03   -0.88769E-04   -0.16542E-03 19160   0.340E-01    0.501E-02
DAV:  22    -0.469835943924E+03   -0.31800E-04   -0.48574E-04 15920   0.196E-01    0.465E-02
DAV:  23    -0.469835960339E+03   -0.16416E-04   -0.15609E-04 11976   0.126E-01    0.359E-02
DAV:  24    -0.469836017239E+03   -0.56899E-04   -0.86350E-05 10744   0.223E-01    0.154E-02
DAV:  25    -0.469836030645E+03   -0.13407E-04   -0.11679E-04 12612   0.106E-01
   1 F= -.46983603E+03 E0= -.46983603E+03  d E =-.103316E-20  mag=    31.9999
```

This is critic2's table, with the atoms in order of atomic number. Volumes are in bohr³, each of 0.14818 Å³. The last column has the valence electrons in each basin, and the columns cp, ncp and mult, which label the sites, aren't used. Nor are Pop and Lap, the sums of the whole density and its Laplacian, which the cusps spoil.

```
* Integrated atomic properties
# Integrable properties 1 to 4
# Id   cp   ncp   Name  Z   mult     Volume            Pop             Lap          electrons
  1    1    1      Cl   17  --   1.75139086E+02  1.73785581E+01 -2.12548147E-01  7.56383642E+00
  2    2    2      Cl   17  --   1.82263925E+02  1.78596649E+01  7.94322226E-01  7.61347381E+00
  3    3    3      Cl   17  --   1.71494783E+02  1.73878243E+01 -1.84783408E+00  7.59333228E+00
  4    4    4      Cl   17  --   1.84719089E+02  1.78581164E+01 -4.32418706E+00  7.71846128E+00
  5    5    5      Cl   17  --   1.74609069E+02  1.77170382E+01  4.91884767E+00  7.60293635E+00
  6    6    6      Cl   17  --   1.76135311E+02  1.74701149E+01  4.62305754E-01  7.60381719E+00
  7    7    7      Cl   17  --   1.77030955E+02  1.74982150E+01 -2.99091567E+00  7.60498776E+00
  8    8    8      Cl   17  --   1.71290649E+02  1.74390577E+01  1.96024376E+00  7.59935237E+00
  9    9    9      Cl   17  --   1.84901415E+02  1.75109466E+01 -2.51737183E+00  7.71827460E+00
  10   10   10     Cl   17  --   1.68793473E+02  1.73700527E+01 -8.75301983E-01  7.58486761E+00
  11   11   11     Cl   17  --   1.82640887E+02  1.74068844E+01  2.44670715E+00  7.61467605E+00
  12   12   12     Cl   17  --   1.75270880E+02  1.73788852E+01  1.78164692E+00  7.56387812E+00
  13   13   13     Cl   17  --   1.77430785E+02  1.75314304E+01  5.07763963E-01  7.56495007E+00
  14   14   14     Cl   17  --   1.79695711E+02  1.75683883E+01  2.30023585E+00  7.60962464E+00
  15   15   15     Cl   17  --   1.68274589E+02  1.74398872E+01  2.13906212E-01  7.58144803E+00
  16   16   16     Cl   17  --   1.78551965E+02  1.74170361E+01 -4.75536226E+00  7.61155426E+00
  17   17   17     Cl   17  --   1.69491872E+02  1.75403547E+01  7.26941728E+00  7.59160303E+00
  18   18   18     Cl   17  --   1.78740568E+02  1.75806553E+01 -3.91462579E+00  7.63801532E+00
  19   19   19     Cl   17  --   1.74142867E+02  1.73815140E+01 -1.53859330E-01  7.56578960E+00
  20   20   20     Cl   17  --   1.73236548E+02  1.75578707E+01  4.85595578E+00  7.59773217E+00
  21   21   21     Cl   17  --   1.79966142E+02  1.75864976E+01 -9.29448499E+00  7.64188283E+00
  22   22   22     Cl   17  --   1.75322045E+02  1.74348213E+01  1.16979163E+00  7.59300077E+00
  23   23   23     Cl   17  --   1.87300819E+02  1.77226076E+01 -1.47145067E+00  7.68507950E+00
  24   24   24     Cl   17  --   1.79171540E+02  1.75179751E+01  8.59055028E-01  7.60067845E+00
  25   25   25     Cl   17  --   1.80327616E+02  1.81149459E+01  3.80609305E-01  7.60580426E+00
  26   26   26     Cl   17  --   1.86859194E+02  1.75156207E+01 -5.25113742E+00  7.68543391E+00
  27   27   27     Cl   17  --   1.76688609E+02  1.75011729E+01  2.76731475E-01  7.60351613E+00
  28   28   28     Cl   17  --   1.80064017E+02  1.78548127E+01 -8.09794303E+00  7.64265208E+00
  29   29   29     Cl   17  --   1.72747268E+02  1.75066124E+01  5.13350454E+00  7.59640961E+00
  30   30   30     Cl   17  --   1.73960196E+02  1.77297804E+01 -7.35208703E-01  7.56566378E+00
  31   31   31     Cl   17  --   1.77633198E+02  1.75891128E+01 -2.00413168E+00  7.63732580E+00
  32   32   32     Cl   17  --   1.72196615E+02  1.75880953E+01  5.83371432E+00  7.59921217E+00
  33   33   33     Cl   17  --   1.78963418E+02  1.75759928E+01 -2.26694043E+00  7.61174473E+00
  34   34   34     Cl   17  --   1.73493684E+02  1.74033308E+01 -5.43628836E+00  7.59693413E+00
  35   35   35     Cl   17  --   1.80121863E+02  1.74723130E+01  8.67670333E+00  7.60876234E+00
  36   36   36     Cl   17  --   1.80180583E+02  1.74862731E+01  1.96049832E+00  7.57421652E+00
  37   37   37     Mn   25  --   7.33192092E+01  2.30882130E+01  1.40145035E+00  1.35611317E+01
  38   38   38     Mn   25  --   7.32409759E+01  2.36361552E+01  1.48483798E+00  1.35615045E+01
  39   39   39     Mn   25  --   7.34579015E+01  2.73076408E+01  9.78157235E+00  1.35605417E+01
  40   40   40     Mn   25  --   7.33368954E+01  2.30401232E+01  1.03207687E+00  1.35606584E+01
  41   41   41     Ni   28  --   6.64028910E+01  2.67625927E+01 -2.46032753E-01  1.68286442E+01
  42   42   42     Ni   28  --   6.64562984E+01  2.73174863E+01 -3.07386255E-01  1.68273253E+01
  43   43   43     Ni   28  --   6.64957413E+01  2.82919517E+01 -5.37166942E+00  1.68288104E+01
  44   44   44     Ni   28  --   6.66897020E+01  2.60983577E+01 -1.94278219E-01  1.68270732E+01
  45   45   45     Cu   29  --   6.93642565E+01  2.81745206E+01 -2.31953954E-01  1.79245637E+01
  46   46   46     Cu   29  --   6.93864589E+01  2.85442666E+01 -4.05954812E-01  1.79250935E+01
  47   47   47     Cu   29  --   6.95671713E+01  2.70850401E+01 -8.74915121E-01  1.79286802E+01
  48   48   48     Cu   29  --   6.95302143E+01  2.71888560E+01 -4.91324839E-01  1.79288159E+01
  49   49   49     Zn   30  --   6.92692389E+01  2.80043355E+01 -2.22083515E-01  1.07896101E+01
  50   50   50     Zn   30  --   6.93363826E+01  2.79179871E+01  6.45608434E-02  1.07906628E+01
  51   51   51     Zn   30  --   6.92419147E+01  2.95002851E+01  1.77982519E+00  1.07904685E+01
  52   52   52     Zn   30  --   6.88037131E+01  3.07692010E+01 -2.35829029E+00  1.07915442E+01
  53   53   53     Zn   30  --   6.89176851E+01  3.73091571E+01 -1.53509435E+00  1.07943792E+01
  54   54   54     Zn   30  --   6.91590414E+01  2.92368524E+01  1.04229089E+00  1.07895633E+01
------------------------------------------------------------------------------------------------
  Sum                            7.63082693E+03  1.13116548E+03 -3.84206000E-11  5.31999999E+02
```

critic2 took 53.2 s, reading the grids included, with 16 threads (Intel(R) Xeon(R) Processor).

The basins hold 532.000 of the cell's 532 valence electrons, and fill 1130.77 of its 1130.77 Å³. An atom's charge is the valence count that the calculation gives it, less the electrons N in its basin. Its radius is that of a sphere of the basin's volume.

The moments are sums of VASP's spin density in soft-edged spheres round the atoms, as large as can be without overlapping (radii Cl 1.04 Å, Mn 1.11 Å, Ni 1.06 Å, Cu 1.04 Å). They miss the spin between the spheres, so they can lie below VASP's projected moments.

| Site | Atoms | Fractional position | Valence | N | Charge (e) | Volume (Å³) | Radius (Å) | Moment in a sphere (μB) |
| --- | --- | --- | --- | --- | --- | --- | --- | --- |
| Mn1 | 1 | 0.167 0.330 0.660 | 15 | 13.561 | +1.439 | 10.86 | 1.37 | +4.45 |
| Mn2 | 1 | 0.166 0.668 0.842 | 15 | 13.562 | +1.438 | 10.85 | 1.37 | +4.45 |
| Mn3 | 1 | 0.506 0.672 0.833 | 15 | 13.560 | +1.440 | 10.89 | 1.37 | +4.45 |
| Mn4 | 1 | 0.826 0.326 0.669 | 15 | 13.561 | +1.439 | 10.87 | 1.37 | +4.45 |
| Zn1 | 1 | 0.504 0.007 0.004 | 12 | 10.790 | +1.210 | 10.26 | 1.35 | 0.00 |
| Zn2 | 1 | 0.492 0.986 0.504 | 12 | 10.791 | +1.209 | 10.27 | 1.35 | 0.00 |
| Zn3 | 1 | 0.840 0.011 0.997 | 12 | 10.790 | +1.210 | 10.26 | 1.35 | 0.00 |
| Zn4 | 1 | 0.834 0.334 0.168 | 12 | 10.791 | +1.209 | 10.20 | 1.35 | 0.00 |
| Zn5 | 1 | 0.833 0.656 0.338 | 12 | 10.794 | +1.206 | 10.21 | 1.35 | 0.00 |
| Zn6 | 1 | 0.828 0.991 0.497 | 12 | 10.790 | +1.210 | 10.25 | 1.35 | 0.00 |
| Cu1 | 1 | 0.172 0.015 0.003 | 19 | 17.925 | +1.075 | 10.28 | 1.35 | +0.68 |
| Cu2 | 1 | 0.161 0.985 0.499 | 19 | 17.925 | +1.075 | 10.28 | 1.35 | +0.68 |
| Cu3 | 1 | 0.497 0.327 0.665 | 19 | 17.929 | +1.071 | 10.31 | 1.35 | +0.68 |
| Cu4 | 1 | 0.836 0.670 0.837 | 19 | 17.929 | +1.071 | 10.30 | 1.35 | +0.68 |
| Ni1 | 1 | 0.172 0.341 0.166 | 18 | 16.829 | +1.171 | 9.84 | 1.33 | +1.68 |
| Ni2 | 1 | 0.162 0.658 0.335 | 18 | 16.827 | +1.173 | 9.85 | 1.33 | +1.69 |
| Ni3 | 1 | 0.499 0.338 0.167 | 18 | 16.829 | +1.171 | 9.85 | 1.33 | +1.68 |
| Ni4 | 1 | 0.498 0.663 0.333 | 18 | 16.827 | +1.173 | 9.88 | 1.33 | +1.68 |
| Cl1 | 1 | 0.096 0.101 0.160 | 7 | 7.564 | -0.564 | 25.95 | 1.84 | +0.11 |
| Cl2 | 1 | 0.270 0.260 0.509 | 7 | 7.614 | -0.614 | 27.01 | 1.86 | +0.10 |
| Cl3 | 1 | 0.087 0.419 0.325 | 7 | 7.593 | -0.593 | 25.41 | 1.82 | +0.08 |
| Cl4 | 1 | 0.248 0.583 0.671 | 7 | 7.718 | -0.718 | 27.37 | 1.87 | +0.08 |
| Cl5 | 1 | 0.073 0.725 0.490 | 7 | 7.603 | -0.603 | 25.87 | 1.83 | +0.04 |
| Cl6 | 1 | 0.248 0.922 0.849 | 7 | 7.604 | -0.604 | 26.10 | 1.84 | +0.08 |
| Cl7 | 1 | 0.084 0.076 0.654 | 7 | 7.605 | -0.605 | 26.23 | 1.84 | +0.09 |
| Cl8 | 1 | 0.263 0.273 0.014 | 7 | 7.599 | -0.599 | 25.38 | 1.82 | +0.09 |
| Cl9 | 1 | 0.084 0.415 0.831 | 7 | 7.718 | -0.718 | 27.40 | 1.87 | +0.08 |
| Cl10 | 1 | 0.251 0.581 0.179 | 7 | 7.585 | -0.585 | 25.01 | 1.81 | +0.13 |
| Cl11 | 1 | 0.063 0.738 0.994 | 7 | 7.615 | -0.615 | 27.06 | 1.86 | +0.10 |
| Cl12 | 1 | 0.237 0.897 0.341 | 7 | 7.564 | -0.564 | 25.97 | 1.84 | +0.10 |
| Cl13 | 1 | 0.408 0.095 0.159 | 7 | 7.565 | -0.565 | 26.29 | 1.84 | +0.10 |
| Cl14 | 1 | 0.567 0.232 0.505 | 7 | 7.610 | -0.610 | 26.63 | 1.85 | +0.09 |
| Cl15 | 1 | 0.418 0.426 0.325 | 7 | 7.581 | -0.581 | 24.94 | 1.81 | +0.13 |
| Cl16 | 1 | 0.609 0.601 0.681 | 7 | 7.612 | -0.612 | 26.46 | 1.85 | +0.10 |
| Cl17 | 1 | 0.410 0.741 0.489 | 7 | 7.592 | -0.592 | 25.12 | 1.82 | +0.08 |
| Cl18 | 1 | 0.587 0.925 0.841 | 7 | 7.638 | -0.638 | 26.49 | 1.85 | +0.03 |
| Cl19 | 1 | 0.392 0.058 0.652 | 7 | 7.566 | -0.566 | 25.81 | 1.83 | +0.07 |
| Cl20 | 1 | 0.581 0.249 0.009 | 7 | 7.598 | -0.598 | 25.67 | 1.83 | +0.04 |
| Cl21 | 1 | 0.425 0.418 0.825 | 7 | 7.642 | -0.642 | 26.67 | 1.85 | +0.11 |
| Cl22 | 1 | 0.586 0.580 0.178 | 7 | 7.593 | -0.593 | 25.98 | 1.84 | +0.08 |
| Cl23 | 1 | 0.426 0.765 0.004 | 7 | 7.685 | -0.685 | 27.76 | 1.88 | +0.05 |
| Cl24 | 1 | 0.576 0.901 0.338 | 7 | 7.601 | -0.601 | 26.55 | 1.85 | +0.04 |
| Cl25 | 1 | 0.755 0.089 0.161 | 7 | 7.606 | -0.606 | 26.72 | 1.85 | 0.00 |
| Cl26 | 1 | 0.906 0.233 0.498 | 7 | 7.685 | -0.685 | 27.69 | 1.88 | +0.05 |
| Cl27 | 1 | 0.739 0.409 0.325 | 7 | 7.604 | -0.604 | 26.18 | 1.84 | +0.04 |
| Cl28 | 1 | 0.907 0.579 0.677 | 7 | 7.643 | -0.643 | 26.68 | 1.85 | +0.11 |
| Cl29 | 1 | 0.744 0.749 0.493 | 7 | 7.596 | -0.596 | 25.60 | 1.83 | +0.04 |
| Cl30 | 1 | 0.940 0.938 0.849 | 7 | 7.566 | -0.566 | 25.78 | 1.83 | +0.07 |
| Cl31 | 1 | 0.745 0.073 0.660 | 7 | 7.637 | -0.637 | 26.32 | 1.85 | +0.03 |
| Cl32 | 1 | 0.924 0.255 0.009 | 7 | 7.599 | -0.599 | 25.52 | 1.83 | +0.04 |
| Cl33 | 1 | 0.723 0.396 0.821 | 7 | 7.612 | -0.612 | 26.52 | 1.85 | +0.10 |
| Cl34 | 1 | 0.918 0.575 0.175 | 7 | 7.597 | -0.597 | 25.71 | 1.83 | +0.04 |
| Cl35 | 1 | 0.765 0.765 0.997 | 7 | 7.609 | -0.609 | 26.69 | 1.85 | +0.09 |
| Cl36 | 1 | 0.927 0.911 0.344 | 7 | 7.574 | -0.574 | 26.70 | 1.85 | +0.06 |

For an error bar the charges were found again in r²SCAN+U with lighter settings: 500 eV, a 1×1×1 mesh, a grid of 144×150×180 points and no rVV10.

```
* Integrated atomic properties
# Integrable properties 1 to 4
# Id   cp   ncp   Name  Z   mult     Volume            Pop             Lap          electrons
  1    1    1      Cl   17  --   1.75236637E+02  1.80033810E+01 -6.67746794E+00  7.56565496E+00
  2    2    2      Cl   17  --   1.82415416E+02  1.76539248E+01 -4.31931001E+00  7.61539832E+00
  3    3    3      Cl   17  --   1.71603472E+02  1.73011288E+01  1.23193590E+00  7.59543874E+00
  4    4    4      Cl   17  --   1.84851943E+02  1.74138391E+01  2.21846705E+00  7.72071236E+00
  5    5    5      Cl   17  --   1.74723160E+02  1.72105643E+01  3.40121266E+00  7.60531826E+00
  6    6    6      Cl   17  --   1.76232406E+02  1.73387399E+01 -3.90624024E-01  7.60551028E+00
  7    7    7      Cl   17  --   1.77130477E+02  1.72632998E+01 -4.98390755E-01  7.60670876E+00
  8    8    8      Cl   17  --   1.71422138E+02  1.75385037E+01  4.16714937E-01  7.60172386E+00
  9    9    9      Cl   17  --   1.85038603E+02  1.75906797E+01  3.88405133E+00  7.72053410E+00
  10   10   10     Cl   17  --   1.68917486E+02  1.92184829E+01 -2.00452884E+00  7.58697418E+00
  11   11   11     Cl   17  --   1.82791338E+02  1.83217522E+01 -1.57063013E+00  7.61648891E+00
  12   12   12     Cl   17  --   1.75362366E+02  1.71874234E+01 -1.01691921E+00  7.56554015E+00
  13   13   13     Cl   17  --   1.77548464E+02  1.71879200E+01  7.31821859E+00  7.56668182E+00
  14   14   14     Cl   17  --   1.79785001E+02  1.78602875E+01  4.69200456E+00  7.61088404E+00
  15   15   15     Cl   17  --   1.68379167E+02  1.73296471E+01 -9.67359744E-01  7.58354730E+00
  16   16   16     Cl   17  --   1.78701866E+02  1.72198790E+01  5.96625243E+00  7.61355567E+00
  17   17   17     Cl   17  --   1.69601001E+02  2.04687121E+01 -7.25149481E+00  7.59325893E+00
  18   18   18     Cl   17  --   1.78830203E+02  1.72765384E+01 -2.01836210E+00  7.63970244E+00
  19   19   19     Cl   17  --   1.74257154E+02  1.71464800E+01  2.70992275E+00  7.56746047E+00
  20   20   20     Cl   17  --   1.73304570E+02  1.72133251E+01 -1.84866452E+00  7.59914050E+00
  21   21   21     Cl   17  --   1.80096830E+02  1.72936762E+01 -3.22993951E+00  7.64378166E+00
  22   22   22     Cl   17  --   1.75430784E+02  1.75405784E+01 -1.41152515E+00  7.59509229E+00
  23   23   23     Cl   17  --   1.87428735E+02  1.74497518E+01 -9.90128441E-01  7.68675574E+00
  24   24   24     Cl   17  --   1.79266561E+02  1.79822108E+01 -3.14207317E+00  7.60232943E+00
  25   25   25     Cl   17  --   1.80395534E+02  1.72317662E+01  7.34251877E+00  7.60684837E+00
  26   26   26     Cl   17  --   1.86979136E+02  1.73148144E+01  2.38716991E+00  7.68706035E+00
  27   27   27     Cl   17  --   1.76791388E+02  1.74227242E+01  4.23778349E-01  7.60543753E+00
  28   28   28     Cl   17  --   1.80189683E+02  1.80118627E+01 -3.06600949E+00  7.64457961E+00
  29   29   29     Cl   17  --   1.72814959E+02  1.72754792E+01  1.58510935E+00  7.59789279E+00
  30   30   30     Cl   17  --   1.74068062E+02  1.72132295E+01 -4.23801581E-01  7.56729520E+00
  31   31   31     Cl   17  --   1.77719852E+02  1.77664021E+01  5.66448662E-01  7.63897670E+00
  32   32   32     Cl   17  --   1.72281134E+02  1.73809567E+01 -5.19247838E+00  7.60051060E+00
  33   33   33     Cl   17  --   1.79102182E+02  1.74328412E+01  4.03503179E+00  7.61362703E+00
  34   34   34     Cl   17  --   1.73570675E+02  1.75005088E+01  6.31516261E+00  7.59862444E+00
  35   35   35     Cl   17  --   1.80208366E+02  1.72402452E+01  1.69518445E+00  7.60995589E+00
  36   36   36     Cl   17  --   1.80284049E+02  1.71866414E+01 -7.54617152E-01  7.57559384E+00
  37   37   37     Mn   25  --   7.29948076E+01  2.29132652E+01 -1.54589926E-01  1.35542481E+01
  38   38   38     Mn   25  --   7.29163155E+01  2.27998102E+01 -5.16239150E-01  1.35545531E+01
  39   39   39     Mn   25  --   7.31202707E+01  2.83416957E+01  1.04978263E+00  1.35535146E+01
  40   40   40     Mn   25  --   7.30039951E+01  2.30768491E+01 -8.35313518E-01  1.35536888E+01
  41   41   41     Ni   28  --   6.61745240E+01  2.91005566E+01  7.25059040E+00  1.68254356E+01
  42   42   42     Ni   28  --   6.62207115E+01  2.56272197E+01 -1.90162939E+00  1.68239085E+01
  43   43   43     Ni   28  --   6.62572409E+01  2.78617975E+01  9.83806851E-02  1.68255963E+01
  44   44   44     Ni   28  --   6.64413955E+01  2.56822773E+01  3.26187457E-01  1.68236112E+01
  45   45   45     Cu   29  --   6.92564411E+01  2.66822052E+01  9.75886441E-01  1.79260072E+01
  46   46   46     Cu   29  --   6.92749834E+01  2.73240682E+01  1.10028201E+00  1.79265799E+01
  47   47   47     Cu   29  --   6.94628264E+01  2.67461624E+01  1.03369213E+00  1.79289093E+01
  48   48   48     Cu   29  --   6.94311904E+01  2.66803771E+01  2.05851845E-01  1.79291825E+01
  49   49   49     Zn   30  --   6.90479410E+01  2.76007047E+01 -3.34459464E-01  1.07848595E+01
  50   50   50     Zn   30  --   6.91270732E+01  3.22201700E+01 -7.19904254E+00  1.07861438E+01
  51   51   51     Zn   30  --   6.90405018E+01  2.75510082E+01  5.27354081E-01  1.07860133E+01
  52   52   52     Zn   30  --   6.86114089E+01  3.39242215E+01 -1.28108292E+01  1.07876061E+01
  53   53   53     Zn   30  --   6.87307429E+01  2.78830766E+01  7.32757147E-01  1.07905734E+01
  54   54   54     Zn   30  --   6.89537547E+01  2.74854087E+01  1.03647916E+00  1.07849697E+01
------------------------------------------------------------------------------------------------
  Sum                            7.63082693E+03  1.12248907E+03 -1.68345338E-11  5.31999996E+02
```

critic2 took 13.4 s, reading the grids included, with 16 threads (Intel(R) Xeon(R) Processor).

Then they were found with those settings in the hybrid HSE06, with no U.

```
       N       E                     dE             d eps       ncg     rms          rms(c)
DAV:   1    -0.257480472856E+03   -0.25748E+03   -0.48600E+00  2064   0.401E+01    0.333E+00
DAV:   2    -0.257682077611E+03   -0.20160E+00   -0.21225E+00  2400   0.104E+01    0.359E+00
DAV:   3    -0.257683760875E+03   -0.16833E-02   -0.19094E-01  2128   0.761E+00    0.316E+00
DAV:   4    -0.257695640296E+03   -0.11879E-01   -0.10025E-01  2144   0.248E+00    0.248E+00
DAV:   5    -0.257696079219E+03   -0.43892E-03   -0.16307E-02  1760   0.221E+00    0.184E+00
DAV:   6    -0.257695053809E+03    0.10254E-02   -0.40707E-03  1104   0.166E+00    0.138E+00
DAV:   7    -0.257694927075E+03    0.12673E-03   -0.25963E-03   976   0.689E-01    0.104E+00
DAV:   8    -0.257695035892E+03   -0.10882E-03   -0.26046E-03   912   0.591E-01    0.787E-01
DAV:   9    -0.257695262414E+03   -0.22652E-03   -0.27239E-03   912   0.401E-01    0.596E-01
DAV:  10    -0.257695314155E+03   -0.51741E-04   -0.83163E-04   800   0.506E-01    0.451E-01
DAV:  11    -0.257695363743E+03   -0.49588E-04   -0.62066E-04   784   0.345E-01    0.344E-01
DAV:  12    -0.257695426403E+03   -0.62660E-04   -0.66879E-04   752   0.394E-01    0.263E-01
DAV:  13    -0.257695473597E+03   -0.47195E-04   -0.47455E-04   752   0.359E-01    0.202E-01
DAV:  14    -0.257695524860E+03   -0.51263E-04   -0.49009E-04   752   0.307E-01
   1 F= -.25769552E+03 E0= -.25769552E+03  d E =-.103269E-93  mag=    32.0000
```

```
* Integrated atomic properties
# Integrable properties 1 to 4
# Id   cp   ncp   Name  Z   mult     Volume            Pop             Lap          electrons
  1    1    1      Cl   17  --   1.75156825E+02  1.80026056E+01 -6.25602112E+00  7.56481896E+00
  2    2    2      Cl   17  --   1.82198301E+02  1.76526099E+01 -4.29736185E+00  7.61448516E+00
  3    3    3      Cl   17  --   1.71472671E+02  1.72982582E+01  1.72226890E+00  7.59198388E+00
  4    4    4      Cl   17  --   1.84649828E+02  1.74104111E+01  2.01996470E+00  7.71806887E+00
  5    5    5      Cl   17  --   1.74633148E+02  1.72106154E+01  3.30750701E+00  7.60495247E+00
  6    6    6      Cl   17  --   1.76150996E+02  1.73386186E+01 -4.95285480E-01  7.60573279E+00
  7    7    7      Cl   17  --   1.77062050E+02  1.72632985E+01 -5.87131560E-01  7.60707910E+00
  8    8    8      Cl   17  --   1.71098028E+02  1.75330953E+01  1.73915801E-01  7.59571687E+00
  9    9    9      Cl   17  --   1.84846612E+02  1.75873182E+01  3.63524919E+00  7.71793274E+00
  10   10   10     Cl   17  --   1.68579294E+02  1.92112594E+01 -1.02744274E+00  7.57904465E+00
  11   11   11     Cl   17  --   1.82574539E+02  1.83205150E+01 -1.71676768E+00  7.61566927E+00
  12   12   12     Cl   17  --   1.75278213E+02  1.71865809E+01 -9.84805837E-01  7.56461948E+00
  13   13   13     Cl   17  --   1.77481177E+02  1.71879820E+01  7.02422620E+00  7.56662703E+00
  14   14   14     Cl   17  --   1.79753781E+02  1.78605651E+01  4.95629850E+00  7.61168023E+00
  15   15   15     Cl   17  --   1.68040206E+02  1.73220548E+01 -8.25340716E-01  7.57523008E+00
  16   16   16     Cl   17  --   1.78483157E+02  1.72184356E+01  6.06702425E+00  7.61257070E+00
  17   17   17     Cl   17  --   1.69455766E+02  2.04653119E+01 -6.94182666E+00  7.58937511E+00
  18   18   18     Cl   17  --   1.78975863E+02  1.72791965E+01 -2.52045467E+00  7.64274192E+00
  19   19   19     Cl   17  --   1.74169545E+02  1.71478249E+01  2.61326108E+00  7.56896530E+00
  20   20   20     Cl   17  --   1.73365683E+02  1.72143632E+01 -1.74728364E+00  7.59993586E+00
  21   21   21     Cl   17  --   1.79884773E+02  1.72908560E+01 -3.86458675E+00  7.64167995E+00
  22   22   22     Cl   17  --   1.75320984E+02  1.75381474E+01 -1.13178181E+00  7.59209163E+00
  23   23   23     Cl   17  --   1.87409836E+02  1.74494642E+01 -1.34929366E+00  7.68707814E+00
  24   24   24     Cl   17  --   1.79370655E+02  1.79841811E+01 -2.89504577E+00  7.60415070E+00
  25   25   25     Cl   17  --   1.80692690E+02  1.72375636E+01  7.45560817E+00  7.61274948E+00
  26   26   26     Cl   17  --   1.86951863E+02  1.73145319E+01  2.38221615E+00  7.68738957E+00
  27   27   27     Cl   17  --   1.76857313E+02  1.74235770E+01  2.77605244E-01  7.60585345E+00
  28   28   28     Cl   17  --   1.79978124E+02  1.80091897E+01 -3.26038256E+00  7.64266216E+00
  29   29   29     Cl   17  --   1.72868726E+02  1.72762788E+01  1.39065358E+00  7.59836595E+00
  30   30   30     Cl   17  --   1.73978597E+02  1.72145202E+01 -4.01884789E-01  7.56868605E+00
  31   31   31     Cl   17  --   1.77851443E+02  1.77689333E+01  4.82870594E-01  7.64181681E+00
  32   32   32     Cl   17  --   1.72335575E+02  1.73818877E+01 -5.12862498E+00  7.60111560E+00
  33   33   33     Cl   17  --   1.78875844E+02  1.74314542E+01  3.98620900E+00  7.61275633E+00
  34   34   34     Cl   17  --   1.73626231E+02  1.75013225E+01  6.35888635E+00  7.59896860E+00
  35   35   35     Cl   17  --   1.80173486E+02  1.72405275E+01  1.62081206E+00  7.61086303E+00
  36   36   36     Cl   17  --   1.80396491E+02  1.71899370E+01 -7.37579808E-01  7.57896449E+00
  37   37   37     Mn   25  --   7.34022619E+01  2.29197365E+01 -6.60882890E-02  1.35605705E+01
  38   38   38     Mn   25  --   7.33256484E+01  2.28063389E+01 -2.50639278E-01  1.35609367E+01
  39   39   39     Mn   25  --   7.35191548E+01  2.83481388E+01  2.15791544E+00  1.35597048E+01
  40   40   40     Mn   25  --   7.34041775E+01  2.30832591E+01 -4.82037958E-01  1.35599299E+01
  41   41   41     Ni   28  --   6.67298837E+01  2.91158594E+01  6.03344515E+00  1.68404603E+01
  42   42   42     Ni   28  --   6.67796874E+01  2.56428817E+01 -1.90486238E+00  1.68391439E+01
  43   43   43     Ni   28  --   6.68128176E+01  2.78773737E+01 -3.58320394E-01  1.68407638E+01
  44   44   44     Ni   28  --   6.69981834E+01  2.56975793E+01  1.57187850E-01  1.68385546E+01
  45   45   45     Cu   29  --   6.96914823E+01  2.66811778E+01  1.11913769E+00  1.79245482E+01
  46   46   46     Cu   29  --   6.97142883E+01  2.73233255E+01  1.19828064E+00  1.79254565E+01
  47   47   47     Cu   29  --   6.99274378E+01  2.67467902E+01  1.16715448E+00  1.79293502E+01
  48   48   48     Cu   29  --   6.98930043E+01  2.66808689E+01  3.38052527E-01  1.79295056E+01
  49   49   49     Zn   30  --   6.85657245E+01  2.75903782E+01 -3.70267101E-01  1.07746861E+01
  50   50   50     Zn   30  --   6.86366393E+01  3.22093765E+01 -7.36717352E+00  1.07755391E+01
  51   51   51     Zn   30  --   6.85546810E+01  2.75405384E+01  4.94707583E-01  1.07756777E+01
  52   52   52     Zn   30  --   6.81403561E+01  3.39138570E+01 -1.29137642E+01  1.07773346E+01
  53   53   53     Zn   30  --   6.82566761E+01  2.78730419E+01  7.23912293E-01  1.07804596E+01
  54   54   54     Zn   30  --   6.84765072E+01  2.74752581E+01  1.01768480E+00  1.07749518E+01
------------------------------------------------------------------------------------------------
  Sum                            7.63082693E+03  1.12248907E+03 -4.85886886E-11  5.31999996E+02
```

The error bar is the root of the sum of the squares of the two changes in each element's mean. It covers the settings and the choice between these two functionals, and not the choice of how to divide space.

| Element | First run (e) | Lighter settings (e) | HSE06 (e) | ± |
| --- | --- | --- | --- | --- |
| Mn | +1.439 | +1.446 | +1.440 | 0.009 |
| Zn | +1.209 | +1.213 | +1.224 | 0.011 |
| Cu | +1.073 | +1.072 | +1.073 | 0.001 |
| Ni | +1.172 | +1.175 | +1.160 | 0.015 |
| Cl | -0.611 | -0.613 | -0.612 | 0.002 |

Hirshfeld's rule divides space otherwise. It shares the density at each point among the atoms in proportion to their free, neutral densities, and usually gives smaller charges. Here it was applied to the smooth valence density of the first run.

```
* Integrated atomic properties
# Integrable properties 1 to 4
# Id   cp   ncp   Name  Z   mult     Volume            Pop             Lap          electrons
  1    1    1      Cl   17  --   1.53282858E+02  1.69359775E+01 -5.83401590E-01  7.12868252E+00
  2    2    2      Cl   17  --   1.56177426E+02  1.74083018E+01 -6.42185307E-01  7.17145799E+00
  3    3    3      Cl   17  --   1.47406743E+02  1.68951625E+01 -7.13759480E-01  7.10691708E+00
  4    4    4      Cl   17  --   1.49577404E+02  1.72473754E+01 -1.06374968E+00  7.11533895E+00
  5    5    5      Cl   17  --   1.51058993E+02  1.72683453E+01 -6.17886045E-01  7.15956473E+00
  6    6    6      Cl   17  --   1.50776491E+02  1.69950946E+01 -6.94562504E-01  7.13566356E+00
  7    7    7      Cl   17  --   1.51485120E+02  1.70240723E+01 -6.95861845E-01  7.13763407E+00
  8    8    8      Cl   17  --   1.47992357E+02  1.69725508E+01 -6.46434478E-01  7.14185944E+00
  9    9    9      Cl   17  --   1.49662675E+02  1.68998735E+01 -1.07339877E+00  7.11481400E+00
  10   10   10     Cl   17  --   1.44813612E+02  1.68600084E+01 -7.32719376E-01  7.08401708E+00
  11   11   11     Cl   17  --   1.56331658E+02  1.69557767E+01 -6.47209445E-01  7.17284493E+00
  12   12   12     Cl   17  --   1.53412945E+02  1.69360658E+01 -5.85494407E-01  7.12843557E+00
  13   13   13     Cl   17  --   1.54635095E+02  1.70865989E+01 -5.92589497E-01  7.12744233E+00
  14   14   14     Cl   17  --   1.54054783E+02  1.70931761E+01 -7.03033676E-01  7.14141909E+00
  15   15   15     Cl   17  --   1.45207557E+02  1.69319662E+01 -7.15917094E-01  7.08287140E+00
  16   16   16     Cl   17  --   1.53086374E+02  1.69643960E+01 -6.41467277E-01  7.16837085E+00
  17   17   17     Cl   17  --   1.45692403E+02  1.70469372E+01 -7.13112719E-01  7.10459527E+00
  18   18   18     Cl   17  --   1.51270489E+02  1.70771343E+01 -7.90327337E-01  7.13716102E+00
  19   19   19     Cl   17  --   1.52898599E+02  1.69839420E+01 -4.97077045E-01  7.17501799E+00
  20   20   20     Cl   17  --   1.49750777E+02  1.70853160E+01 -6.81736662E-01  7.12863482E+00
  21   21   21     Cl   17  --   1.50802059E+02  1.70603072E+01 -8.24879823E-01  7.12474815E+00
  22   22   22     Cl   17  --   1.50674971E+02  1.69440128E+01 -7.10472990E-01  7.10818668E+00
  23   23   23     Cl   17  --   1.54549934E+02  1.71634810E+01 -9.41918218E-01  7.13125984E+00
  24   24   24     Cl   17  --   1.54467923E+02  1.70462630E+01 -6.96918450E-01  7.13216904E+00
  25   25   25     Cl   17  --   1.56076462E+02  1.76619818E+01 -6.67459025E-01  7.15336192E+00
  26   26   26     Cl   17  --   1.54497026E+02  1.69577401E+01 -9.44717414E-01  7.13285505E+00
  27   27   27     Cl   17  --   1.52076301E+02  1.70261513E+01 -6.91372492E-01  7.13201436E+00
  28   28   28     Cl   17  --   1.51088487E+02  1.73293948E+01 -8.22096199E-01  7.12632037E+00
  29   29   29     Cl   17  --   1.49275170E+02  1.70332790E+01 -6.79766271E-01  7.12646809E+00
  30   30   30     Cl   17  --   1.52748999E+02  1.73317485E+01 -4.93111591E-01  7.17441622E+00
  31   31   31     Cl   17  --   1.50443791E+02  1.70845760E+01 -7.97291369E-01  7.13550152E+00
  32   32   32     Cl   17  --   1.48244426E+02  1.71124104E+01 -6.92523857E-01  7.12690286E+00
  33   33   33     Cl   17  --   1.53710456E+02  1.71247312E+01 -6.41814091E-01  7.16994847E+00
  34   34   34     Cl   17  --   1.50336834E+02  1.69306372E+01 -6.74792809E-01  7.12764745E+00
  35   35   35     Cl   17  --   1.54754036E+02  1.69987908E+01 -6.90980194E-01  7.14234453E+00
  36   36   36     Cl   17  --   1.57413802E+02  1.70633167E+01 -5.64389579E-01  7.15630264E+00
  37   37   37     Mn   25  --   1.46910613E+02  2.43338332E+01  2.26075902E+00  1.47916071E+01
  38   38   38     Mn   25  --   1.46947870E+02  2.48825432E+01  2.25485543E+00  1.47926919E+01
  39   39   39     Mn   25  --   1.47425852E+02  2.85570755E+01  2.25078380E+00  1.47946269E+01
  40   40   40     Mn   25  --   1.46936658E+02  2.42906576E+01  2.28653341E+00  1.47958018E+01
  41   41   41     Ni   28  --   1.14722665E+02  2.77999602E+01  1.50307101E+00  1.78472385E+01
  42   42   42     Ni   28  --   1.15058321E+02  2.83591190E+01  1.52098177E+00  1.78499938E+01
  43   43   43     Ni   28  --   1.15866746E+02  2.93333717E+01  1.51206215E+00  1.78512530E+01
  44   44   44     Ni   28  --   1.15913588E+02  2.71351173E+01  1.50895752E+00  1.78448899E+01
  45   45   45     Cu   29  --   1.07913513E+02  2.88992377E+01  7.41665564E-01  1.86267101E+01
  46   46   46     Cu   29  --   1.08050547E+02  2.92722339E+01  7.54454099E-01  1.86304446E+01
  47   47   47     Cu   29  --   1.07472110E+02  2.78038976E+01  7.04647634E-01  1.86250386E+01
  48   48   48     Cu   29  --   1.07382130E+02  2.79079363E+01  7.04439720E-01  1.86253502E+01
  49   49   49     Zn   30  --   1.15659669E+02  2.88888215E+01  1.26121036E+00  1.16739365E+01
  50   50   50     Zn   30  --   1.15407922E+02  2.88018898E+01  1.27253420E+00  1.16746504E+01
  51   51   51     Zn   30  --   1.15346932E+02  3.03882753E+01  1.27325680E+00  1.16783427E+01
  52   52   52     Zn   30  --   1.14069218E+02  3.16569141E+01  1.26705679E+00  1.16788686E+01
  53   53   53     Zn   30  --   1.14517746E+02  3.81955578E+01  1.23078152E+00  1.16806475E+01
  54   54   54     Zn   30  --   1.15489788E+02  3.01221473E+01  1.25837782E+00  1.16747167E+01
------------------------------------------------------------------------------------------------
  Sum                            7.63082693E+03  1.13116548E+03  8.47772963E-11  5.31999999E+02
```

critic2 took 70.5 s, reading the grids included, with 16 threads (Intel(R) Xeon(R) Processor).

| Element | Valence | Mean N | Hirshfeld charge (e) | Bader charge (e) |
| --- | --- | --- | --- | --- |
| Mn | 15 | 14.794 | +0.206 | +1.439 |
| Zn | 12 | 11.677 | +0.323 | +1.209 |
| Cu | 19 | 18.627 | +0.373 | +1.073 |
| Ni | 18 | 17.848 | +0.152 | +1.172 |
| Cl | 7 | 7.135 | -0.135 | -0.611 |

The nominal charges are oxidation states that were assumed with the composition, and not calculated, so they need not be this structure's. Against them the mean Bader charges are Mn +1.44 for +2 (72%), Zn +1.21 for +2 (60%), Cu +1.07 for +2 (54%), Ni +1.17 for +2 (59%) and Cl -0.61 for -1 (61%).

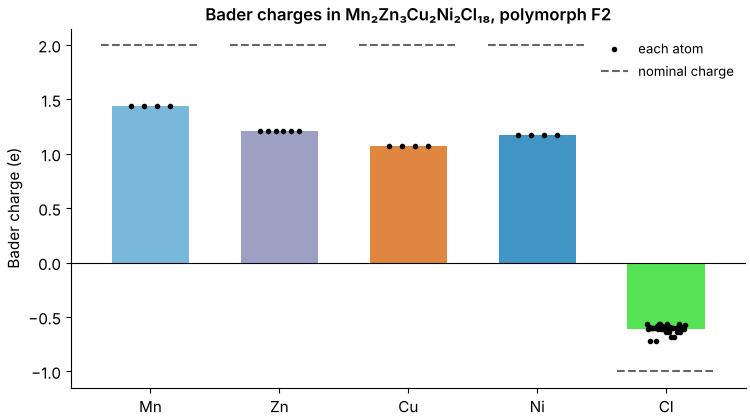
Ordering S1056 (P1). The Bader charge of each atom (dots) and each element's mean (bars), with the assumed nominal charges (dashed).

Neighbours are pairs with no third atom in the sphere that they span, and within 1.2 times either atom's nearest distance, with each distance scaled by the two covalent radii. A contact with under a fifth of the density of the densest one between the same elements is left out, as is one whose line dips twice. Along each pair's straight line the density of all electrons was interpolated, and its least value found. That lies close to the bond critical point of an unbent bond. It is low where closed shells touch, and higher where electrons are shared. Its place divides the distance into two radii.

| Pair | Distance (Å) | In the cell | Least density (e/Å³) | First radius (Å) | Second radius (Å) |
| --- | --- | --- | --- | --- | --- |
| Cu3–Cl33 | 2.286 | 1 | 0.472 | 1.01 | 1.28 |
| Cu3–Cl2 | 2.287 | 1 | 0.471 | 1.01 | 1.28 |
| Cu2–Cl19 | 2.289 | 1 | 0.470 | 1.01 | 1.28 |
| Cu4–Cl16 | 2.289 | 1 | 0.470 | 1.01 | 1.28 |
| Cu4–Cl11 | 2.289 | 1 | 0.469 | 1.01 | 1.28 |
| Cu1–Cl30 | 2.292 | 1 | 0.468 | 1.01 | 1.28 |
| Cu2–Cl36 | 2.318 | 1 | 0.439 | 1.02 | 1.30 |
| Cu1–Cl13 | 2.325 | 1 | 0.432 | 1.02 | 1.30 |
| Cu1–Cl6 | 2.333 | 1 | 0.425 | 1.03 | 1.31 |
| Cu1–Cl1 | 2.336 | 1 | 0.425 | 1.03 | 1.31 |
| Cu2–Cl7 | 2.338 | 1 | 0.421 | 1.03 | 1.31 |
| Cu2–Cl12 | 2.341 | 1 | 0.420 | 1.03 | 1.31 |
| Cu4–Cl35 | 2.344 | 1 | 0.416 | 1.03 | 1.31 |
| Cu4–Cl28 | 2.346 | 1 | 0.413 | 1.03 | 1.31 |
| Cu3–Cl21 | 2.349 | 1 | 0.411 | 1.03 | 1.32 |
| Cu3–Cl14 | 2.351 | 1 | 0.410 | 1.03 | 1.32 |
| Cu1–Cl8 | 2.600 | 1 | 0.249 | 1.17 | 1.43 |
| Cu2–Cl5 | 2.622 | 1 | 0.237 | 1.18 | 1.44 |
| Cu4–Cl30 | 2.695 | 1 | 0.204 | 1.21 | 1.48 |
| Cu3–Cl19 | 2.700 | 1 | 0.202 | 1.22 | 1.49 |
| Cu3–Cl16 | 2.739 | 1 | 0.187 | 1.23 | 1.51 |
| Cu4–Cl33 | 2.746 | 1 | 0.184 | 1.24 | 1.51 |
| Ni3–Cl8 | 2.344 | 1 | 0.408 | 1.03 | 1.31 |
| Ni1–Cl8 | 2.358 | 1 | 0.395 | 1.04 | 1.32 |
| Ni2–Cl5 | 2.372 | 1 | 0.381 | 1.04 | 1.33 |
| Ni3–Cl27 | 2.388 | 1 | 0.367 | 1.05 | 1.34 |
| Ni3–Cl15 | 2.388 | 1 | 0.367 | 1.05 | 1.34 |
| Ni4–Cl17 | 2.389 | 1 | 0.366 | 1.05 | 1.34 |
| Ni4–Cl15 | 2.394 | 1 | 0.363 | 1.05 | 1.34 |
| Ni1–Cl3 | 2.395 | 1 | 0.361 | 1.05 | 1.34 |
| Ni3–Cl20 | 2.395 | 1 | 0.360 | 1.05 | 1.34 |
| Ni4–Cl10 | 2.395 | 1 | 0.363 | 1.05 | 1.34 |
| Ni2–Cl10 | 2.396 | 1 | 0.362 | 1.05 | 1.34 |
| Ni1–Cl15 | 2.400 | 1 | 0.358 | 1.06 | 1.34 |
| Ni2–Cl17 | 2.400 | 1 | 0.357 | 1.06 | 1.34 |
| Ni2–Cl34 | 2.401 | 1 | 0.356 | 1.06 | 1.34 |
| Ni4–Cl29 | 2.403 | 1 | 0.354 | 1.06 | 1.35 |
| Ni4–Cl22 | 2.404 | 1 | 0.355 | 1.06 | 1.35 |
| Ni1–Cl32 | 2.406 | 1 | 0.351 | 1.06 | 1.35 |
| Ni1–Cl10 | 2.408 | 1 | 0.351 | 1.06 | 1.35 |
| Ni2–Cl3 | 2.410 | 1 | 0.349 | 1.06 | 1.35 |
| Ni4–Cl24 | 2.423 | 1 | 0.338 | 1.07 | 1.36 |
| Ni2–Cl12 | 2.424 | 1 | 0.337 | 1.07 | 1.36 |
| Ni1–Cl1 | 2.428 | 1 | 0.334 | 1.07 | 1.36 |
| Ni3–Cl22 | 2.429 | 1 | 0.334 | 1.07 | 1.36 |
| Ni3–Cl13 | 2.459 | 1 | 0.311 | 1.08 | 1.38 |
| Zn5–Cl5 | 2.361 | 1 | 0.417 | 1.06 | 1.30 |
| Zn3–Cl30 | 2.391 | 1 | 0.391 | 1.08 | 1.32 |
| Zn2–Cl19 | 2.396 | 1 | 0.387 | 1.08 | 1.32 |
| Zn5–Cl29 | 2.428 | 1 | 0.360 | 1.09 | 1.34 |
| Zn2–Cl31 | 2.431 | 1 | 0.357 | 1.09 | 1.34 |
| Zn1–Cl18 | 2.435 | 1 | 0.354 | 1.10 | 1.34 |
| Zn5–Cl22 | 2.436 | 1 | 0.355 | 1.10 | 1.34 |
| Zn3–Cl18 | 2.437 | 1 | 0.353 | 1.10 | 1.34 |
| Zn6–Cl31 | 2.438 | 1 | 0.352 | 1.10 | 1.34 |
| Zn1–Cl25 | 2.439 | 1 | 0.352 | 1.10 | 1.34 |
| Zn4–Cl32 | 2.441 | 1 | 0.350 | 1.10 | 1.34 |
| Zn6–Cl24 | 2.442 | 1 | 0.350 | 1.10 | 1.34 |
| Zn4–Cl34 | 2.444 | 1 | 0.348 | 1.10 | 1.34 |
| Zn4–Cl3 | 2.448 | 1 | 0.346 | 1.10 | 1.35 |
| Zn5–Cl34 | 2.448 | 1 | 0.345 | 1.10 | 1.35 |
| Zn6–Cl36 | 2.448 | 1 | 0.345 | 1.10 | 1.35 |
| Zn4–Cl27 | 2.449 | 1 | 0.345 | 1.10 | 1.35 |
| Zn3–Cl32 | 2.450 | 1 | 0.344 | 1.10 | 1.35 |
| Zn4–Cl20 | 2.452 | 1 | 0.343 | 1.10 | 1.35 |
| Zn1–Cl20 | 2.454 | 1 | 0.341 | 1.10 | 1.35 |
| Zn2–Cl17 | 2.454 | 1 | 0.341 | 1.10 | 1.35 |
| Zn1–Cl6 | 2.457 | 1 | 0.338 | 1.11 | 1.35 |
| Zn3–Cl25 | 2.459 | 1 | 0.337 | 1.11 | 1.35 |
| Zn6–Cl29 | 2.461 | 1 | 0.336 | 1.11 | 1.35 |
| Zn6–Cl7 | 2.463 | 1 | 0.334 | 1.11 | 1.35 |
| Zn2–Cl24 | 2.469 | 1 | 0.331 | 1.11 | 1.36 |
| Zn1–Cl13 | 2.472 | 1 | 0.328 | 1.11 | 1.36 |
| Zn5–Cl27 | 2.476 | 1 | 0.324 | 1.11 | 1.36 |
| Zn2–Cl12 | 2.480 | 1 | 0.323 | 1.12 | 1.36 |
| Zn4–Cl25 | 2.484 | 1 | 0.319 | 1.12 | 1.37 |
| Zn3–Cl1 | 2.485 | 1 | 0.319 | 1.12 | 1.37 |
| Zn6–Cl26 | 2.486 | 1 | 0.317 | 1.12 | 1.37 |
| Zn1–Cl23 | 2.488 | 1 | 0.316 | 1.12 | 1.37 |
| Zn2–Cl14 | 2.519 | 1 | 0.296 | 1.13 | 1.39 |
| Zn3–Cl35 | 2.525 | 1 | 0.292 | 1.14 | 1.39 |
| Zn5–Cl36 | 2.583 | 1 | 0.258 | 1.16 | 1.42 |
| Mn2–Cl11 | 2.449 | 1 | 0.358 | 1.10 | 1.35 |
| Mn1–Cl2 | 2.453 | 1 | 0.355 | 1.10 | 1.35 |
| Mn3–Cl16 | 2.455 | 1 | 0.354 | 1.10 | 1.35 |
| Mn4–Cl33 | 2.455 | 1 | 0.354 | 1.10 | 1.35 |
| Mn3–Cl4 | 2.494 | 1 | 0.324 | 1.12 | 1.37 |
| Mn4–Cl9 | 2.497 | 1 | 0.322 | 1.12 | 1.37 |
| Mn2–Cl23 | 2.498 | 1 | 0.321 | 1.12 | 1.37 |
| Mn1–Cl26 | 2.502 | 1 | 0.318 | 1.13 | 1.38 |
| Mn3–Cl35 | 2.506 | 1 | 0.317 | 1.13 | 1.38 |
| Mn4–Cl14 | 2.506 | 1 | 0.316 | 1.13 | 1.38 |
| Mn1–Cl21 | 2.512 | 1 | 0.312 | 1.13 | 1.38 |
| Mn1–Cl9 | 2.512 | 1 | 0.312 | 1.13 | 1.38 |
| Mn2–Cl4 | 2.513 | 1 | 0.311 | 1.13 | 1.38 |
| Mn2–Cl28 | 2.514 | 1 | 0.311 | 1.13 | 1.38 |
| Mn4–Cl26 | 2.523 | 1 | 0.305 | 1.14 | 1.39 |
| Mn3–Cl23 | 2.527 | 1 | 0.302 | 1.14 | 1.39 |
| Mn2–Cl9 | 2.545 | 1 | 0.290 | 1.15 | 1.40 |
| Mn4–Cl31 | 2.547 | 1 | 0.290 | 1.15 | 1.40 |
| Mn1–Cl4 | 2.548 | 1 | 0.289 | 1.15 | 1.40 |
| Mn3–Cl18 | 2.554 | 1 | 0.286 | 1.15 | 1.40 |
| Mn4–Cl28 | 2.568 | 1 | 0.278 | 1.16 | 1.41 |
| Mn3–Cl21 | 2.569 | 1 | 0.277 | 1.16 | 1.41 |
| Mn1–Cl7 | 2.571 | 1 | 0.276 | 1.16 | 1.41 |
| Mn2–Cl6 | 2.572 | 1 | 0.275 | 1.16 | 1.41 |

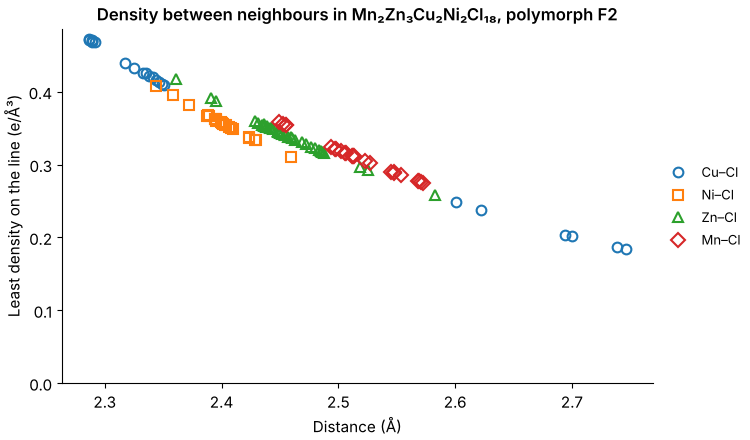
Ordering S1056 (P1). The least electron density on the straight line between each pair of neighbours, against their distance.

This is the density in e/Å³ along the densest contact of each pair of elements, against the share of the way from the first atom to the second.

| Share | Cu–Cl, 2.29 Å | Ni–Cl, 2.34 Å | Zn–Cl, 2.36 Å | Mn–Cl, 2.45 Å |
| --- | --- | --- | --- | --- |
| 0.15 | 25.9 | 21.9 | 28 | 16.9 |
| 0.20 | 10.3 | 8.92 | 10.1 | 8.21 |
| 0.25 | 3.83 | 3.33 | 3.58 | 3.45 |
| 0.30 | 1.56 | 1.34 | 1.44 | 1.46 |
| 0.35 | 0.781 | 0.66 | 0.712 | 0.693 |
| 0.40 | 0.521 | 0.444 | 0.47 | 0.421 |
| 0.45 | 0.473 | 0.41 | 0.417 | 0.358 |
| 0.50 | 0.534 | 0.474 | 0.465 | 0.4 |
| 0.55 | 0.674 | 0.613 | 0.594 | 0.519 |
| 0.60 | 0.894 | 0.832 | 0.807 | 0.722 |
| 0.65 | 1.2 | 1.14 | 1.11 | 1.02 |
| 0.70 | 1.59 | 1.54 | 1.51 | 1.43 |
| 0.75 | 1.97 | 1.95 | 1.92 | 1.87 |
| 0.80 | 2.67 | 2.56 | 2.51 | 2.38 |
| 0.85 | 8.05 | 7.15 | 6.91 | 5.83 |

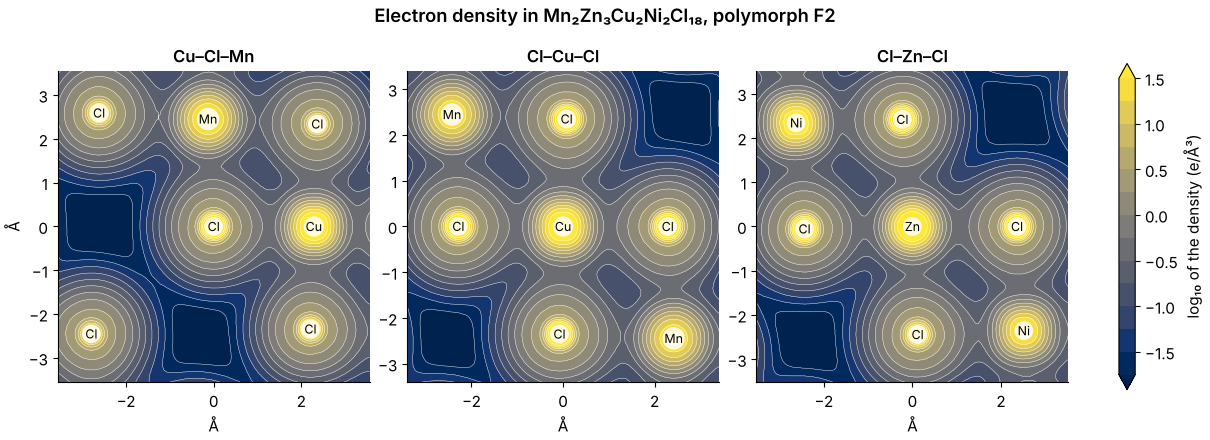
Ordering S1056 (P1). The density of all electrons in planes through Cu–Cl–Mn, Cl–Cu–Cl and Cl–Zn–Cl, with contours a quarter of a decade apart. Atoms within 0.35 Å of a plane are labelled.

The electron localisation function, ELF, is near 1 where electrons pair, 0.5 in a uniform gas, and near 0 between closed shells. It was found from the smooth valence orbitals, as the mean of the two spins', on a grid of 64×70×80 points, so it is only qualitative near a nucleus, and means nothing inside the cores. These are its values along the same lines.

| Share | Cu–Cl | Ni–Cl | Zn–Cl | Mn–Cl |
| --- | --- | --- | --- | --- |
| 0.25 | 0.31 | 0.27 | 0.09 | 0.63 |
| 0.30 | 0.18 | 0.15 | 0.15 | 0.40 |
| 0.35 | 0.11 | 0.09 | 0.17 | 0.18 |
| 0.40 | 0.11 | 0.09 | 0.15 | 0.12 |
| 0.45 | 0.25 | 0.22 | 0.23 | 0.22 |
| 0.50 | 0.52 | 0.50 | 0.47 | 0.46 |
| 0.55 | 0.74 | 0.74 | 0.72 | 0.68 |
| 0.60 | 0.84 | 0.84 | 0.83 | 0.82 |
| 0.65 | 0.87 | 0.88 | 0.87 | 0.87 |
| 0.70 | 0.86 | 0.87 | 0.87 | 0.88 |
| 0.75 | 0.81 | 0.83 | 0.83 | 0.85 |

| Pair | Mean ELF where the density is least |
| --- | --- |
| Cu–Cl | 0.17 |
| Ni–Cl | 0.17 |
| Zn–Cl | 0.19 |
| Mn–Cl | 0.21 |

Its maxima above 0.6 that lie over 0.45 Å from every nucleus mark bonding pairs, lone pairs, or the closed outer shell of an anion or a cation. One this close to a heavy atom can lie inside its core. In a void with almost no density the function is unreliable. Those over 0.5 Å beyond the nearest atom's covalent radius aren't listed. This is the highest beside each site.

| Nearest site | ELF | Fractional position | Distance (Å) | Next nearest | Its distance (Å) |
| --- | --- | --- | --- | --- | --- |
| Cl15 | 0.91 | 0.438 0.414 0.388 | 0.78 | Ni4 | 2.88 |
| Cl10 | 0.91 | 0.234 0.586 0.112 | 0.80 | Ni1 | 2.85 |
| Cl13 | 0.91 | 0.406 0.071 0.212 | 0.77 | Cu1 | 2.72 |
| Cl17 | 0.91 | 0.422 0.729 0.550 | 0.77 | Ni2 | 2.86 |
| Cl12 | 0.91 | 0.203 0.900 0.275 | 0.80 | Cu2 | 2.82 |
| Cl1 | 0.91 | 0.125 0.100 0.225 | 0.77 | Cu1 | 2.83 |
| Cl22 | 0.91 | 0.562 0.586 0.112 | 0.79 | Ni3 | 2.87 |
| Cl3 | 0.91 | 0.109 0.414 0.388 | 0.75 | Ni2 | 2.82 |
| Cl36 | 0.91 | 0.922 0.929 0.288 | 0.77 | Cu2 | 2.76 |
| Cl32 | 0.91 | 0.906 0.271 0.950 | 0.78 | Zn4 | 2.92 |
| Cl7 | 0.91 | 0.109 0.057 0.712 | 0.80 | Cu2 | 2.75 |
| Cl30 | 0.91 | 0.938 0.971 0.800 | 0.79 | Cu1 | 2.72 |
| Cl29 | 0.91 | 0.750 0.729 0.550 | 0.79 | Cl16 | 2.83 |
| Cl6 | 0.91 | 0.219 0.929 0.788 | 0.76 | Cu1 | 2.75 |
| Cl20 | 0.91 | 0.562 0.257 0.950 | 0.73 | Ni3 | 2.87 |
| Cl19 | 0.91 | 0.391 0.029 0.700 | 0.75 | Cu2 | 2.68 |
| Cl34 | 0.91 | 0.906 0.586 0.112 | 0.78 | Ni2 | 2.89 |
| Cl24 | 0.91 | 0.562 0.914 0.275 | 0.81 | Cl23 | 2.85 |
| Cl14 | 0.91 | 0.531 0.229 0.438 | 0.78 | Cu3 | 2.83 |
| Cl35 | 0.91 | 0.797 0.757 0.062 | 0.82 | Cu4 | 2.82 |
| Cl27 | 0.91 | 0.750 0.400 0.388 | 0.78 | Ni3 | 2.88 |
| Cl28 | 0.91 | 0.875 0.586 0.612 | 0.79 | Cu4 | 2.81 |
| Cl8 | 0.91 | 0.250 0.300 0.962 | 0.76 | Ni1 | 2.79 |
| Cl21 | 0.91 | 0.438 0.386 0.875 | 0.79 | Cu3 | 2.75 |
| Cl33 | 0.91 | 0.719 0.371 0.875 | 0.78 | Cu3 | 2.70 |
| Cl31 | 0.91 | 0.750 0.043 0.712 | 0.80 | Zn2 | 2.86 |
| Cl25 | 0.91 | 0.781 0.086 0.225 | 0.76 | Cl26 | 2.88 |
| Cl18 | 0.91 | 0.562 0.929 0.775 | 0.79 | Cl19 | 2.96 |
| Cl11 | 0.91 | 0.062 0.714 0.050 | 0.81 | Cu4 | 2.75 |
| Cl16 | 0.91 | 0.609 0.643 0.638 | 0.79 | Cu4 | 2.72 |
| Cl5 | 0.91 | 0.078 0.686 0.538 | 0.82 | Cl4 | 2.79 |
| Cl2 | 0.91 | 0.266 0.271 0.450 | 0.75 | Cu3 | 2.75 |
| Cl26 | 0.91 | 0.891 0.243 0.438 | 0.75 | Cl25 | 2.91 |
| Cl4 | 0.91 | 0.234 0.600 0.612 | 0.78 | Cl5 | 2.86 |
| Cl23 | 0.91 | 0.453 0.771 0.075 | 0.80 | Cl24 | 2.77 |
| Cl9 | 0.91 | 0.094 0.400 0.888 | 0.74 | Mn4 | 2.93 |
| Mn1 | 0.72 | 0.156 0.286 0.662 | 0.46 | Cl7 | 2.11 |
| Mn4 | 0.72 | 0.781 0.314 0.638 | 0.46 | Cl14 | 2.05 |
| Mn2 | 0.72 | 0.156 0.629 0.850 | 0.45 | Cl9 | 2.11 |
| Mn3 | 0.72 | 0.500 0.629 0.838 | 0.48 | Cl21 | 2.10 |

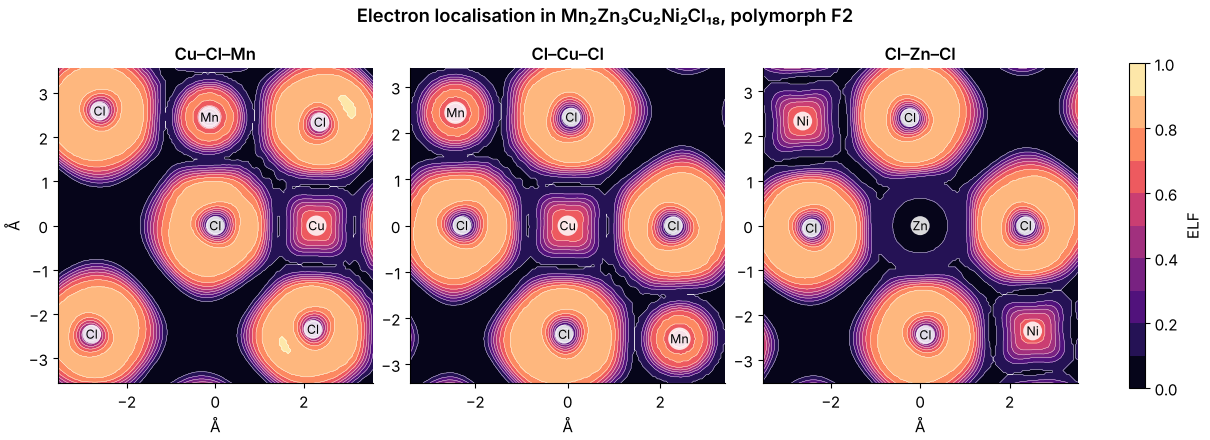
Ordering S1056 (P1). The electron localisation function of the valence electrons in planes through Cu–Cl–Mn, Cl–Cu–Cl and Cl–Zn–Cl. Atoms within 0.35 Å of a plane are labelled, and values inside their cores mean nothing. Any specks or ragged edges where the density is low are numerical noise.

VASP averages an electron's electrostatic energy in the smooth density over a small sphere round each nucleus. Between atoms of one element, a lower energy tends to bind the core electrons more tightly. It isn't a core level, which also feels exchange and correlation, and the true shape of the atom's own shells inside its sphere. So calculated core levels can split by more or less. These are VASP's values in eV, with the atoms in order of atomic number.

```
 average (electrostatic) potential at core
       1-150.5892       2-150.2574       3-150.4173       4-150.3227       5-150.1503
       6-150.5724       7-150.5589       8-150.0802       9-150.3195      10-150.4335
      11-150.2430      12-150.5962      13-150.6664      14-150.5146      15-150.4337
      16-150.2478      17-150.4289      18-150.4511      19-150.3640      20-150.4287
      21-150.4777      22-150.4363      23-150.3890      24-150.4853      25-150.4721
      26-150.3873      27-150.4013      28-150.4910      29-150.4427      30-150.3638
      31-150.4491      32-150.4114      33-150.2519      34-150.3919      35-150.5134
      36-150.5773      37 -95.4486      38 -95.4412      39 -95.4599      40 -95.4549
      41 -90.9817      42 -91.0129      43 -91.0025      44 -91.0401      45-100.0315
      46-100.0361      47 -99.9784      48 -99.9764      49 -70.4496      50 -70.4017
      51 -70.4048      52 -70.3496      53 -70.3184      54 -70.4343
```

| Site | Energy at the core (eV) | Below the element's mean (eV) | Madelung potential of the Bader charges (V) | Of the nominal charges (V) |
| --- | --- | --- | --- | --- |
| Mn1 | -95.449 | 0.00 | -10.46 | -15.14 |
| Mn2 | -95.441 | -0.01 | -10.47 | -15.16 |
| Mn3 | -95.460 | +0.01 | -10.47 | -15.12 |
| Mn4 | -95.455 | 0.00 | -10.46 | -15.09 |
| Zn1 | -70.450 | +0.06 | -9.41 | -15.60 |
| Zn2 | -70.402 | +0.01 | -9.47 | -15.63 |
| Zn3 | -70.405 | +0.01 | -9.45 | -15.59 |
| Zn4 | -70.350 | -0.04 | -9.45 | -15.51 |
| Zn5 | -70.318 | -0.07 | -9.50 | -15.52 |
| Zn6 | -70.434 | +0.04 | -9.43 | -15.63 |
| Cu1 | -100.031 | +0.03 | -8.88 | -15.96 |
| Cu2 | -100.036 | +0.03 | -8.85 | -15.91 |
| Cu3 | -99.978 | -0.03 | -8.86 | -15.98 |
| Cu4 | -99.976 | -0.03 | -8.86 | -15.99 |
| Ni1 | -90.982 | -0.03 | -9.64 | -16.16 |
| Ni2 | -91.013 | 0.00 | -9.61 | -16.11 |
| Ni3 | -91.002 | -0.01 | -9.62 | -16.10 |
| Ni4 | -91.040 | +0.03 | -9.61 | -16.19 |
| Cl1 | -150.589 | +0.17 | +5.88 | +10.73 |
| Cl2 | -150.257 | -0.16 | +6.19 | +10.24 |
| Cl3 | -150.417 | 0.00 | +6.28 | +10.75 |
| Cl4 | -150.323 | -0.09 | +7.96 | +10.33 |
| Cl5 | -150.150 | -0.27 | +6.10 | +10.57 |
| Cl6 | -150.572 | +0.16 | +6.53 | +10.75 |
| Cl7 | -150.559 | +0.14 | +6.53 | +10.75 |
| Cl8 | -150.080 | -0.34 | +5.96 | +10.49 |
| Cl9 | -150.320 | -0.10 | +7.95 | +10.33 |
| Cl10 | -150.434 | +0.02 | +6.17 | +10.75 |
| Cl11 | -150.243 | -0.17 | +6.18 | +10.20 |
| Cl12 | -150.596 | +0.18 | +5.88 | +10.74 |
| Cl13 | -150.666 | +0.25 | +5.99 | +10.83 |
| Cl14 | -150.515 | +0.10 | +6.43 | +10.54 |
| Cl15 | -150.434 | +0.02 | +6.07 | +10.73 |
| Cl16 | -150.248 | -0.17 | +6.25 | +10.38 |
| Cl17 | -150.429 | +0.01 | +6.27 | +10.75 |
| Cl18 | -150.451 | +0.03 | +6.95 | +10.62 |
| Cl19 | -150.364 | -0.05 | +5.76 | +10.62 |
| Cl20 | -150.429 | +0.01 | +6.29 | +10.73 |
| Cl21 | -150.478 | +0.06 | +6.96 | +10.54 |
| Cl22 | -150.436 | +0.02 | +6.24 | +10.71 |
| Cl23 | -150.389 | -0.03 | +7.43 | +10.33 |
| Cl24 | -150.485 | +0.07 | +6.31 | +10.55 |
| Cl25 | -150.472 | +0.05 | +6.37 | +10.53 |
| Cl26 | -150.387 | -0.03 | +7.46 | +10.38 |
| Cl27 | -150.401 | -0.02 | +6.36 | +10.71 |
| Cl28 | -150.491 | +0.07 | +7.01 | +10.62 |
| Cl29 | -150.443 | +0.03 | +6.28 | +10.73 |
| Cl30 | -150.364 | -0.05 | +5.76 | +10.63 |
| Cl31 | -150.449 | +0.03 | +6.94 | +10.62 |
| Cl32 | -150.411 | -0.01 | +6.37 | +10.76 |
| Cl33 | -150.252 | -0.17 | +6.27 | +10.42 |
| Cl34 | -150.392 | -0.03 | +6.21 | +10.63 |
| Cl35 | -150.513 | +0.10 | +6.42 | +10.52 |
| Cl36 | -150.577 | +0.16 | +5.99 | +10.65 |

The Madelung potentials are Ewald sums over point charges at the other nuclei. A higher one binds electrons more tightly, but it leaves out the atom's own charge and the shapes of its neighbours, so it need not follow small shifts. Their energy, E = ½ Σ qV, is -3.28 eV per atom with the Bader charges and -8.76 with the nominal ones.

### Means over the orderings

The weights are scaled to add to one: 0.805 and 0.195. The spread is the weighted standard deviation.

| Element | Bader charge (e) | Spread between orderings (e) | Volume (Å³) |
| --- | --- | --- | --- |
| Mn | +1.438 | 0.000 | 10.94 |
| Zn | +1.208 | 0.000 | 10.29 |
| Cu | +1.064 | 0.005 | 10.22 |
| Ni | +1.172 | 0.000 | 9.94 |
| Cl | -0.610 | 0.001 | 26.21 |

| Pair | Distance (Å) | Least density (e/Å³) | Orderings that have it |
| --- | --- | --- | --- |
| Cu–Cl | 2.436 | 0.371 | S469 (P1) and S1056 (P1) |
| Ni–Cl | 2.405 | 0.354 | S469 (P1) and S1056 (P1) |
| Zn–Cl | 2.458 | 0.339 | S469 (P1) and S1056 (P1) |
| Mn–Cl | 2.520 | 0.308 | S469 (P1) and S1056 (P1) |

## Elastic constants of Mn2Zn3Cu2Ni2Cl18, polymorph F2

The elastic tensor says how hard the crystal is to deform in each way, and so whether it is mechanically stable, how stiff a polycrystal or a film of it would be, and how fast sound travels in it. It is found here by straining the cell a little, relaxing the atoms and reading the stress.

This polymorph has several orderings, and the values are for one of them: S469, 54 atoms in P1, standing for 75% of the weight at 300 K.

### The set-up

The calculations are in VASP, with the projector augmented-wave method, plane waves up to 600 eV and r²SCAN+rVV10 with a Hubbard U of 3.3 eV on Cu's d shell (fitted to HSE06's moment), 1.7 eV on Mn's d shell (fitted to half of HSE06's gap) and 2.3 eV on Ni's d shell (fitted to HSE06's moment). The cell has 54 atoms, and its k-mesh is 3×2×2, centred on Γ. There is no spin–orbit coupling. Every distorted cell keeps that mesh and the same Fourier grids, of which the finer is 128×250×320, so that the errors of the grids cancel between cells. VASP calculates one fixed geometry at a time, which is called a point, and a quasi-Newton optimiser outside it moves the atoms between points, with a first guess at the curvatures that it corrects as it goes. The U comes from a separate calculation on this compound, and is held fixed as the cell is strained. No error bar here covers its uncertainty. The spins are in the lowest collinear order that was found for this structure. The cell's moment is 16.00 μB, and the moments within the atoms' spheres are 4.49, 4.49, 4.49, 4.49 μB on Mn, 1.69, 1.70, -1.69, -1.69 μB on Ni and -0.68, -0.67, -0.67, -0.68 μB on Cu.

The U and these settings move the minimum a little, so the cell was relaxed again, from where an earlier relaxation had ended, and then the atoms alone. The points' volumes were 1139.25, 1139.25, 1139.25, 1139.25, 1139.25, 1139.25, 1139.25, 1139.25, 1139.25, 1139.25, 1139.25, 1139.25, 1139.25, 1139.25, 1139.25, 1139.25, 1139.25, 1139.25, 1139.25, 1139.25, 1139.25, 1139.25, 1139.25, 1139.25, 1139.25, 1139.25, 1139.25 and 1139.25 Å³. A soft crystal's stress depends strongly on where its atoms sit, so the limit on forces is 3 meV/Å, or 6 after eight points. A relaxation that never meets its limits ends by calculating its best geometry again. VASP's input for the last of these points was:

```
ENCUT = 600
PREC = Normal
LASPH = True
GGA_COMPAT = False
LMAXMIX = 6
LREAL = False
ISIF = 2
ALGO = Normal
EDIFF = 2.7e-06
NELM = 100
NELMIN = 14
NBANDS = 323
ISMEAR = 0
SIGMA = 0.03
NGXF = 128
NGYF = 250
NGZF = 320
NGX = 40
NGY = 80
NGZ = 100
AMIX = 0.2
AMIX_MAG = 0.6
BMIX_MAG = 0.3
AMIN = 0.03
ISPIN = 2
MAGMOM = 0.0 0.0 0.0 0.0 0.0 0.0 0.0 0.0 0.0 0.0 0.0 0.0 0.0 0.0 0.0 0.0 0.0 0.0 0.0 0.0 0.0 0.0 0.0 0.0 0.0 0.0 0.0 0.0 0.0 0.0 0.0 0.0 0.0 0.0 0.0 0.0 4.381 4.381 4.381 4.381 1.606 1.616 -1.601 -1.601 -0.546 -0.544 -0.541 -0.543 0.0 0.0 0.0 0.0 0.0 0.0
LDAU = True
LDAUTYPE = 2
LDAUL = -1 2 2 2 -1
LDAUU = 0.0 1.7 2.3 3.3 0.0
LDAUJ = 0 0 0 0 0
METAGGA = R2SCAN
LUSE_VDW = True
IVDW_NL = 2
BPARAM = 11.95
CPARAM = 0.0093
```

The run was last resumed at point 17, which starts the electrons afresh. There they settled in these cycles, whose columns are the step, the energy in eV, its change, the change of the band energy, the number of evaluations, and the residuals of the orbitals and of the density:

```
DAV:   1     0.133924726649E+05    0.13392E+05   -0.22186E+05 14610   0.320E+03
DAV:   2     0.387857647801E+04   -0.95139E+04   -0.87331E+04 14460   0.129E+03
DAV:   3     0.514512812780E+03   -0.33641E+04   -0.31533E+04 18300   0.772E+02
DAV:   4    -0.353985936293E+03   -0.86850E+03   -0.77427E+03 21015   0.505E+02
DAV:   5    -0.549481761088E+03   -0.19550E+03   -0.18405E+03 21105   0.307E+02
DAV:   6    -0.600976103750E+03   -0.51494E+02   -0.50445E+02 21120   0.177E+02    0.603E+01
DAV:   7    -0.471148789670E+03    0.12983E+03   -0.49554E+02 19905   0.239E+02    0.596E+01
DAV:   8    -0.460005140016E+03    0.11144E+02   -0.98963E+01 19755   0.177E+02    0.226E+01
DAV:   9    -0.466438278397E+03   -0.64331E+01   -0.32656E+01 21090   0.572E+01    0.161E+01
DAV:  10    -0.468528366363E+03   -0.20901E+01   -0.14021E+01 20985   0.597E+01    0.840E+00
DAV:  11    -0.469338693175E+03   -0.81033E+00   -0.97492E+00 20880   0.327E+01    0.517E+00
DAV:  12    -0.469829615361E+03   -0.49092E+00   -0.32025E+00 18780   0.254E+01    0.301E+00
DAV:  13    -0.469999655482E+03   -0.17004E+00   -0.91913E-01 20835   0.950E+00    0.184E+00
DAV:  14    -0.469999456226E+03    0.19926E-03   -0.26689E-01 21045   0.578E+00    0.907E-01
DAV:  15    -0.470005357276E+03   -0.59011E-02   -0.10356E-01 21075   0.239E+00    0.565E-01
DAV:  16    -0.470004382004E+03    0.97527E-03   -0.32084E-02 20040   0.311E+00    0.312E-01
DAV:  17    -0.470003565995E+03    0.81601E-03   -0.13133E-02 20970   0.180E+00    0.186E-01
DAV:  18    -0.470003209174E+03    0.35682E-03   -0.59544E-03 20505   0.120E+00    0.125E-01
DAV:  19    -0.470002557666E+03    0.65151E-03   -0.27631E-03 21060   0.905E-01    0.649E-02
DAV:  20    -0.470002530638E+03    0.27028E-04   -0.24899E-03 19560   0.483E-01    0.483E-02
DAV:  21    -0.470002499323E+03    0.31315E-04   -0.94356E-04 20880   0.375E-01    0.510E-02
DAV:  22    -0.470002386317E+03    0.11301E-03   -0.32919E-04 20475   0.416E-01    0.366E-02
DAV:  23    -0.470002383421E+03    0.28958E-05   -0.22562E-04 17985   0.457E-01    0.205E-02
DAV:  24    -0.470002416317E+03   -0.32895E-04   -0.22126E-04 19080   0.262E-01    0.162E-02
DAV:  25    -0.470002435163E+03   -0.18846E-04   -0.32624E-04 18450   0.114E-01    0.218E-02
DAV:  26    -0.470002443604E+03   -0.84413E-05   -0.50822E-05 17520   0.595E-02    0.245E-02
DAV:  27    -0.470002443522E+03    0.81636E-07   -0.77310E-06  9840   0.267E-02
```

For each point the next listing has VASP's last cycle, its energy in eV and its stress, and then the largest force. The stress is in kbar, in the order xx, yy, zz, xy, yz, zx, and is positive in compression. Below, stresses are multiplied by −0.1, to be in GPa and positive in tension, and are put in the order xx, yy, zz, yz, xz, xy.

```
point 1
DAV:  27    -0.470002488603E+03   -0.90450E-06   -0.92447E-06 10005   0.323E-02
   1 F= -.47000249E+03 E0= -.47000249E+03  d E =-.343567E-20  mag=    15.9996
  in kB      -4.70588    -4.77858    -4.74404     0.00912     0.05551    -0.00966
  largest force 10.8 meV/Å
point 2
DAV:  10    -0.470002382516E+03    0.15904E-05   -0.19034E-05 14655   0.476E-02
   1 F= -.47000238E+03 E0= -.47000238E+03  d E =-.154541E-86  mag=    16.0000
  in kB      -4.67833    -4.64644    -4.75500    -0.05793    -0.00530     0.01356
  largest force 32.6 meV/Å
point 3
DAV:  30    -0.469957504983E+03   -0.15618E-05   -0.35482E-06  8565   0.463E-02
   1 F= -.46995750E+03 E0= -.46995750E+03  d E =-.677305E-48  mag=    16.0000
  in kB      -4.50357    -4.48725    -5.17997    -0.05518    -0.38173     0.18393
  largest force 193.0 meV/Å
point 4
DAV:  30    -0.470000845849E+03    0.66619E-07   -0.75411E-06  9555   0.299E-02
   1 F= -.47000085E+03 E0= -.47000085E+03  d E =-.111603E-36  mag=    16.0000
  in kB      -4.57905    -4.50677    -4.75542    -0.02135    -0.05979     0.04486
  largest force 28.7 meV/Å
point 5
DAV:  14    -0.470002192302E+03    0.93135E-06   -0.66301E-06  9615   0.578E-02
   1 F= -.47000219E+03 E0= -.47000219E+03  d E =-.207166E-32  mag=    16.0000
  in kB      -4.47386    -4.52696    -4.55313     0.02280     0.00121     0.02788
  largest force 34.2 meV/Å
point 6
DAV:  14    -0.470002371072E+03    0.38467E-06   -0.89744E-07  6735   0.156E-02
   1 F= -.47000237E+03 E0= -.47000237E+03  d E =-.695448E-30  mag=    16.0000
  in kB      -4.68904    -4.71459    -4.75013    -0.00572     0.00444     0.01929
  largest force 8.9 meV/Å
point 7
DAV:  14    -0.470002403008E+03   -0.26508E-06   -0.10186E-06  6720   0.197E-02
   1 F= -.47000240E+03 E0= -.47000240E+03  d E =-.369210E-28  mag=    16.0000
  in kB      -4.64644    -4.64576    -4.71372    -0.01440    -0.00136     0.00440
  largest force 19.5 meV/Å
point 8
DAV:  27    -0.470002417542E+03   -0.21684E-05   -0.72085E-06  9840   0.263E-02
   1 F= -.47000242E+03 E0= -.47000242E+03  d E =-.123768E-10  mag=    15.9997
  in kB      -4.81767    -4.85840    -4.89462     0.00838     0.02732     0.01263
  largest force 10.2 meV/Å
point 9
DAV:  16    -0.470002425133E+03   -0.12004E-05   -0.21446E-06  7980   0.216E-02
   1 F= -.47000243E+03 E0= -.47000243E+03  d E =-.128997E-53  mag=    16.0000
  in kB      -4.67698    -4.71327    -4.75192    -0.00616    -0.00348     0.01912
  largest force 15.3 meV/Å
point 10
DAV:  19    -0.469965755586E+03    0.10087E-05   -0.11206E-05 11985   0.439E-02
   1 F= -.46996576E+03 E0= -.46996576E+03  d E =-.308118E-37  mag=    16.0000
  in kB      -4.89808    -5.34916    -5.14356     0.01549    -0.11171     0.07197
  largest force 262.8 meV/Å
point 11
DAV:  26    -0.470002174565E+03   -0.11875E-05   -0.12348E-05 11415   0.538E-02
   1 F= -.47000217E+03 E0= -.47000217E+03  d E =-.613514E-34  mag=    16.0000
  in kB      -4.51705    -4.55368    -4.59303    -0.03178     0.00394     0.02969
  largest force 36.1 meV/Å
point 12
DAV:  17    -0.470002409415E+03   -0.28090E-06   -0.15607E-06  6900   0.172E-02
   1 F= -.47000241E+03 E0= -.47000241E+03  d E =-.551483E-31  mag=    16.0000
  in kB      -4.65326    -4.68302    -4.72914    -0.02218    -0.00088     0.01229
  largest force 26.9 meV/Å
point 13
DAV:  14    -0.470002460697E+03    0.24588E-06   -0.88943E-07  6720   0.177E-02
   1 F= -.47000246E+03 E0= -.47000246E+03  d E =-.816968E-29  mag=    16.0000
  in kB      -4.64812    -4.66676    -4.71755    -0.01707     0.00558    -0.00177
  largest force 16.6 meV/Å
point 14
DAV:  14    -0.470002452253E+03   -0.20237E-05   -0.60266E-06  8130   0.265E-02
   1 F= -.47000245E+03 E0= -.47000245E+03  d E =-.360130E-27  mag=    16.0000
  in kB      -4.71276    -4.72899    -4.75190    -0.00482     0.01786    -0.00745
  largest force 33.6 meV/Å
point 15
DAV:  27    -0.470002417384E+03   -0.21433E-05   -0.73070E-06  9870   0.262E-02
   1 F= -.47000242E+03 E0= -.47000242E+03  d E =-.118843E-10  mag=    15.9997
  in kB      -4.82250    -4.86309    -4.89943     0.00831     0.02723     0.01269
  largest force 10.2 meV/Å
point 16
DAV:  16    -0.470002426368E+03   -0.10568E-05   -0.23098E-06  8025   0.221E-02
   1 F= -.47000243E+03 E0= -.47000243E+03  d E =-.129907E-53  mag=    16.0000
  in kB      -4.67511    -4.71008    -4.74922    -0.00646    -0.00320     0.01938
  largest force 15.6 meV/Å
point 17
DAV:  27    -0.470002443522E+03    0.81636E-07   -0.77310E-06  9840   0.267E-02
   1 F= -.47000244E+03 E0= -.47000244E+03  d E =-.297093E-32  mag=    15.9997
  in kB      -4.75818    -4.82608    -4.84908     0.00429     0.01795     0.02216
  largest force 9.5 meV/Å
point 18
DAV:  16    -0.470002423541E+03   -0.19500E-05   -0.20294E-06  7980   0.138E-02
   1 F= -.47000242E+03 E0= -.47000242E+03  d E =-.257483E-71  mag=    16.0000
  in kB      -4.69321    -4.69914    -4.77308    -0.01935    -0.00794     0.00992
  largest force 13.9 meV/Å
point 19
DAV:  22    -0.469974635827E+03    0.33047E-06   -0.21110E-05 14880   0.616E-02
   1 F= -.46997464E+03 E0= -.46997464E+03  d E =-.214074E-47  mag=    16.0000
  in kB      -4.06394    -3.91732    -4.30676    -0.00120     0.00490    -0.24324
  largest force 189.6 meV/Å
point 20
DAV:  25    -0.470001925310E+03    0.24767E-07   -0.79773E-06 10365   0.474E-02
   1 F= -.47000193E+03 E0= -.47000193E+03  d E =-.830807E-35  mag=    16.0000
  in kB      -4.69910    -4.69377    -4.72696    -0.00016     0.02162     0.00947
  largest force 47.3 meV/Å
point 21
DAV:  17    -0.470002397489E+03    0.10536E-05   -0.19430E-06  6750   0.272E-02
   1 F= -.47000240E+03 E0= -.47000240E+03  d E =-.621182E-31  mag=    16.0000
  in kB      -4.64000    -4.64945    -4.68213     0.00341     0.01853    -0.00180
  largest force 36.0 meV/Å
point 22
DAV:  14    -0.470002401682E+03   -0.90768E-06   -0.16754E-06  6840   0.237E-02
   1 F= -.47000240E+03 E0= -.47000240E+03  d E =-.113162E-28  mag=    16.0000
  in kB      -4.58967    -4.59633    -4.60645     0.01519     0.04544    -0.02544
  largest force 15.1 meV/Å
point 23
DAV:  14    -0.470002480255E+03   -0.26586E-05   -0.15942E-05  9825   0.261E-02
   1 F= -.47000248E+03 E0= -.47000248E+03  d E =-.262645E-27  mag=    16.0000
  in kB      -4.49322    -4.48802    -4.55359    -0.00391     0.01484    -0.01018
  largest force 12.5 meV/Å
point 24
DAV:  14    -0.470002461030E+03    0.20015E-06   -0.26212E-06  7530   0.226E-02
   1 F= -.47000246E+03 E0= -.47000246E+03  d E =-.448996E-26  mag=    16.0000
  in kB      -4.74704    -4.76070    -4.79853    -0.00573     0.00966    -0.00344
  largest force 23.5 meV/Å
point 25
DAV:  14    -0.470002472817E+03    0.48203E-06   -0.37725E-06  7935   0.237E-02
   1 F= -.47000247E+03 E0= -.47000247E+03  d E =-.980643E-25  mag=    16.0000
  in kB      -4.87365    -4.89536    -4.92168    -0.00610     0.02539    -0.02613
  largest force 25.1 meV/Å
point 26
DAV:  14    -0.470002434042E+03    0.22602E-05   -0.41041E-06  8340   0.230E-02
   1 F= -.47000243E+03 E0= -.47000243E+03  d E =-.253413E-24  mag=    16.0000
  in kB      -4.98019    -4.95500    -5.03775     0.00620     0.02712    -0.02477
  largest force 20.0 meV/Å
point 27
DAV:  17    -0.470002427620E+03    0.13015E-05   -0.31174E-06  7350   0.314E-02
   1 F= -.47000243E+03 E0= -.47000243E+03  d E =-.376312E-23  mag=    16.0000
  in kB      -4.69738    -4.71950    -4.78638    -0.01439    -0.00987     0.01561
  largest force 14.3 meV/Å
point 28
DAV:  14    -0.470002423591E+03   -0.71974E-07   -0.35438E-07  6000   0.834E-03
   1 F= -.47000242E+03 E0= -.47000242E+03  d E =-.285539E-22  mag=    16.0000
  in kB      -4.63521    -4.66153    -4.72000    -0.01425    -0.00828     0.01548
  largest force 11.0 meV/Å
```

The last point's cell, and its atoms' positions in Å and forces in eV/Å, follow. The atoms are in the order 36 Cl, 4 Mn, 4 Ni, 4 Cu and 6 Zn.

```
  volume of cell :     1139.25
      direct lattice vectors                 reciprocal lattice vectors
     6.239375000 -0.004582600  0.007371200     0.160260876 -0.031109678 -0.009532222
     2.323809300 11.969410500  0.005371500     0.000084587  0.083538706 -0.019663367
     1.604096800  3.589159500 15.255242000    -0.000077466 -0.000014383  0.065562768

 POSITION                                       TOTAL-FORCE (eV/Angst)
 -----------------------------------------------------------------------------------
      9.13312     13.28610     12.46965         0.000307      0.001510      0.001490
      7.27567     11.40115      7.88266        -0.000377     -0.000631     -0.000916
      6.08319     14.78646     13.29768         0.000332      0.000891      0.002435
      6.05108     11.78186     11.62633         0.000213      0.001310      0.001326
      5.03075     11.99080     14.81076         0.000266      0.000240      0.003157
      4.10551     12.95005      8.76135        -0.000162     -0.000512     -0.000320
      3.90217      5.93560     14.93179         0.001039     -0.000310      0.002365
      1.92221      4.17941     10.51326        -0.000338     -0.000557      0.001116
      5.91369      5.51653      8.10222        -0.000230      0.000343     -0.000971
      6.92625      4.39926     14.16116         0.000467      0.000237      0.003084
      4.90550      2.67014      9.67946         0.000322     -0.000294      0.000683
      4.92516      5.68476     11.35107        -0.000062     -0.000386      0.001760
      6.06089      8.71645      9.86188        -0.000579      0.000766      0.000245
      5.01269      8.93022     13.14080         0.000324      0.000393      0.002615
      2.89516     10.26177     10.73702        -0.000229      0.000992      0.000415
      2.93554      7.02328      8.93538        -0.000207      0.000716      0.000009
      8.05931      7.36798     12.29645        -0.000154     -0.000530      0.002475
      8.10872     10.47726     13.96874         0.000396      0.000486      0.002503
      8.31457     11.17863      4.65748        -0.000706     -0.000158     -0.002291
      6.47171      9.90417      0.38855         0.001155      0.000772      0.003338
      5.15825     12.73147      5.48444        -0.000684     -0.000056     -0.003136
      5.16757      9.65223      3.82968        -0.000524     -0.000657     -0.001586
      4.11613      9.88006      7.00832         0.000010     -0.000555     -0.001533
      3.28857     11.49132      1.24617         0.001094      0.000389      0.002453
      2.91415      4.01047      7.26547        -0.000136     -0.000017     -0.001437
      0.80311      2.42778      2.89060         0.000538     -0.000265     -0.002472
      5.44504      3.75928      0.51039         0.000082      0.000580      0.000659
      6.02020      2.31978      6.32475        -0.000477      0.000046     -0.002738
      3.97250      0.98141      2.12268         0.001078      0.000627      0.000431
      3.90615      3.89787      3.72564         0.000313     -0.000723     -0.001878
      5.38819      6.67590      2.11924        -0.000975      0.000179     -0.000016
      4.09922      6.87954      5.28160         0.000012     -0.001328     -0.001271
      2.09987      8.13202      3.02300        -0.001400     -0.000369     -0.000282
      2.31689      5.23890      1.32900        -0.000245     -0.000325      0.000477
      7.06107      5.33219      4.54273         0.000176     -0.001138     -0.002083
      7.26355      8.36692      6.15235        -0.000226     -0.001148     -0.000539
      6.22480     13.67174      7.57096        -0.000119     -0.001722     -0.003076
      7.02822      3.27669      8.44010        -0.001205     -0.000248      0.001102
      7.04915      6.41460     10.17966        -0.000897      0.000400      0.001125
      3.94165      7.99256     11.05083        -0.000895      0.000722     -0.000232
      7.07924     12.62835     13.63771         0.000033     -0.000170      0.001990
      3.91968      4.84605      9.30733        -0.000436      0.002149     -0.000866
      6.22112      7.51043      4.16074         0.000116     -0.000719      0.002864
      3.09709      9.04140      5.00385         0.000222     -0.002111     -0.001824
      6.24716      1.62572      0.88935         0.009051     -0.000560     -0.006270
      3.11994      3.09635      1.70267         0.004586      0.000745     -0.004807
      6.23261      4.56320      2.52835        -0.005034     -0.000487     -0.001530
      3.10576      6.03274      3.34094        -0.003687      0.001571      0.001390
      3.95579     14.14452     14.47303         0.000233      0.000040      0.000435
      7.07287      9.58224     11.93426        -0.000270      0.000069      0.000977
      3.95760     11.09992     12.78617        -0.000107      0.000528      0.000647
      6.21774     10.55691      5.84065        -0.000239     -0.000761      0.000480
      3.10065     12.08561      6.68729        -0.000600     -0.000553     -0.000105
      3.14479      0.14052      0.05206        -0.001165      0.000589     -0.001866
 -----------------------------------------------------------------------------------
    total drift:                               -0.036436      0.008967     -0.021865
```

This is the unstrained structure of polymorph F2. Reduced by its symmetry, with the conventional cell in Å and degrees and one atom of each site, it is:

```
P1; a 6.239, b 12.193, c 15.754, α 75.9, β 84.1, γ 79.1
Mn 0.500 0.994 0.496
Mn 0.944 0.108 0.553
Mn 0.833 0.336 0.667
Mn 0.278 0.451 0.724
Zn 0.056 0.897 0.948
Zn 0.722 0.566 0.782
Zn 0.167 0.676 0.838
Zn 0.612 0.768 0.382
Zn 0.057 0.878 0.438
Zn 0.499 0.011 0.003
Cu 0.942 0.119 0.058
Cu 0.387 0.225 0.111
Cu 0.833 0.332 0.165
Cu 0.278 0.439 0.219
Ni 0.612 0.787 0.893
Ni 0.389 0.222 0.610
Ni 0.724 0.546 0.272
Ni 0.167 0.657 0.328
Cl 0.931 0.865 0.817
Cl 0.736 0.798 0.516
Cl 0.388 0.974 0.871
Cl 0.492 0.756 0.762
Cl 0.292 0.711 0.970
Cl 0.172 0.910 0.574
Cl 0.298 0.203 0.979
Cl 0.078 0.143 0.689
Cl 0.699 0.302 0.531
Cl 0.838 0.090 0.928
Cl 0.611 0.033 0.634
Cl 0.504 0.252 0.744
Cl 0.606 0.535 0.646
Cl 0.400 0.488 0.861
Cl 0.042 0.646 0.704
Cl 0.167 0.411 0.586
Cl 0.945 0.374 0.805
Cl 0.840 0.601 0.915
Cl 0.940 0.843 0.305
Cl 0.725 0.820 0.025
Cl 0.378 0.956 0.359
Cl 0.491 0.731 0.251
Cl 0.285 0.688 0.459
Cl 0.158 0.936 0.081
Cl 0.273 0.192 0.476
Cl 0.026 0.146 0.189
Cl 0.751 0.304 0.033
Cl 0.832 0.070 0.414
Cl 0.586 0.041 0.139
Cl 0.469 0.253 0.244
Cl 0.636 0.516 0.138
Cl 0.393 0.471 0.346
Cl 0.055 0.620 0.198
Cl 0.196 0.412 0.087
Cl 0.922 0.357 0.297
Cl 0.845 0.579 0.403
Mn has 6 Cl at 2.52–2.54 Å; Zn has 6 Cl at 2.38–2.56 Å; Cu has 6 Cl at 2.30–2.70 Å; Ni has 6 Cl at 2.36–2.48 Å.
```

Tensors and directions refer to the frame that has x along a and y in the plane of a and b. In it the conventional cell's vectors, in Å, are:

```
a = 6.2394 -0.0046 0.0074
b = 2.3238 11.9694 0.0054
c = 1.6041 3.5892 15.2552
```

### The strained cells

Hooke's law in Voigt's notation is σ = C ε, where the indices 1 to 6 stand for xx, yy, zz, yz, xz and xy, and a shear is the engineering strain, twice the tensor's entry. The symmetry of this cell leaves 21 independent constants. Each strain gives six stresses, and 6 strains fix them all. Each is taken with both signs, and half the difference of the two stresses is used, which cancels the stress at rest and the term of second order. In each run the first point has the atoms carried along by the strain, and the later ones relax them at a fixed cell. The last geometry is calculated again, from its own orbitals, since the stress settles later than the energy. The forces' change between such repeats is their noise, and can take them a little over the limit.

Strain 1 is ε₁ = 1%.

```
point 1
DAV:  31    -0.469967630421E+03    0.19545E-05   -0.14393E-05  9792   0.404E-02
   1 F= -.46996763E+03 E0= -.46996763E+03  d E =-.104919E-57  mag=    16.0000
  in kB     -13.64016    -8.88606    -8.67132     0.32164    -0.14194    -0.50143
  largest force 54.8 meV/Å
point 2
DAV:  19    -0.469974830392E+03    0.25595E-05   -0.32011E-06  7544   0.437E-02
   1 F= -.46997483E+03 E0= -.46997483E+03  d E =-.261184E-14  mag=    16.0000
  in kB     -11.63945    -6.51189    -5.71625     0.10823    -0.66330    -0.20217
  largest force 11.7 meV/Å
point 3
DAV:  19    -0.469974828900E+03    0.69430E-06   -0.18793E-06  6912   0.216E-02
   1 F= -.46997483E+03 E0= -.46997483E+03  d E =-.929243E-24  mag=    16.0000
  in kB     -13.08303    -7.90309    -6.99962     0.11213    -0.67983    -0.16909
  largest force 33.1 meV/Å
point 4
DAV:  19    -0.469974900153E+03   -0.57397E-06   -0.19567E-06  7064   0.182E-02
   1 F= -.46997490E+03 E0= -.46997490E+03  d E =-.128435E-17  mag=    16.0000
  in kB     -14.67648    -9.43527    -8.59404     0.11276    -0.68599    -0.18236
  largest force 24.6 meV/Å
point 5
DAV:  15    -0.469973152315E+03   -0.19283E-05   -0.36825E-06  8400   0.441E-02
   1 F= -.46997315E+03 E0= -.46997315E+03  d E =-.842364E-15  mag=    16.0000
  in kB     -11.01107    -5.90266    -5.19508     0.09400    -0.61520    -0.27204
  largest force 52.6 meV/Å
point 6
DAV:  28    -0.469974836015E+03   -0.21267E-05   -0.19990E-05  9728   0.480E-02
   1 F= -.46997484E+03 E0= -.46997484E+03  d E =-.273768E-86  mag=    15.9997
  in kB     -12.11185    -7.00740    -6.16443     0.12754    -0.64045    -0.18235
  largest force 11.0 meV/Å
point 7
DAV:  19    -0.469974696071E+03    0.24700E-05   -0.11039E-05  9216   0.361E-02
   1 F= -.46997470E+03 E0= -.46997470E+03  d E =-.593072E-37  mag=    16.0000
  in kB     -13.25829    -8.12119    -7.30134     0.12022    -0.67996    -0.16473
  largest force 36.9 meV/Å
point 8
DAV:  14    -0.469974830114E+03    0.40243E-06   -0.12848E-06  7568   0.359E-02
   1 F= -.46997483E+03 E0= -.46997483E+03  d E =-.141779E-20  mag=    16.0000
  in kB     -13.72011    -8.54574    -7.75980     0.11416    -0.68419    -0.19021
  largest force 21.6 meV/Å
point 9
DAV:  24    -0.469974189757E+03   -0.11982E-05   -0.35481E-06  7144   0.279E-02
   1 F= -.46997419E+03 E0= -.46997419E+03  d E =-.524808-106  mag=    16.0000
  in kB     -11.95562    -6.84093    -5.93773     0.12484    -0.64747    -0.24448
  largest force 39.6 meV/Å
point 10
DAV:  18    -0.469975030659E+03   -0.52473E-06   -0.25373E-06  7248   0.236E-02
   1 F= -.46997503E+03 E0= -.46997503E+03  d E =-.137442E-95  mag=    16.0000
  in kB     -16.23548   -11.16022   -10.33516     0.14962    -0.67818    -0.21801
  largest force 35.9 meV/Å
point 11
DAV:  14    -0.469974633702E+03   -0.12724E-05   -0.34363E-06  7912   0.410E-02
   1 F= -.46997463E+03 E0= -.46997463E+03  d E =-.807701E-92  mag=    16.0000
  in kB     -11.67940    -6.56595    -5.71999     0.13729    -0.64586    -0.19741
  largest force 36.8 meV/Å
point 12
DAV:  14    -0.469974828473E+03   -0.14083E-06   -0.20010E-06  6648   0.219E-02
   1 F= -.46997483E+03 E0= -.46997483E+03  d E =-.107631E-88  mag=    16.0000
  in kB     -12.07183    -6.93674    -6.11964     0.12565    -0.66088    -0.20278
  largest force 15.1 meV/Å
point 13
DAV:  32    -0.469974878437E+03    0.12188E-05   -0.36992E-06  8256   0.302E-02
   1 F= -.46997488E+03 E0= -.46997488E+03  d E =-.724431E-52  mag=    15.9999
  in kB     -11.93732    -6.81309    -5.95792     0.13548    -0.67455    -0.19252
  largest force 5.6 meV/Å
point 14
DAV:  14    -0.469974876566E+03   -0.53551E-08   -0.75279E-07  7664   0.106E-02
   1 F= -.46997488E+03 E0= -.46997488E+03  d E =-.562916E-15  mag=    16.0000
  in kB     -11.84012    -6.71009    -5.88585     0.12895    -0.66748    -0.19611
  largest force 5.9 meV/Å
point 15
DAV:  14    -0.469974876871E+03    0.43379E-07   -0.18519E-07  6912   0.689E-03
   1 F= -.46997488E+03 E0= -.46997488E+03  d E =-.536345E-27  mag=    16.0000
  in kB     -11.87851    -6.74486    -5.92523     0.12706    -0.66731    -0.19614
  largest force 5.9 meV/Å
```

The last point's cell, positions and forces are:

```
  volume of cell :     1150.64
      direct lattice vectors                 reciprocal lattice vectors
     6.301768800 -0.004582600  0.007371200     0.158674133 -0.031109678 -0.009532223
     2.347047400 11.969410500  0.005371500     0.000083749  0.083538706 -0.019663367
     1.620137800  3.589159500 15.255242000    -0.000076699 -0.000014383  0.065562768

 POSITION                                       TOTAL-FORCE (eV/Angst)
 -----------------------------------------------------------------------------------
      9.22808     13.28402     12.47840         0.000234     -0.000099     -0.000645
      7.34706     11.40016      7.87663         0.000421     -0.000751      0.000130
      6.14802     14.78616     13.30305         0.000081     -0.000427     -0.000727
      6.11715     11.78082     11.63160        -0.000102      0.000296      0.000226
      5.08133     11.99548     14.80630         0.000533      0.000237      0.000323
      4.14835     12.95146      8.75379        -0.000437     -0.000505     -0.000280
      3.94408      5.93407     14.93470        -0.000657     -0.000525     -0.001034
      1.94551      4.18330     10.50809        -0.000873     -0.000050     -0.001234
      5.96910      5.51298      8.10809        -0.001222      0.000487      0.000335
      6.99811      4.39673     14.16635        -0.000787     -0.000340     -0.001219
      4.95738      2.67311      9.67385        -0.000916     -0.000046     -0.000404
      4.97629      5.69009     11.34635        -0.001825     -0.000070     -0.000927
      6.12079      8.71522      9.87125        -0.000837      0.000934      0.000166
      5.06188      8.93616     13.13776        -0.000335      0.000663     -0.000554
      2.92679     10.26301     10.74345        -0.000559      0.000466      0.000171
      2.96263      7.02063      8.94262        -0.001650      0.000022      0.000095
      8.14146      7.37497     12.29166        -0.001072      0.000381     -0.000874
      8.18792     10.48075     13.96606        -0.000049      0.000339     -0.000273
      8.40078     11.17527      4.66069         0.000453     -0.000377      0.000212
      6.53436      9.90865      0.38570        -0.000073      0.000410      0.000639
      5.21157     12.72565      5.48852        -0.000584     -0.000147      0.000386
      5.21917      9.64912      3.83519        -0.000594     -0.000651      0.000191
      4.15309      9.88015      7.00381        -0.000077     -0.000489     -0.000318
      3.31901     11.49448      1.24243        -0.000273      0.000379      0.000552
      2.94187      4.00491      7.27150        -0.000578      0.000201      0.000854
      0.80787      2.42963      2.88499        -0.000593     -0.000012     -0.000135
      5.50037      3.75629      0.51261        -0.000904      0.000280     -0.001249
      6.07989      2.31164      6.33105         0.000080     -0.000676      0.000741
      4.00750      0.98427      2.11794        -0.000254     -0.000102      0.000405
      3.94124      3.90101      3.72007        -0.000510      0.000403      0.000252
      5.44364      6.67320      2.12115        -0.000007      0.000295      0.000086
      4.13838      6.88040      5.27424        -0.000762      0.000592     -0.000181
      2.11894      8.12768      3.02671        -0.000619      0.000073      0.000247
      2.34051      5.23683      1.33143        -0.000743      0.000274     -0.000549
      7.12622      5.33221      4.53713         0.000195      0.001012      0.000221
      7.33408      8.36935      6.14634         0.000324     -0.000959     -0.000256
      6.28804     13.66889      7.57158         0.000543      0.000346     -0.002286
      7.09850      3.27583      8.44020         0.002009     -0.000241     -0.000912
      7.11810      6.41542     10.18088         0.004786     -0.000238      0.000298
      3.98038      7.99535     11.05140         0.004910      0.000015      0.001509
      7.15146     12.62978     13.63905        -0.001127      0.000262      0.002663
      3.95915      4.84631      9.30758        -0.000424      0.000373     -0.000990
      6.28143      7.50896      4.16021        -0.000126     -0.000377     -0.002242
      3.12694      9.04008      5.00279        -0.001010     -0.000155     -0.001209
      6.31058      1.62582      0.88739         0.003156     -0.000609      0.003543
      3.15056      3.09692      1.70135         0.005680     -0.000914      0.001206
      6.29320      4.56257      2.52604        -0.002691      0.000710      0.001136
      3.13475      6.03338      3.33866         0.002554      0.000230      0.000088
      3.99812     14.14563     14.47565        -0.000180      0.000304      0.000755
      7.14650      9.58574     11.93648        -0.003361     -0.000146      0.000884
      3.99917     11.10037     12.78742        -0.001831     -0.000200      0.000708
      6.28073     10.55607      5.83979         0.001790     -0.000633     -0.000646
      3.13354     12.08056      6.68650         0.001558     -0.000345     -0.001176
      3.17532      0.14104      0.05119        -0.000666      0.000100      0.001295
 -----------------------------------------------------------------------------------
    total drift:                               -0.012522      0.007597     -0.019184
```

Strain 1 reversed is ε₁ = −1%.

```
point 1
DAV:  32    -0.469970283941E+03    0.15882E-06   -0.21221E-06  8176   0.441E-02
   1 F= -.46997028E+03 E0= -.46997028E+03  d E =-.560803E-36  mag=    15.9999
  in kB       5.31880     0.08226    -0.13279    -0.21376     0.15491     0.38835
  largest force 63.1 meV/Å
point 2
DAV:  21    -0.469975850934E+03    0.13605E-05   -0.32951E-06  7800   0.286E-02
   1 F= -.46997585E+03 E0= -.46997585E+03  d E =-.461341E-17  mag=    16.0000
  in kB       2.23007    -3.21673    -4.21069    -0.12980     0.76507     0.21456
  largest force 11.8 meV/Å
point 3
DAV:  13    -0.469975726736E+03   -0.10031E-05   -0.60179E-06  9360   0.531E-02
   1 F= -.46997573E+03 E0= -.46997573E+03  d E =-.376037-111  mag=    16.0000
  in kB       2.32703    -3.22826    -4.20857    -0.10106     0.78099     0.17855
  largest force 15.0 meV/Å
point 4
DAV:  33    -0.469975860820E+03   -0.25957E-05   -0.29759E-06  8160   0.410E-02
   1 F= -.46997586E+03 E0= -.46997586E+03  d E =-.706427E-27  mag=    15.9999
  in kB       3.25591    -2.22987    -3.18312    -0.11298     0.77872     0.22181
  largest force 9.2 meV/Å
point 5
DAV:  10    -0.469975992947E+03   -0.11189E-05   -0.85121E-06 10024   0.406E-02
   1 F= -.46997599E+03 E0= -.46997599E+03  d E =-.104623E-32  mag=    16.0000
  in kB       3.29804    -2.22052    -3.15083    -0.09897     0.78355     0.18327
  largest force 9.1 meV/Å
point 6
DAV:  14    -0.469975844147E+03    0.37161E-06   -0.30553E-06  7712   0.296E-02
   1 F= -.46997584E+03 E0= -.46997584E+03  d E =-.390671E-17  mag=    16.0000
  in kB       2.82023    -2.63106    -3.51156    -0.09905     0.71256     0.17814
  largest force 46.4 meV/Å
point 7
DAV:  14    -0.469975990413E+03   -0.16396E-05   -0.10294E-05 10056   0.404E-02
   1 F= -.46997599E+03 E0= -.46997599E+03  d E =-.854990-109  mag=    16.0000
  in kB       3.47300    -1.96126    -2.95489    -0.13704     0.73817     0.19458
  largest force 31.0 meV/Å
point 8
DAV:  21    -0.469975699779E+03    0.20724E-05   -0.71623E-06  8336   0.310E-02
   1 F= -.46997570E+03 E0= -.46997570E+03  d E =-.935907E-94  mag=    16.0000
  in kB       2.06870    -3.41846    -4.32659    -0.14626     0.76288     0.22912
  largest force 22.1 meV/Å
point 9
DAV:  28    -0.469975982422E+03    0.18399E-05   -0.25921E-05 10184   0.717E-02
   1 F= -.46997598E+03 E0= -.46997598E+03  d E =-.159464E-57  mag=    15.9997
  in kB       3.08086    -2.43700    -3.34588    -0.09414     0.80016     0.19563
  largest force 7.7 meV/Å
point 10
DAV:  14    -0.469975922450E+03   -0.23075E-05   -0.29560E-06  7904   0.304E-02
   1 F= -.46997592E+03 E0= -.46997592E+03  d E =-.241395E-29  mag=    16.0000
  in kB       2.95262    -2.51334    -3.48706    -0.13241     0.71149     0.21052
  largest force 27.4 meV/Å
point 11
DAV:  16    -0.469975965837E+03   -0.13489E-05   -0.85188E-06  9408   0.449E-02
   1 F= -.46997597E+03 E0= -.46997597E+03  d E =-.119001E-12  mag=    16.0000
  in kB       3.73136    -1.78002    -2.70102    -0.11959     0.72638     0.20053
  largest force 22.5 meV/Å
point 12
DAV:  14    -0.469975721224E+03   -0.72451E-06   -0.46240E-06  8224   0.455E-02
   1 F= -.46997572E+03 E0= -.46997572E+03  d E =-.227386E-91  mag=    16.0000
  in kB       3.07104    -2.39852    -3.26260    -0.11563     0.77145     0.14909
  largest force 38.3 meV/Å
point 13
DAV:  17    -0.469975998644E+03    0.14714E-05   -0.16827E-06  7024   0.243E-02
   1 F= -.46997600E+03 E0= -.46997600E+03  d E =-.269269E-83  mag=    16.0000
  in kB       0.76632    -4.71803    -5.60131    -0.11188     0.75348     0.17858
  largest force 27.8 meV/Å
point 14
DAV:  14    -0.469975541089E+03    0.16456E-05   -0.35302E-06  7496   0.210E-02
   1 F= -.46997554E+03 E0= -.46997554E+03  d E =-.157004E-78  mag=    16.0000
  in kB       3.05982    -2.40436    -3.26516    -0.10774     0.77710     0.15377
  largest force 34.7 meV/Å
point 15
DAV:  14    -0.469975909164E+03   -0.86729E-07   -0.10213E-06  7176   0.243E-02
   1 F= -.46997591E+03 E0= -.46997591E+03  d E =-.210521E-73  mag=    16.0000
  in kB       3.15419    -2.31975    -3.22035    -0.12168     0.74917     0.16816
  largest force 9.4 meV/Å
point 16
DAV:  14    -0.469975869676E+03   -0.12122E-05   -0.20822E-06  6984   0.228E-02
   1 F= -.46997587E+03 E0= -.46997587E+03  d E =-.630091E-69  mag=    16.0000
  in kB       2.84955    -2.62256    -3.50479    -0.10442     0.77061     0.15854
  largest force 29.3 meV/Å
point 17
DAV:  28    -0.469975982351E+03    0.18545E-05   -0.25909E-05 10176   0.718E-02
   1 F= -.46997598E+03 E0= -.46997598E+03  d E =-.159384E-57  mag=    15.9997
  in kB       3.08079    -2.43705    -3.34591    -0.09414     0.80015     0.19563
  largest force 7.7 meV/Å
point 18
DAV:  16    -0.469975928610E+03   -0.32416E-06   -0.22668E-06  7776   0.248E-02
   1 F= -.46997593E+03 E0= -.46997593E+03  d E =-.189737E-26  mag=    16.0000
  in kB       3.07184    -2.39398    -3.36597    -0.13042     0.71135     0.21091
  largest force 15.0 meV/Å
point 19
DAV:  14    -0.469975949818E+03   -0.75622E-06   -0.25530E-06  7760   0.270E-02
   1 F= -.46997595E+03 E0= -.46997595E+03  d E =-.932306E-13  mag=    16.0000
  in kB       2.51402    -2.97032    -3.90294    -0.13126     0.72875     0.20156
  largest force 11.5 meV/Å
point 20
DAV:  14    -0.469975868557E+03    0.10343E-05   -0.23572E-05 13744   0.881E-02
   1 F= -.46997587E+03 E0= -.46997587E+03  d E =-.467091E-91  mag=    16.0000
  in kB       2.47929    -2.97264    -3.85759    -0.09195     0.78091     0.14333
  largest force 20.7 meV/Å
point 21
DAV:  28    -0.469975982422E+03    0.18396E-05   -0.25921E-05 10184   0.717E-02
   1 F= -.46997598E+03 E0= -.46997598E+03  d E =-.159462E-57  mag=    15.9997
  in kB       3.08084    -2.43702    -3.34589    -0.09414     0.80016     0.19563
  largest force 7.7 meV/Å
point 22
DAV:  14    -0.469975922523E+03   -0.24063E-05   -0.29343E-06  7912   0.302E-02
   1 F= -.46997592E+03 E0= -.46997592E+03  d E =-.241053E-29  mag=    16.0000
  in kB       2.94586    -2.52018    -3.49381    -0.13244     0.71158     0.21055
  largest force 27.4 meV/Å
point 23
DAV:  15    -0.469975996437E+03   -0.19650E-05   -0.36635E-06  7744   0.340E-02
   1 F= -.46997600E+03 E0= -.46997600E+03  d E =-.261611E-13  mag=    16.0000
  in kB       2.81481    -2.66453    -3.58731    -0.10780     0.74602     0.17758
  largest force 33.0 meV/Å
point 24
DAV:  28    -0.469975982351E+03    0.18540E-05   -0.25909E-05 10176   0.718E-02
   1 F= -.46997598E+03 E0= -.46997598E+03  d E =-.159384E-57  mag=    15.9997
  in kB       3.08079    -2.43705    -3.34591    -0.09414     0.80015     0.19563
  largest force 7.7 meV/Å
point 25
DAV:  14    -0.469975995491E+03    0.40345E-06   -0.13721E-06  7680   0.147E-02
   1 F= -.46997600E+03 E0= -.46997600E+03  d E =-.105623E-28  mag=    16.0000
  in kB       3.09013    -2.39285    -3.30617    -0.10793     0.74905     0.17782
  largest force 7.3 meV/Å
```

The last point's cell, positions and forces are:

```
  volume of cell :     1127.86
      direct lattice vectors                 reciprocal lattice vectors
     6.176981200 -0.004582600  0.007371200     0.161879674 -0.031109679 -0.009532222
     2.300571200 11.969410500  0.005371500     0.000085441  0.083538706 -0.019663367
     1.588055800  3.589159500 15.255242000    -0.000078249 -0.000014383  0.065562768

 POSITION                                       TOTAL-FORCE (eV/Angst)
 -----------------------------------------------------------------------------------
      9.03886     13.28864     12.46645         0.000718      0.001367     -0.000448
      7.20078     11.40074      7.88457        -0.000306     -0.000285      0.001088
      6.02086     14.78683     13.29821        -0.001080      0.000839     -0.000180
      5.98484     11.78376     11.62687         0.000139      0.000844     -0.000962
      4.97928     11.98619     14.82127        -0.000320      0.000420     -0.000271
      4.06057     12.94802      8.76465        -0.000688      0.000120      0.001067
      3.86546      5.93605     14.92952        -0.000627     -0.000547      0.000151
      1.89728      4.17464     10.51810        -0.000580      0.000087     -0.000335
      5.85792      5.52138      8.09634         0.000235     -0.000210      0.000378
      6.85799      4.40019     14.15935         0.000193      0.000270     -0.000774
      4.85264      2.66702      9.68261        -0.000950     -0.000823      0.000111
      4.87197      5.67930     11.35746        -0.000897      0.000516      0.000550
      5.99941      8.71855      9.85745         0.000558      0.000480     -0.000794
      4.95996      8.92471     13.14926        -0.000198      0.000024     -0.000546
      2.86211     10.26211     10.73611        -0.000253      0.000425     -0.000508
      2.90709      7.02692      8.93052         0.000454      0.000493     -0.000540
      7.97486      7.36084     12.30538        -0.001020     -0.000610     -0.000130
      8.02701     10.47336     13.97772        -0.000052      0.000353     -0.000628
      8.22713     11.18088      4.64970        -0.000093      0.000251      0.000304
      6.40967      9.89838      0.39747        -0.000048      0.001120      0.000389
      5.10363     12.73658      5.47572        -0.000211      0.000545      0.001025
      5.11503      9.65454      3.81962         0.000043      0.000200     -0.000176
      4.07562      9.87864      7.00877         0.000190     -0.000070      0.001417
      3.26034     11.48819      1.25499         0.000854      0.000116     -0.000527
      2.88623      4.01650      7.25729         0.000744     -0.000080      0.000613
      0.80255      2.42773      2.89345         0.000164     -0.001080      0.000944
      5.39366      3.76278      0.50537         0.000246     -0.000635     -0.001467
      5.95920      2.32756      6.31467         0.001101      0.000976      0.000252
      3.94224      0.97951      2.12924        -0.000779     -0.000928      0.000339
      3.87447      3.89662      3.72819        -0.000498     -0.000936      0.002163
      5.33407      6.67920      2.11347        -0.000295      0.000369      0.000345
      4.05867      6.87790      5.28439        -0.000482     -0.000490      0.001008
      2.08024      8.13645      3.01483         0.000041     -0.000031      0.000462
      2.29652      5.24018      1.32250        -0.000490      0.000227     -0.000090
      6.99664      5.33245      4.54394        -0.000220     -0.000355      0.001138
      7.19036      8.36407      6.15450        -0.000134     -0.000172      0.001965
      6.16005     13.67357      7.56693        -0.000317      0.001655      0.001432
      6.95699      3.27804      8.43714         0.000212     -0.001163      0.001363
      6.97797      6.41362     10.18132         0.000241      0.001195     -0.001222
      3.89988      7.99107     11.05371         0.000375     -0.001562     -0.001480
      7.00780     12.62713     13.64132        -0.000857     -0.002129     -0.002304
      3.87882      4.84613      9.30658        -0.001550      0.002760      0.000177
      6.15948      7.51123      4.15873         0.000778      0.000040      0.001012
      3.06548      9.04109      5.00069        -0.000721      0.000780      0.003836
      6.19480      1.62817      0.88708        -0.000349     -0.001366     -0.001541
      3.09638      3.09583      1.70292         0.002751      0.002630     -0.006219
      6.17596      4.56506      2.52581        -0.000729     -0.000158     -0.000087
      3.07804      6.03323      3.33717         0.000589     -0.000446     -0.000692
      3.91450     14.14309     14.47661         0.001191     -0.001505     -0.002051
      6.99634      9.57953     11.93821        -0.000278     -0.003045     -0.002628
      3.91357     11.10066     12.79142         0.000084     -0.000075     -0.003406
      6.15093     10.55703      5.83669         0.000048     -0.000223      0.004149
      3.06453     12.08895      6.68329        -0.002196      0.002619      0.003964
      3.11484      0.13768      0.06014         0.005268     -0.002797     -0.001637
 -----------------------------------------------------------------------------------
    total drift:                               -0.039560      0.000802     -0.008886
```

Strain 2 is ε₂ = 1%.

```
point 1
DAV:  31    -0.469961825893E+03   -0.36613E-07   -0.12251E-05  9672   0.390E-02
   1 F= -.46996183E+03 E0= -.46996183E+03  d E =-.174774E-38  mag=    16.0000
  in kB      -8.90282   -15.13474    -9.14109     0.12080    -0.74411    -0.25613
  largest force 83.2 meV/Å
point 2
DAV:  25    -0.469978786124E+03   -0.38311E-06   -0.17888E-05 12896   0.738E-02
   1 F= -.46997879E+03 E0= -.46997879E+03  d E =-.859806E-36  mag=    16.0000
  in kB      -6.46076    -9.83407    -6.86039    -0.27259    -2.53531     0.03982
  largest force 14.1 meV/Å
point 3
DAV:  18    -0.469979556913E+03   -0.95079E-06   -0.66511E-06  8672   0.265E-02
   1 F= -.46997956E+03 E0= -.46997956E+03  d E =-.438234E-22  mag=    16.0000
  in kB     -11.31174   -15.05526   -11.49639    -0.16870    -2.27967    -0.03652
  largest force 55.4 meV/Å
point 4
DAV:  15    -0.469978621559E+03   -0.78103E-06   -0.13402E-05 11120   0.418E-02
   1 F= -.46997862E+03 E0= -.46997862E+03  d E =-.122233E-15  mag=    16.0000
  in kB      -4.94321    -9.04722    -5.07556    -0.09164    -2.05346    -0.03602
  largest force 34.2 meV/Å
point 5
DAV:  14    -0.469979348782E+03    0.25272E-05   -0.82595E-06  9768   0.575E-02
   1 F= -.46997935E+03 E0= -.46997935E+03  d E =-.115786E-11  mag=    16.0000
  in kB      -8.23752   -11.93551    -8.46476    -0.17174    -2.28026    -0.00595
  largest force 5.2 meV/Å
point 6
DAV:  14    -0.469979341428E+03   -0.10549E-06   -0.16660E-06  6552   0.226E-02
   1 F= -.46997934E+03 E0= -.46997934E+03  d E =-.237045-106  mag=    16.0000
  in kB      -6.73919   -10.59376    -6.87333    -0.14193    -2.19790    -0.00169
  largest force 13.0 meV/Å
point 7
DAV:  31    -0.469979289606E+03    0.19843E-05   -0.17210E-05 10384   0.356E-02
   1 F= -.46997929E+03 E0= -.46997929E+03  d E =-.119101E-38  mag=    16.0000
  in kB      -6.78001   -10.55987    -6.94414    -0.14522    -2.23813    -0.00129
  largest force 15.8 meV/Å
point 8
DAV:  15    -0.469979142785E+03   -0.30595E-06   -0.66618E-06  9272   0.420E-02
   1 F= -.46997914E+03 E0= -.46997914E+03  d E =-.731580E-25  mag=    16.0000
  in kB      -5.99436    -9.80690    -6.27749    -0.19658    -2.21989     0.02584
  largest force 20.1 meV/Å
point 9
DAV:  14    -0.469979311970E+03    0.72995E-06   -0.48951E-06  8184   0.267E-02
   1 F= -.46997931E+03 E0= -.46997931E+03  d E =-.859471E-14  mag=    16.0000
  in kB      -7.23854   -11.09106    -7.42557    -0.17252    -2.23443     0.03786
  largest force 11.8 meV/Å
point 10
DAV:  14    -0.469979289651E+03    0.43260E-06   -0.28146E-06  8128   0.387E-02
   1 F= -.46997929E+03 E0= -.46997929E+03  d E =-.102501-105  mag=    16.0000
  in kB      -7.16341   -10.95473    -7.31587    -0.15940    -2.24103     0.01383
  largest force 26.8 meV/Å
point 11
DAV:  14    -0.469979330623E+03   -0.18329E-05   -0.19697E-06  7552   0.269E-02
   1 F= -.46997933E+03 E0= -.46997933E+03  d E =-.400481E-95  mag=    16.0000
  in kB      -8.04641   -11.82137    -8.24334    -0.18025    -2.26239    -0.00205
  largest force 18.0 meV/Å
point 12
DAV:  19    -0.469979222199E+03   -0.25245E-05   -0.49334E-06  7432   0.249E-02
   1 F= -.46997922E+03 E0= -.46997922E+03  d E =-.161467E-84  mag=    16.0000
  in kB      -7.20353   -11.04083    -7.39107    -0.17140    -2.22196     0.01324
  largest force 14.8 meV/Å
point 13
DAV:  14    -0.469979306898E+03    0.53522E-06   -0.25071E-06  7904   0.321E-02
   1 F= -.46997931E+03 E0= -.46997931E+03  d E =-.853869E-79  mag=    16.0000
  in kB      -7.85914   -11.67982    -8.02906    -0.14794    -2.19806     0.00359
  largest force 13.0 meV/Å
point 14
DAV:  21    -0.469979326914E+03   -0.14079E-06   -0.16800E-05  9912   0.306E-02
   1 F= -.46997933E+03 E0= -.46997933E+03  d E =-.151342E-73  mag=    16.0000
  in kB      -8.07866   -11.89138    -8.27250    -0.16616    -2.22766    -0.00628
  largest force 14.5 meV/Å
point 15
DAV:  32    -0.469979303797E+03    0.22583E-05   -0.37337E-06  8280   0.308E-02
   1 F= -.46997930E+03 E0= -.46997930E+03  d E =-.310261E-42  mag=    16.0000
  in kB      -6.74086   -10.60420    -6.93227    -0.16962    -2.22085     0.04259
  largest force 8.5 meV/Å
point 16
DAV:  14    -0.469979252566E+03   -0.58237E-06   -0.20347E-06  7704   0.255E-02
   1 F= -.46997925E+03 E0= -.46997925E+03  d E =-.364051E-16  mag=    16.0000
  in kB      -7.48233   -11.33928    -7.73846    -0.16117    -2.21994     0.00708
  largest force 18.1 meV/Å
point 17
DAV:  14    -0.469979258798E+03   -0.41940E-06   -0.21873E-06  7536   0.305E-02
   1 F= -.46997926E+03 E0= -.46997926E+03  d E =-.583169E-25  mag=    16.0000
  in kB      -7.26813   -11.11405    -7.52323    -0.16632    -2.22181     0.00332
  largest force 19.7 meV/Å
point 18
DAV:  19    -0.469979152679E+03    0.23396E-05   -0.32880E-06  7624   0.284E-02
   1 F= -.46997915E+03 E0= -.46997915E+03  d E =-.118829E-13  mag=    16.0000
  in kB      -7.28153   -11.08930    -7.40799    -0.17225    -2.23949     0.01283
  largest force 26.4 meV/Å
point 19
DAV:  15    -0.469979360942E+03   -0.13602E-05   -0.83098E-06  9408   0.360E-02
   1 F= -.46997936E+03 E0= -.46997936E+03  d E =-.441578-105  mag=    16.0000
  in kB      -6.45850   -10.27789    -6.59037    -0.16636    -2.22627     0.00652
  largest force 20.7 meV/Å
point 20
DAV:  32    -0.469979303797E+03    0.22586E-05   -0.37336E-06  8280   0.308E-02
   1 F= -.46997930E+03 E0= -.46997930E+03  d E =-.310165E-42  mag=    16.0000
  in kB      -6.74086   -10.60420    -6.93227    -0.16962    -2.22085     0.04259
  largest force 8.5 meV/Å
point 21
DAV:  14    -0.469979252583E+03   -0.57848E-06   -0.20327E-06  7704   0.256E-02
   1 F= -.46997925E+03 E0= -.46997925E+03  d E =-.364272E-16  mag=    16.0000
  in kB      -7.47976   -11.33669    -7.73586    -0.16120    -2.21996     0.00713
  largest force 18.1 meV/Å
point 22
DAV:  14    -0.469979318636E+03   -0.50306E-06   -0.23056E-06  7432   0.245E-02
   1 F= -.46997932E+03 E0= -.46997932E+03  d E =-.111185E-24  mag=    16.0000
  in kB      -7.71261   -11.56771    -7.91583    -0.17566    -2.23296     0.02846
  largest force 19.6 meV/Å
point 23
DAV:  14    -0.469979309526E+03   -0.64203E-07   -0.67758E-07  6616   0.147E-02
   1 F= -.46997931E+03 E0= -.46997931E+03  d E =-.129804E-15  mag=    16.0000
  in kB      -6.78786   -10.63529    -6.97918    -0.17833    -2.23969     0.03315
  largest force 7.3 meV/Å
point 24
DAV:  32    -0.469979303797E+03    0.22578E-05   -0.37336E-06  8280   0.308E-02
   1 F= -.46997930E+03 E0= -.46997930E+03  d E =-.310261E-42  mag=    16.0000
  in kB      -6.74086   -10.60420    -6.93227    -0.16962    -2.22085     0.04259
  largest force 8.5 meV/Å
point 25
DAV:  14    -0.469979309611E+03   -0.20373E-09   -0.87168E-07  7616   0.114E-02
   1 F= -.46997931E+03 E0= -.46997931E+03  d E =-.933285E-16  mag=    16.0000
  in kB      -6.77470   -10.62660    -6.96445    -0.17538    -2.23559     0.03578
  largest force 6.0 meV/Å
```

The last point's cell, positions and forces are:

```
  volume of cell :     1150.64
      direct lattice vectors                 reciprocal lattice vectors
     6.239375000 -0.004628400  0.007371200     0.160260876 -0.030801662 -0.009532222
     2.323809300 12.089104600  0.005371500     0.000084586  0.082711590 -0.019663367
     1.604096800  3.625051100 15.255242000    -0.000077466 -0.000014240  0.065562768

 POSITION                                       TOTAL-FORCE (eV/Angst)
 -----------------------------------------------------------------------------------
      9.14020     13.41970     12.47058        -0.000020      0.000659      0.000292
      7.26921     11.51670      7.88052         0.001169     -0.001846     -0.000804
      6.08959     14.93434     13.29959        -0.000813      0.003203      0.000022
      6.05775     11.89873     11.62997         0.000136      0.000416      0.000427
      5.03647     12.13802     14.81077        -0.000242      0.000585      0.000452
      4.10016     13.08656      8.76036         0.000517     -0.001415     -0.000300
      3.90664      5.99132     14.93071        -0.001187      0.000197      0.002167
      1.91997      4.23624     10.51144        -0.000829      0.000026      0.000258
      5.91714      5.55599      8.10509        -0.000632      0.000821     -0.001693
      6.92907      4.44466     14.16215         0.002068      0.001747      0.001643
      4.90155      2.70943      9.67871         0.000204     -0.000462     -0.001029
      4.92481      5.75804     11.34912         0.000123      0.000227      0.001300
      6.06701      8.79489      9.86685        -0.001377      0.001214     -0.000518
      5.01858      9.04466     13.14090         0.000235      0.000306      0.002368
      2.90079     10.35898     10.74302        -0.001115      0.001740     -0.000496
      2.94057      7.08079      8.93777        -0.000987      0.000743     -0.000148
      8.06239      7.46261     12.29552        -0.000134     -0.000153      0.002674
      8.11578     10.60909     13.96987        -0.000387      0.001768      0.000359
      8.30799     11.26086      4.65895         0.000319     -0.001990      0.000908
      6.47969     10.02827      0.38732         0.001111      0.000231      0.000099
      5.15127     12.82943      5.48868        -0.000052     -0.001195     -0.000396
      5.16014      9.72156      3.83055         0.001647     -0.001904     -0.001034
      4.10992      9.97421      7.00693        -0.000287     -0.000472     -0.002014
      3.29367     11.63048      1.24397         0.002025      0.001253     -0.000989
      2.91536      4.03266      7.26845        -0.000648     -0.000009     -0.001053
      0.80227      2.46571      2.88639         0.002195      0.000006      0.001014
      5.44533      3.79103      0.50789         0.001241     -0.001687      0.001047
      6.01816      2.31728      6.32787        -0.000079     -0.000677     -0.000089
      3.97586      1.01109      2.12159        -0.000798      0.000106      0.000599
      3.90199      3.94369      3.72158         0.002739      0.001702      0.000769
      5.38345      6.72461      2.11855        -0.000975     -0.002143     -0.002925
      4.09075      6.94462      5.27837         0.001612      0.000063     -0.001360
      2.09289      8.19061      3.02334         0.000142     -0.002370     -0.002886
      2.31403      5.27860      1.32719         0.001920     -0.001406     -0.001068
      7.05416      5.38714      4.53914         0.000309      0.000481     -0.000296
      7.25477      8.44708      6.15155         0.000961      0.000192     -0.002429
      6.22121     13.80122      7.57175        -0.000033     -0.003376     -0.003920
      7.02621      3.30593      8.44004        -0.000561     -0.000784     -0.000994
      7.05175      6.48153     10.18039        -0.003159      0.001863     -0.000770
      3.94580      8.07855     11.05297        -0.001433     -0.000264      0.001613
      7.08639     12.76946     13.63920        -0.000777     -0.004221     -0.001000
      3.91992      4.89487      9.30759         0.001830      0.001241      0.001606
      6.21516      7.57194      4.15966        -0.001540      0.001354      0.005638
      3.08911      9.11355      5.00380        -0.001716      0.002238      0.004732
      6.25166      1.65256      0.88597        -0.003039     -0.001754      0.002153
      3.12197      3.13066      1.69919        -0.001449     -0.000141      0.001076
      6.22862      4.60603      2.52547         0.002357      0.001137     -0.002718
      3.10261      6.08526      3.33575        -0.002198      0.001930      0.000929
      3.96208     14.30398     14.46970         0.002362      0.000221     -0.001462
      7.07766      9.68815     11.93907        -0.000697      0.000955     -0.000475
      3.96487     11.22481     12.78829        -0.001471     -0.001036      0.000018
      6.21218     10.64679      5.83846         0.001216      0.001313     -0.000657
      3.09464     12.18718      6.69126         0.001237     -0.000342      0.000026
      3.14803      0.15168      0.05587        -0.001039     -0.000292     -0.000666
 -----------------------------------------------------------------------------------
    total drift:                               -0.043128      0.017782     -0.016248
```

Strain 2 reversed is ε₂ = −1%.

```
point 1
DAV:  32    -0.469964429018E+03   -0.80022E-06   -0.78214E-06  8792   0.329E-02
   1 F= -.46996443E+03 E0= -.46996443E+03  d E =-.467307E-28  mag=    16.0000
  in kB      -0.45810     6.45817    -0.32868    -0.42503     0.71433     0.36179
  largest force 93.5 meV/Å
point 2
DAV:  22    -0.469979518604E+03   -0.50540E-06   -0.96688E-06  9032   0.442E-02
   1 F= -.46997952E+03 E0= -.46997952E+03  d E =-.556662E-25  mag=    16.0000
  in kB      -2.74784     1.14272    -2.39046     0.27369     2.60458    -0.05385
  largest force 19.8 meV/Å
point 3
DAV:  23    -0.469980057470E+03    0.25500E-05   -0.18329E-06  7128   0.221E-02
   1 F= -.46998006E+03 E0= -.46998006E+03  d E =-.615322E-15  mag=    16.0000
  in kB      -2.77480     1.36639    -2.49944     0.21845     2.46010    -0.07350
  largest force 7.2 meV/Å
point 4
DAV:  31    -0.469980057591E+03   -0.11676E-05   -0.58624E-06  8720   0.348E-02
   1 F= -.46998006E+03 E0= -.46998006E+03  d E =-.495631E-56  mag=    16.0000
  in kB      -2.49211     1.64569    -2.20409     0.22185     2.45797    -0.06999
  largest force 11.4 meV/Å
point 5
DAV:  26    -0.469980112683E+03    0.26604E-06   -0.76928E-06  8752   0.231E-02
   1 F= -.46998011E+03 E0= -.46998011E+03  d E =-.304692E-35  mag=    16.0000
  in kB      -2.93600     1.27816    -2.72642     0.19895     2.39494    -0.04505
  largest force 17.3 meV/Å
point 6
DAV:  14    -0.469980152587E+03   -0.19858E-05   -0.34868E-06  7168   0.238E-02
   1 F= -.46998015E+03 E0= -.46998015E+03  d E =-.112911E-25  mag=    16.0000
  in kB      -2.53069     1.69075    -2.29007     0.20500     2.39447    -0.04007
  largest force 49.7 meV/Å
point 7
DAV:  14    -0.469980146790E+03   -0.19812E-06   -0.21371E-06  7376   0.285E-02
   1 F= -.46998015E+03 E0= -.46998015E+03  d E =-.964062E-20  mag=    16.0000
  in kB      -2.95344     1.29685    -2.70338     0.19554     2.39287    -0.06602
  largest force 20.7 meV/Å
point 8
DAV:  14    -0.469980072243E+03    0.34361E-06   -0.24460E-06  8144   0.343E-02
   1 F= -.46998007E+03 E0= -.46998007E+03  d E =-.143646E-15  mag=    16.0000
  in kB      -3.33724     0.87543    -3.07592     0.19604     2.41195    -0.05971
  largest force 17.6 meV/Å
point 9
DAV:  14    -0.469980192609E+03    0.26420E-06   -0.22592E-06  7624   0.308E-02
   1 F= -.46998019E+03 E0= -.46998019E+03  d E =-.541712E-12  mag=    16.0000
  in kB      -2.89815     1.32802    -2.62864     0.20822     2.40924    -0.05129
  largest force 13.6 meV/Å
point 10
DAV:  31    -0.469980057591E+03   -0.11679E-05   -0.58624E-06  8720   0.348E-02
   1 F= -.46998006E+03 E0= -.46998006E+03  d E =-.495631E-56  mag=    16.0000
  in kB      -2.49211     1.64569    -2.20409     0.22185     2.45797    -0.06999
  largest force 11.4 meV/Å
point 11
DAV:  26    -0.469980112687E+03    0.26762E-06   -0.76902E-06  8752   0.231E-02
   1 F= -.46998011E+03 E0= -.46998011E+03  d E =-.304672E-35  mag=    16.0000
  in kB      -2.93606     1.27810    -2.72648     0.19895     2.39493    -0.04505
  largest force 17.3 meV/Å
point 12
DAV:  14    -0.469980152590E+03   -0.19913E-05   -0.34940E-06  7176   0.238E-02
   1 F= -.46998015E+03 E0= -.46998015E+03  d E =-.112913E-25  mag=    16.0000
  in kB      -2.53119     1.69028    -2.29055     0.20495     2.39446    -0.04006
  largest force 49.7 meV/Å
point 13
DAV:  14    -0.469980146464E+03   -0.83674E-07   -0.23227E-06  7408   0.291E-02
   1 F= -.46998015E+03 E0= -.46998015E+03  d E =-.960543E-20  mag=    16.0000
  in kB      -2.94129     1.30980    -2.69038     0.19501     2.39278    -0.06584
  largest force 21.0 meV/Å
point 14
DAV:  14    -0.469980067879E+03    0.82007E-06   -0.29276E-06  8328   0.398E-02
   1 F= -.46998007E+03 E0= -.46998007E+03  d E =-.148640E-15  mag=    16.0000
  in kB      -3.21202     1.00065    -2.94948     0.19698     2.41101    -0.05979
  largest force 16.1 meV/Å
point 15
DAV:  14    -0.469980190029E+03   -0.36406E-06   -0.21743E-06  7616   0.320E-02
   1 F= -.46998019E+03 E0= -.46998019E+03  d E =-.555866E-12  mag=    16.0000
  in kB      -2.75964     1.46555    -2.49117     0.20902     2.40917    -0.05290
  largest force 15.3 meV/Å
point 16
DAV:  14    -0.469980056413E+03    0.73768E-06   -0.39071E-06  8408   0.401E-02
   1 F= -.46998006E+03 E0= -.46998006E+03  d E =-.148870-106  mag=    16.0000
  in kB      -3.07568     1.18629    -2.81479     0.19246     2.39621    -0.07572
  largest force 30.1 meV/Å
point 17
DAV:  14    -0.469980133189E+03    0.23895E-05   -0.35225E-06  8520   0.443E-02
   1 F= -.46998013E+03 E0= -.46998013E+03  d E =-.116808E-96  mag=    16.0000
  in kB      -3.27813     0.95736    -2.97900     0.20472     2.41233    -0.06750
  largest force 11.1 meV/Å
point 18
DAV:  32    -0.469980147422E+03   -0.30265E-06   -0.48521E-06  8776   0.467E-02
   1 F= -.46998015E+03 E0= -.46998015E+03  d E =-.291487E-38  mag=    16.0000
  in kB      -2.01629     2.17756    -1.68820     0.22620     2.41459    -0.06632
  largest force 7.4 meV/Å
point 19
DAV:  14    -0.469980147540E+03    0.13306E-05   -0.27689E-06  8344   0.382E-02
   1 F= -.46998015E+03 E0= -.46998015E+03  d E =-.143849E-33  mag=    16.0000
  in kB      -3.29307     0.94304    -3.05963     0.20018     2.40461    -0.05204
  largest force 20.3 meV/Å
point 20
DAV:  14    -0.469980167312E+03   -0.41768E-06   -0.29470E-06  7840   0.289E-02
   1 F= -.46998017E+03 E0= -.46998017E+03  d E =-.162419E-17  mag=    16.0000
  in kB      -3.23238     1.00255    -2.97762     0.19876     2.40653    -0.05913
  largest force 13.6 meV/Å
point 21
DAV:  14    -0.469980129840E+03    0.62503E-06   -0.33143E-06  8304   0.451E-02
   1 F= -.46998013E+03 E0= -.46998013E+03  d E =-.994782-110  mag=    16.0000
  in kB      -2.84535     1.38467    -2.55203     0.20047     2.40717    -0.07222
  largest force 26.5 meV/Å
point 22
DAV:  32    -0.469980147422E+03   -0.30243E-06   -0.48521E-06  8776   0.467E-02
   1 F= -.46998015E+03 E0= -.46998015E+03  d E =-.291467E-38  mag=    16.0000
  in kB      -2.01628     2.17758    -1.68819     0.22620     2.41459    -0.06632
  largest force 7.4 meV/Å
point 23
DAV:  14    -0.469980126901E+03   -0.63679E-07   -0.88714E-07  7744   0.136E-02
   1 F= -.46998013E+03 E0= -.46998013E+03  d E =-.701520E-34  mag=    16.0000
  in kB      -2.41806     1.80245    -2.10851     0.21144     2.41871    -0.06508
  largest force 10.3 meV/Å
point 24
DAV:  14    -0.469980127607E+03    0.11674E-06   -0.28873E-07  6912   0.697E-03
   1 F= -.46998013E+03 E0= -.46998013E+03  d E =-.417850E-17  mag=    16.0000
  in kB      -2.40942     1.81296    -2.10400     0.20909     2.41724    -0.06641
  largest force 8.5 meV/Å
```

The last point's cell, positions and forces are:

```
  volume of cell :     1127.86
      direct lattice vectors                 reciprocal lattice vectors
     6.239375000 -0.004536800  0.007371200     0.160260875 -0.031423917 -0.009532222
     2.323809300 11.849716400  0.005371500     0.000084587  0.084382531 -0.019663367
     1.604096800  3.553267900 15.255242000    -0.000077466 -0.000014528  0.065562768

 POSITION                                       TOTAL-FORCE (eV/Angst)
 -----------------------------------------------------------------------------------
      9.12370     13.15850     12.47114         0.000839     -0.000760      0.000283
      7.28284     11.28164      7.88354        -0.001175      0.000065     -0.000158
      6.07796     14.64384     13.30092         0.000250     -0.000205     -0.000286
      6.04305     11.66857     11.62757         0.001118     -0.000318      0.000120
      5.02371     11.85120     14.81353         0.000091      0.000386      0.000134
      4.11329     12.81253      8.76070        -0.000634      0.000092     -0.001216
      3.89950      5.87643     14.93326         0.000169      0.000007      0.000137
      1.92591      4.12360     10.51380         0.000106      0.000261     -0.000284
      5.91093      5.47881      8.09934         0.000391      0.000090      0.000237
      6.92185      4.35785     14.16273        -0.000669     -0.000619     -0.000036
      4.91168      2.63183      9.67837        -0.000449     -0.000086     -0.000753
      4.92653      5.61244     11.35431         0.001072     -0.000040     -0.000577
      6.05316      8.64044      9.86368         0.001355      0.000006     -0.000228
      5.00562      8.81933     13.14658         0.001335      0.000340     -0.000832
      2.88650     10.16582     10.73749         0.001790      0.000170     -0.000030
      2.93048      6.96813      8.93552         0.001206      0.000279      0.000467
      8.05602      7.27284     12.30204         0.001111      0.001062     -0.000503
      8.10210     10.35050     13.97267         0.001189      0.000376     -0.001177
      8.32090     11.08919      4.65489        -0.001036     -0.000332      0.001098
      6.46638      9.78171      0.39452         0.000376      0.000445      0.000311
      5.16405     12.62703      5.48032        -0.001523     -0.000493     -0.000310
      5.17288      9.57754      3.82655        -0.000069     -0.000608      0.000872
      4.12426      9.77694      7.00774        -0.001071      0.000200      0.000549
      3.28323     11.35455      1.25277        -0.000950     -0.000106      0.000286
      2.91428      3.98905      7.26054        -0.000379     -0.000185     -0.000690
      0.80460      2.39243      2.89006        -0.001107     -0.000402      0.000135
      5.44335      3.73107      0.50746        -0.000467     -0.000162      0.000610
      6.02373      2.31764      6.31973        -0.000059     -0.000841     -0.000809
      3.97296      0.95516      2.12758         0.000077      0.000415      0.000599
      3.91016      3.85303      3.72360        -0.000660     -0.000114     -0.000365
      5.39048      6.62798      2.11504        -0.000678     -0.000772      0.000836
      4.10637      6.80741      5.27872         0.000524      0.000354     -0.000255
      2.10349      8.07246      3.01854         0.001220      0.000405     -0.000014
      2.31733      5.19980      1.32425        -0.000537     -0.000279     -0.000705
      7.06811      5.27401      4.53958        -0.001371     -0.000781      0.000404
      7.27195      8.27921      6.15066        -0.001175      0.000411      0.000765
      6.23036     13.54228      7.56733         0.000341      0.000886     -0.000684
      7.03195      3.24784      8.43714         0.000009      0.000395     -0.001413
      7.04690      6.35023     10.18037         0.000922     -0.001353     -0.000047
      3.93623      7.90754     11.05424         0.002907     -0.000170     -0.001184
      7.07198     12.49281     13.64038         0.003293      0.001595     -0.001975
      3.92069      4.79881      9.30654        -0.001064      0.000033     -0.000459
      6.22681      7.44344      4.15775        -0.001427     -0.001474      0.005297
      3.10364      8.95899      5.00198        -0.001616      0.000910      0.001622
      6.24993      1.60534      0.88685        -0.005214      0.000099      0.006747
      3.12129      3.06415      1.70151         0.000802      0.000887      0.000697
      6.23240      4.52029      2.52597         0.001276      0.001454     -0.002540
      3.10803      5.98083      3.33624        -0.000461      0.000629     -0.003835
      3.95107     13.99795     14.47301        -0.001390     -0.000621     -0.000989
      7.06593      9.47641     11.93981         0.001469     -0.000715     -0.001677
      3.95066     10.98182     12.78614         0.000914     -0.000405     -0.000609
      6.22417     10.46016      5.83965        -0.000782      0.000766      0.001300
      3.10564     11.97218      6.68602        -0.000098     -0.000711      0.001520
      3.13819      0.12164      0.06499        -0.000090     -0.000466     -0.000383
 -----------------------------------------------------------------------------------
    total drift:                               -0.027279     -0.033305     -0.000748
```

Strain 3 is ε₃ = 1%.

```
point 1
DAV:  28    -0.469967491404E+03    0.14852E-05   -0.26571E-05 10304   0.677E-02
   1 F= -.46996749E+03 E0= -.46996749E+03  d E =-.108405E-79  mag=    15.9999
  in kB      -8.36390    -8.88865   -13.44573     0.25180    -0.44922    -0.48044
  largest force 108.6 meV/Å
point 2
DAV:  20    -0.469991558295E+03   -0.30317E-06   -0.23830E-05 13144   0.686E-02
   1 F= -.46999156E+03 E0= -.46999156E+03  d E =-.808794E-28  mag=    16.0000
  in kB      -6.19683    -7.66060    -7.18461     0.13350    -0.14271     0.06306
  largest force 34.3 meV/Å
point 3
DAV:  16    -0.469989818194E+03    0.20242E-05   -0.61880E-06  9336   0.582E-02
   1 F= -.46998982E+03 E0= -.46998982E+03  d E =-.186346E-31  mag=    16.0000
  in kB      -3.85558    -4.58929    -5.20246     0.04399    -0.71596     0.06415
  largest force 42.9 meV/Å
point 4
DAV:  20    -0.469991960598E+03    0.71662E-06   -0.46639E-06  8672   0.206E-02
   1 F= -.46999196E+03 E0= -.46999196E+03  d E =-.373062E-11  mag=    16.0000
  in kB      -6.12800    -6.98801    -7.62886     0.10479    -0.57560    -0.01713
  largest force 27.8 meV/Å
point 5
DAV:  31    -0.469991965620E+03    0.80376E-06   -0.13977E-05 10184   0.396E-02
   1 F= -.46999197E+03 E0= -.46999197E+03  d E =-.612779E-52  mag=    16.0000
  in kB      -5.51561    -6.41769    -7.00103     0.11652    -0.55179    -0.01135
  largest force 23.9 meV/Å
point 6
DAV:  17    -0.469992168507E+03    0.48490E-06   -0.93568E-06 10032   0.271E-02
   1 F= -.46999217E+03 E0= -.46999217E+03  d E =-.534305E-35  mag=    16.0000
  in kB      -5.92749    -7.06539    -7.28124     0.13232    -0.35318    -0.00676
  largest force 20.7 meV/Å
point 7
DAV:  15    -0.469992197385E+03    0.66750E-06   -0.54996E-06  8608   0.712E-02
   1 F= -.46999220E+03 E0= -.46999220E+03  d E =-.470979E-16  mag=    16.0000
  in kB      -5.07737    -6.22044    -6.40206     0.15206    -0.34814    -0.01064
  largest force 15.3 meV/Å
point 8
DAV:  14    -0.469992292706E+03   -0.83091E-08   -0.25781E-06  7512   0.305E-02
   1 F= -.46999229E+03 E0= -.46999229E+03  d E =-.305633-106  mag=    16.0000
  in kB      -6.52327    -7.54684    -7.88059     0.12254    -0.40872    -0.00072
  largest force 16.1 meV/Å
point 9
DAV:  14    -0.469992273855E+03    0.19158E-06   -0.19533E-06  7304   0.247E-02
   1 F= -.46999227E+03 E0= -.46999227E+03  d E =-.145951E-93  mag=    16.0000
  in kB      -6.18522    -7.22983    -7.53091     0.12632    -0.39445    -0.01775
  largest force 12.8 meV/Å
point 10
DAV:  14    -0.469992277417E+03    0.41214E-06   -0.25911E-06  7840   0.365E-02
   1 F= -.46999228E+03 E0= -.46999228E+03  d E =-.140353E-87  mag=    16.0000
  in kB      -6.44014    -7.54890    -7.77067     0.13964    -0.35959    -0.01051
  largest force 17.2 meV/Å
point 11
DAV:  14    -0.469992300622E+03    0.21524E-05   -0.23388E-06  7616   0.307E-02
   1 F= -.46999230E+03 E0= -.46999230E+03  d E =-.914446E-86  mag=    16.0000
  in kB      -6.21090    -7.30537    -7.55594     0.13788    -0.37805    -0.00591
  largest force 23.2 meV/Å
point 12
DAV:  14    -0.469992283811E+03    0.13327E-05   -0.16353E-06  7392   0.373E-02
   1 F= -.46999228E+03 E0= -.46999228E+03  d E =-.360207E-84  mag=    16.0000
  in kB      -6.83006    -7.85964    -8.21110     0.11791    -0.40891    -0.01451
  largest force 9.3 meV/Å
point 13
DAV:  14    -0.469992090482E+03   -0.77974E-06   -0.22547E-06  8016   0.382E-02
   1 F= -.46999209E+03 E0= -.46999209E+03  d E =-.517204E-83  mag=    16.0000
  in kB      -6.47378    -7.53574    -7.81284     0.11645    -0.39411    -0.02321
  largest force 29.4 meV/Å
point 14
DAV:  29    -0.469992282470E+03    0.12784E-05   -0.21183E-05 10616   0.901E-02
   1 F= -.46999228E+03 E0= -.46999228E+03  d E =-.119923E-48  mag=    16.0001
  in kB      -5.57530    -6.64731    -6.96181     0.14101    -0.38656    -0.00809
  largest force 9.4 meV/Å
point 15
DAV:  22    -0.469992252833E+03   -0.33033E-06   -0.68912E-06  8584   0.204E-02
   1 F= -.46999225E+03 E0= -.46999225E+03  d E =-.631207E-14  mag=    16.0000
  in kB      -6.62302    -7.73255    -8.02183     0.13268    -0.36892     0.00087
  largest force 21.0 meV/Å
point 16
DAV:  21    -0.469992302189E+03    0.12441E-05   -0.97444E-07  6672   0.186E-02
   1 F= -.46999230E+03 E0= -.46999230E+03  d E =-.181175E-21  mag=    16.0000
  in kB      -6.28386    -7.36199    -7.67425     0.11935    -0.37935    -0.00173
  largest force 9.9 meV/Å
point 17
DAV:  29    -0.469992282470E+03    0.12784E-05   -0.21183E-05 10616   0.901E-02
   1 F= -.46999228E+03 E0= -.46999228E+03  d E =-.119923E-48  mag=    16.0001
  in kB      -5.57530    -6.64731    -6.96181     0.14101    -0.38656    -0.00809
  largest force 9.4 meV/Å
point 18
DAV:  22    -0.469992252833E+03   -0.33138E-06   -0.68924E-06  8584   0.204E-02
   1 F= -.46999225E+03 E0= -.46999225E+03  d E =-.631202E-14  mag=    16.0000
  in kB      -6.62306    -7.73259    -8.02187     0.13268    -0.36892     0.00086
  largest force 21.0 meV/Å
point 19
DAV:  21    -0.469992301969E+03    0.19998E-05   -0.94202E-07  6672   0.214E-02
   1 F= -.46999230E+03 E0= -.46999230E+03  d E =-.181119E-21  mag=    16.0000
  in kB      -6.28675    -7.36465    -7.67734     0.11891    -0.37926    -0.00211
  largest force 11.1 meV/Å
point 20
DAV:  14    -0.469992327983E+03    0.23735E-05   -0.37916E-06  7640   0.683E-02
   1 F= -.46999233E+03 E0= -.46999233E+03  d E =-.657947E-16  mag=    16.0000
  in kB      -5.33095    -6.41656    -6.65613     0.13477    -0.39052    -0.01147
  largest force 19.9 meV/Å
point 21
DAV:  29    -0.469992282470E+03    0.12781E-05   -0.21183E-05 10616   0.901E-02
   1 F= -.46999228E+03 E0= -.46999228E+03  d E =-.119923E-48  mag=    16.0001
  in kB      -5.57530    -6.64731    -6.96181     0.14101    -0.38656    -0.00809
  largest force 9.4 meV/Å
point 22
DAV:  22    -0.469992252843E+03   -0.35182E-06   -0.68947E-06  8584   0.204E-02
   1 F= -.46999225E+03 E0= -.46999225E+03  d E =-.631179E-14  mag=    16.0000
  in kB      -6.62425    -7.73378    -8.02304     0.13269    -0.36892     0.00087
  largest force 21.1 meV/Å
point 23
DAV:  14    -0.469992273358E+03    0.24979E-05   -0.16591E-05 12248   0.110E-01
   1 F= -.46999227E+03 E0= -.46999227E+03  d E =-.126228E-25  mag=    16.0000
  in kB      -4.82315    -5.86442    -6.20021     0.11351    -0.43570    -0.03399
  largest force 18.6 meV/Å
point 24
DAV:  14    -0.469992282700E+03   -0.28100E-07   -0.46566E-07  6528   0.113E-02
   1 F= -.46999228E+03 E0= -.46999228E+03  d E =-.130185E-18  mag=    16.0000
  in kB      -5.88427    -6.92426    -7.26772     0.12451    -0.41162    -0.01942
  largest force 11.5 meV/Å
point 25
DAV:  29    -0.469992282470E+03    0.12788E-05   -0.21183E-05 10616   0.901E-02
   1 F= -.46999228E+03 E0= -.46999228E+03  d E =-.119928E-48  mag=    16.0001
  in kB      -5.57530    -6.64731    -6.96181     0.14101    -0.38656    -0.00809
  largest force 9.4 meV/Å
point 26
DAV:  14    -0.469992283645E+03   -0.15553E-06   -0.11693E-06  7728   0.163E-02
   1 F= -.46999228E+03 E0= -.46999228E+03  d E =-.671567E-21  mag=    16.0000
  in kB      -5.84183    -6.88738    -7.21493     0.13122    -0.40699    -0.01413
  largest force 10.3 meV/Å
point 27
DAV:  14    -0.469992283468E+03   -0.18001E-07   -0.35042E-07  7024   0.612E-03
   1 F= -.46999228E+03 E0= -.46999228E+03  d E =-.164933E-31  mag=    16.0000
  in kB      -5.86318    -6.90699    -7.23947     0.12955    -0.40885    -0.01617
  largest force 9.4 meV/Å
```

The last point's cell, positions and forces are:

```
  volume of cell :     1150.64
      direct lattice vectors                 reciprocal lattice vectors
     6.239375000 -0.004582600  0.007444900     0.160260876 -0.031109678 -0.009437844
     2.323809300 11.969410500  0.005425200     0.000084586  0.083538705 -0.019468680
     1.604096800  3.589159500 15.407794400    -0.000077466 -0.000014383  0.064913631

 POSITION                                       TOTAL-FORCE (eV/Angst)
 -----------------------------------------------------------------------------------
      9.12705     13.29466     12.61416        -0.000048      0.000715     -0.001282
      7.28255     11.39178      7.94063         0.000115     -0.000986      0.000483
      6.07880     14.79657     13.45225        -0.001555      0.000625     -0.001805
      6.04424     11.79044     11.76441        -0.000689     -0.000025     -0.000246
      5.02465     11.99313     14.95120        -0.000366      0.000115     -0.000692
      4.11025     12.94289      8.82564         0.000565     -0.000247      0.000964
      3.90246      5.93795     15.10068        -0.000761      0.000202     -0.000561
      1.92232      4.17325     10.59769         0.000023     -0.000527     -0.000309
      5.91491      5.52235      8.19572         0.000030      0.000898      0.000400
      6.92161      4.40645     14.32401        -0.000749      0.000851     -0.000612
      4.90970      2.66509      9.75473        -0.000186     -0.000587      0.000204
      4.92237      5.68103     11.44930         0.000337     -0.000041     -0.000756
      6.05776      8.72419      9.98137        -0.000439      0.000871     -0.000155
      5.00717      8.92833     13.26397        -0.000217     -0.000247     -0.001589
      2.88915     10.27104     10.86733        -0.000190      0.000392     -0.000537
      2.93337      7.02862      9.04059         0.000629      0.000408      0.000221
      8.05576      7.36553     12.40888        -0.000830     -0.000164     -0.000913
      8.10236     10.47813     14.10277        -0.000501     -0.000919      0.000200
      8.32092     11.17730      4.71155        -0.000608      0.000219      0.000457
      6.46746      9.90282      0.38459        -0.001214     -0.000577     -0.000334
      5.16468     12.73031      5.54639         0.001072      0.000538      0.001368
      5.17335      9.65218      3.87560        -0.000070      0.000866      0.000222
      4.12300      9.86976      7.05720        -0.000080     -0.000675      0.001316
      3.28343     11.48953      1.25243        -0.000966     -0.000907      0.000107
      2.91954      4.01330      7.34630        -0.000523      0.001089      0.000962
      0.80037      2.42549      2.90698        -0.000313     -0.001235      0.001212
      5.44554      3.76424      0.52817         0.000195      0.000774      0.000011
      6.02575      2.31948      6.39344         0.000090      0.000185      0.001077
      3.97024      0.97958      2.13910        -0.001065     -0.000919      0.000471
      3.90616      3.89460      3.74846        -0.000352     -0.000739      0.000797
      5.39204      6.67851      2.15028        -0.000502      0.000243     -0.000393
      4.10237      6.87161      5.31533         0.000208     -0.001144      0.001261
      2.10367      8.13231      3.06091         0.000317      0.000965     -0.000273
      2.31949      5.24063      1.35239         0.000239      0.000363     -0.000110
      7.06293      5.32589      4.57032        -0.001172     -0.001038      0.001255
      7.26911      8.35837      6.19374        -0.000829      0.000029      0.001793
      6.23093     13.66800      7.64035         0.000703     -0.000731     -0.002555
      7.03213      3.27678      8.51388         0.001203      0.001480      0.002351
      7.04669      6.41513     10.28350         0.002882      0.000653      0.001486
      3.93748      7.99623     11.16322         0.002761      0.001130     -0.000984
      7.07435     12.63492     13.77886        -0.005126     -0.000367      0.001787
      3.92045      4.84597      9.39767         0.000330      0.002800     -0.003031
      6.22424      7.50725      4.19856        -0.000435      0.001083     -0.003015
      3.10278      9.03590      5.04729         0.000304      0.000527      0.000817
      6.24970      1.63016      0.89867        -0.003141      0.000301      0.000207
      3.12163      3.09674      1.72192        -0.000639     -0.002501      0.004379
      6.23080      4.56259      2.55243         0.001785     -0.001687     -0.000600
      3.10353      6.02957      3.37061         0.008560      0.000241     -0.003945
      3.95125     14.15377     14.61916         0.001459     -0.000205     -0.001217
      7.06836      9.58692     12.06282         0.000042     -0.000147      0.001388
      3.95250     11.10281     12.92511         0.000078      0.000003      0.000838
      6.22294     10.55229      5.89440        -0.000373     -0.001407      0.000918
      3.10613     12.07869      6.74780         0.000053      0.000728     -0.000984
      3.13678      0.13744      0.07108        -0.000041     -0.001272     -0.002054
 -----------------------------------------------------------------------------------
    total drift:                               -0.022156      0.022040      0.044792
```

Strain 3 reversed is ε₃ = −1%.

```
point 1
DAV:  33    -0.469971076811E+03    0.14871E-05   -0.32120E-06  8312   0.338E-02
   1 F= -.46997108E+03 E0= -.46997108E+03  d E =-.339425E-53  mag=    16.0000
  in kB      -0.34456    -0.05902     5.00524    -0.16557     0.69064     0.67803
  largest force 115.0 meV/Å
point 2
DAV:  24    -0.469992262447E+03   -0.86619E-06   -0.24029E-06  7320   0.366E-02
   1 F= -.46999226E+03 E0= -.46999226E+03  d E =-.927245E-31  mag=    16.0000
  in kB      -3.28558    -2.02132    -2.11730    -0.19254     0.33763    -0.07562
  largest force 16.1 meV/Å
point 3
DAV:  12    -0.469992695972E+03   -0.13002E-05   -0.59350E-06  8840   0.789E-02
   1 F= -.46999270E+03 E0= -.46999270E+03  d E =-.186014E-18  mag=    16.0000
  in kB      -4.08210    -2.98755    -2.60106    -0.13690     0.41599    -0.04932
  largest force 25.0 meV/Å
point 4
DAV:  12    -0.469992576976E+03   -0.26027E-05   -0.87347E-06  9688   0.619E-02
   1 F= -.46999258E+03 E0= -.46999258E+03  d E =-.121089E-11  mag=    16.0000
  in kB      -3.98132    -2.86393    -2.38328    -0.14863     0.41578    -0.04248
  largest force 37.4 meV/Å
point 5
DAV:  15    -0.469992516735E+03    0.24836E-05   -0.72200E-06  9120   0.365E-02
   1 F= -.46999252E+03 E0= -.46999252E+03  d E =-.865713-110  mag=    16.0000
  in kB      -4.42895    -3.25322    -2.95417    -0.15773     0.39451    -0.04424
  largest force 20.0 meV/Å
point 6
DAV:  32    -0.469992694822E+03    0.13078E-05   -0.69396E-06  9112   0.401E-02
   1 F= -.46999269E+03 E0= -.46999269E+03  d E =-.123657E-43  mag=    16.0000
  in kB      -3.33884    -2.24691    -1.83477    -0.13124     0.41778    -0.04806
  largest force 9.7 meV/Å
point 7
DAV:  14    -0.469992615517E+03   -0.48499E-06   -0.21657E-06  7680   0.345E-02
   1 F= -.46999262E+03 E0= -.46999262E+03  d E =-.112847E-21  mag=    16.0000
  in kB      -3.31907    -2.22279    -1.89569    -0.16084     0.40773    -0.04204
  largest force 24.3 meV/Å
point 8
DAV:  14    -0.469992695392E+03   -0.12738E-05   -0.23707E-06  7368   0.259E-02
   1 F= -.46999270E+03 E0= -.46999270E+03  d E =-.316803E-36  mag=    16.0000
  in kB      -3.65836    -2.58338    -2.18622    -0.14501     0.42636    -0.03247
  largest force 28.8 meV/Å
point 9
DAV:  14    -0.469992637169E+03    0.44129E-06   -0.25320E-06  8024   0.380E-02
   1 F= -.46999264E+03 E0= -.46999264E+03  d E =-.167380E-27  mag=    16.0000
  in kB      -3.72068    -2.59088    -2.20610    -0.15119     0.40824    -0.05654
  largest force 27.1 meV/Å
point 10
DAV:  15    -0.469992665751E+03    0.72877E-06   -0.33190E-06  7616   0.250E-02
   1 F= -.46999267E+03 E0= -.46999267E+03  d E =-.104996E-20  mag=    16.0000
  in kB      -3.77908    -2.65090    -2.26780    -0.14561     0.40391    -0.05480
  largest force 33.5 meV/Å
point 11
DAV:  32    -0.469992694822E+03    0.13077E-05   -0.69396E-06  9112   0.401E-02
   1 F= -.46999269E+03 E0= -.46999269E+03  d E =-.123657E-43  mag=    16.0000
  in kB      -3.33884    -2.24691    -1.83477    -0.13124     0.41778    -0.04806
  largest force 9.7 meV/Å
point 12
DAV:  14    -0.469992615518E+03   -0.48611E-06   -0.21657E-06  7680   0.345E-02
   1 F= -.46999262E+03 E0= -.46999262E+03  d E =-.112847E-21  mag=    16.0000
  in kB      -3.31907    -2.22279    -1.89569    -0.16084     0.40773    -0.04204
  largest force 24.3 meV/Å
point 13
DAV:  14    -0.469992695392E+03   -0.12741E-05   -0.23707E-06  7368   0.259E-02
   1 F= -.46999270E+03 E0= -.46999270E+03  d E =-.316802E-36  mag=    16.0000
  in kB      -3.65835    -2.58337    -2.18621    -0.14501     0.42636    -0.03246
  largest force 28.8 meV/Å
point 14
DAV:  14    -0.469992637164E+03    0.44063E-06   -0.25321E-06  8024   0.380E-02
   1 F= -.46999264E+03 E0= -.46999264E+03  d E =-.167378E-27  mag=    16.0000
  in kB      -3.72065    -2.59086    -2.20608    -0.15119     0.40823    -0.05654
  largest force 27.1 meV/Å
point 15
DAV:  15    -0.469992665755E+03    0.72811E-06   -0.33197E-06  7616   0.250E-02
   1 F= -.46999267E+03 E0= -.46999267E+03  d E =-.104998E-20  mag=    16.0000
  in kB      -3.77895    -2.65076    -2.26766    -0.14562     0.40391    -0.05480
  largest force 33.5 meV/Å
point 16
DAV:  14    -0.469992724467E+03    0.21502E-06   -0.87305E-06 10056   0.393E-02
   1 F= -.46999272E+03 E0= -.46999272E+03  d E =-.540933E-16  mag=    16.0000
  in kB      -5.59668    -4.51190    -4.09187    -0.15055     0.40047    -0.03430
  largest force 40.0 meV/Å
point 17
DAV:  18    -0.469991795633E+03   -0.20835E-05   -0.56265E-06  8224   0.271E-02
   1 F= -.46999180E+03 E0= -.46999180E+03  d E =-.208115E-11  mag=    16.0000
  in kB      -3.72572    -2.68009    -2.30937    -0.13797     0.44395    -0.06313
  largest force 55.3 meV/Å
point 18
DAV:  15    -0.469992649770E+03   -0.14385E-05   -0.19755E-06  7560   0.271E-02
   1 F= -.46999265E+03 E0= -.46999265E+03  d E =-.161684-104  mag=    16.0000
  in kB      -3.29982    -2.20852    -1.82220    -0.14769     0.41493    -0.04455
  largest force 10.4 meV/Å
point 19
DAV:  14    -0.469992640840E+03   -0.63212E-06   -0.20923E-06  7440   0.297E-02
   1 F= -.46999264E+03 E0= -.46999264E+03  d E =-.307012E-97  mag=    16.0000
  in kB      -3.75398    -2.64934    -2.27124    -0.15635     0.41278    -0.05805
  largest force 25.8 meV/Å
point 20
DAV:  32    -0.469992694832E+03    0.12820E-05   -0.69494E-06  9112   0.401E-02
   1 F= -.46999269E+03 E0= -.46999269E+03  d E =-.123631E-43  mag=    16.0000
  in kB      -3.33936    -2.24742    -1.83526    -0.13124     0.41777    -0.04807
  largest force 9.7 meV/Å
point 21
DAV:  14    -0.469992615618E+03   -0.49423E-06   -0.21650E-06  7680   0.346E-02
   1 F= -.46999262E+03 E0= -.46999262E+03  d E =-.112802E-21  mag=    16.0000
  in kB      -3.31912    -2.22285    -1.89572    -0.16086     0.40773    -0.04204
  largest force 24.3 meV/Å
point 22
DAV:  34    -0.469992703107E+03   -0.18259E-05   -0.18174E-06  8520   0.426E-02
   1 F= -.46999270E+03 E0= -.46999270E+03  d E =-.376582E-72  mag=    16.0000
  in kB      -3.29458    -2.20329    -1.79681    -0.13274     0.40887    -0.05556
  largest force 8.9 meV/Å
point 23
DAV:  14    -0.469992693379E+03    0.27228E-06   -0.30668E-07  7470   0.836E-03
   1 F= -.46999269E+03 E0= -.46999269E+03  d E =-.767371E-48  mag=    16.0000
  in kB      -3.26928    -2.15605    -1.77147    -0.14291     0.40186    -0.05621
  largest force 8.9 meV/Å
```

The last point's cell, positions and forces are:

```
  volume of cell :     1127.86
      direct lattice vectors                 reciprocal lattice vectors
     6.239375000 -0.004582600  0.007297500     0.160260876 -0.031109678 -0.009628508
     2.323809300 11.969410500  0.005317800     0.000084587  0.083538706 -0.019861987
     1.604096800  3.589159500 15.102689600    -0.000077467 -0.000014383  0.066225018

 POSITION                                       TOTAL-FORCE (eV/Angst)
 -----------------------------------------------------------------------------------
      9.14367     13.27951     12.32678        -0.000154      0.001381     -0.000027
      7.26651     11.40763      7.81939        -0.000033      0.001051     -0.000834
      6.09464     14.77951     13.14902        -0.001609      0.000138      0.000519
      6.06111     11.77496     11.49206        -0.000419      0.001600     -0.000147
      5.04193     11.99368     14.67327        -0.000429     -0.000747     -0.000009
      4.09611     12.95715      8.69181        -0.001244      0.000062     -0.000909
      3.90670      5.92943     14.76749        -0.000307      0.000511     -0.000127
      1.91893      4.18382     10.42523        -0.000364      0.001050      0.000533
      5.90886      5.51333      8.00825         0.000434      0.000069     -0.000421
      6.93450      4.39291     14.00339        -0.000656      0.001019      0.000033
      4.90070      2.67606      9.59983         0.001607     -0.001186      0.001705
      4.92642      5.68743     11.25491        -0.001093      0.001272     -0.000857
      6.06254      8.70926      9.74720         0.000651      0.000925      0.000209
      5.02086      8.93381     13.02323        -0.000070     -0.000571      0.000200
      2.90294     10.25334     10.61217        -0.000362      0.000692     -0.000237
      2.93567      7.01880      8.83398        -0.001021      0.001453     -0.000955
      8.06218      7.37066     12.18756         0.000445     -0.000614      0.000181
      8.11896     10.47910     13.83879        -0.000271     -0.000620      0.000774
      8.30452     11.17703      4.59712         0.000199      0.000656     -0.000156
      6.48391      9.90558      0.39585        -0.000834     -0.000363      0.001055
      5.14841     12.73064      5.41861         0.000211      0.000835     -0.000859
      5.15842      9.64962      3.77837         0.000516      0.001005     -0.000111
      4.10656      9.88828      6.95265         0.000386     -0.001131      0.000800
      3.29897     11.49329      1.24422        -0.000900      0.000393      0.001069
      2.90786      4.00754      7.18162         0.001654     -0.000445      0.000261
      0.80914      2.43152      2.87245        -0.000484     -0.000073      0.001502
      5.44456      3.75480      0.49227         0.001072     -0.000119     -0.000048
      6.00961      2.31728      6.25021        -0.001317      0.000816      0.000082
      3.98226      0.98513      2.11208        -0.000908     -0.000012      0.001795
      3.90733      3.90275      3.70166        -0.001014     -0.000304      0.001197
      5.38050      6.67212      2.08735         0.001424      0.000611      0.000095
      4.09241      6.88651      5.24403         0.000023     -0.001295      0.001174
      2.09060      8.12987      2.98065         0.001601     -0.000069      0.000987
      2.31212      5.23528      1.30390         0.000816      0.000403     -0.000022
      7.05830      5.33827      4.51238         0.000321     -0.001999      0.001519
      7.25574      8.37422      6.10709         0.000196     -0.000666      0.000825
      6.21467     13.67215      7.50165         0.001116      0.000283     -0.001738
      7.02169      3.27956      8.35619        -0.001404     -0.005855      0.006585
      7.04870      6.41373     10.07764         0.003451      0.002537     -0.000962
      3.94501      7.98941     10.94438        -0.001330     -0.001009      0.001057
      7.09119     12.62507     13.49758         0.001705     -0.001276      0.000718
      3.91595      4.84672      9.21818         0.000770     -0.002575      0.001719
      6.21375      7.51200      4.12338         0.000082     -0.003024     -0.000766
      3.08826      9.04399      4.95406         0.000513      0.000551     -0.000573
      6.25367      1.62437      0.87766        -0.000312     -0.000193     -0.003794
      3.12212      3.09644      1.68518         0.003152      0.000327     -0.006902
      6.23130      4.56320      2.50363        -0.003907      0.001773      0.001258
      3.10328      6.03545      3.30801        -0.002643     -0.000371      0.001552
      3.96606     14.14278     14.32403        -0.000590      0.000365     -0.002022
      7.07883      9.57965     11.80986         0.000844     -0.000744      0.000398
      3.96654     11.09838     12.65435        -0.000141      0.001553     -0.002409
      6.20966     10.55937      5.78143        -0.000717      0.002483     -0.000894
      3.09208     12.08960      6.62026         0.000500      0.000541     -0.004101
      3.15202      0.13654      0.05117         0.000844     -0.001096      0.000078
 -----------------------------------------------------------------------------------
    total drift:                               -0.043924     -0.005329     -0.032452
```

Strain 4 is ε₄ = 1.5%.

```
point 1
DAV:  33    -0.469978678120E+03    0.20390E-05   -0.43124E-06  8704   0.660E-02
   1 F= -.46997868E+03 E0= -.46997868E+03  d E =-.235153E-38  mag=    15.9999
  in kB      -4.44148    -5.28738    -5.10098    -0.11384    -4.27669     0.19140
  largest force 52.3 meV/Å
point 2
DAV:  35    -0.469985119951E+03   -0.14218E-05   -0.26330E-05 11320   0.141E-01
   1 F= -.46998512E+03 E0= -.46998512E+03  d E =-.390410E-18  mag=    16.0000
  in kB      -6.83095    -9.38529    -6.14733     0.13445    -2.83863     0.13576
  largest force 17.1 meV/Å
point 3
DAV:  27    -0.469985155710E+03   -0.11655E-05   -0.82498E-06  9840   0.344E-02
   1 F= -.46998516E+03 E0= -.46998516E+03  d E =-.335640-102  mag=    15.9998
  in kB      -5.86522    -8.44379    -5.24492     0.16134    -2.77084     0.15160
  largest force 12.9 meV/Å
point 4
DAV:  12    -0.469985351488E+03    0.20919E-05   -0.74870E-06 10830   0.992E-02
   1 F= -.46998535E+03 E0= -.46998535E+03  d E =-.790814E-62  mag=    16.0000
  in kB      -6.80878    -9.08160    -6.55075     0.07949    -3.06934     0.14850
  largest force 19.8 meV/Å
point 5
DAV:  12    -0.469985527653E+03    0.11407E-05   -0.10636E-05 11535   0.736E-02
   1 F= -.46998553E+03 E0= -.46998553E+03  d E =-.503350E-45  mag=    16.0000
  in kB      -6.16236    -8.45312    -5.80096     0.10706    -3.01989     0.10715
  largest force 17.7 meV/Å
point 6
DAV:  17    -0.469985422931E+03   -0.22486E-05   -0.35831E-06  8280   0.260E-02
   1 F= -.46998542E+03 E0= -.46998542E+03  d E =-.290402E-37  mag=    16.0000
  in kB      -5.87782    -8.27183    -5.39540     0.12160    -2.90939     0.09377
  largest force 28.1 meV/Å
point 7
DAV:  14    -0.469985521437E+03   -0.21101E-05   -0.12669E-06  7770   0.221E-02
   1 F= -.46998552E+03 E0= -.46998552E+03  d E =-.145717E-34  mag=    16.0000
  in kB      -5.64701    -7.99297    -5.23905     0.11626    -2.97227     0.12652
  largest force 11.5 meV/Å
point 8
DAV:  14    -0.469985588243E+03    0.10603E-05   -0.20065E-06  6960   0.235E-02
   1 F= -.46998559E+03 E0= -.46998559E+03  d E =-.762054E-32  mag=    16.0000
  in kB      -5.73335    -8.02280    -5.34584     0.10201    -2.99518     0.09921
  largest force 12.1 meV/Å
point 9
DAV:  14    -0.469985548061E+03    0.43109E-06   -0.18186E-06  7065   0.210E-02
   1 F= -.46998555E+03 E0= -.46998555E+03  d E =-.174129E-30  mag=    16.0000
  in kB      -5.79909    -8.09687    -5.39474     0.11331    -2.97645     0.09510
  largest force 20.0 meV/Å
point 10
DAV:  14    -0.469985499342E+03    0.80719E-07   -0.25133E-06  7995   0.220E-02
   1 F= -.46998550E+03 E0= -.46998550E+03  d E =-.175935E-29  mag=    16.0000
  in kB      -5.90157    -8.31580    -5.47369     0.12071    -2.94724     0.12436
  largest force 9.8 meV/Å
point 11
DAV:  14    -0.469985563070E+03    0.50300E-06   -0.15141E-06  7200   0.190E-02
   1 F= -.46998556E+03 E0= -.46998556E+03  d E =-.409280E-28  mag=    16.0000
  in kB      -5.68890    -8.00274    -5.29847     0.10125    -2.99281     0.10797
  largest force 22.0 meV/Å
point 12
DAV:  14    -0.469985541445E+03   -0.45405E-06   -0.13357E-06  6720   0.179E-02
   1 F= -.46998554E+03 E0= -.46998554E+03  d E =-.317208E-27  mag=    16.0000
  in kB      -5.64533    -7.94870    -5.24370     0.10457    -2.98496     0.10472
  largest force 26.6 meV/Å
point 13
DAV:  14    -0.469985534285E+03    0.80331E-06   -0.15721E-06  7410   0.212E-02
   1 F= -.46998553E+03 E0= -.46998553E+03  d E =-.154563E-26  mag=    16.0000
  in kB      -5.70631    -8.09150    -5.25382     0.11723    -2.94708     0.12911
  largest force 22.7 meV/Å
point 14
DAV:  17    -0.469985605464E+03    0.70810E-07   -0.21134E-06  7380   0.135E-02
   1 F= -.46998561E+03 E0= -.46998561E+03  d E =-.134757E-25  mag=    16.0000
  in kB      -6.24954    -8.58982    -5.80050     0.11910    -2.98461     0.10590
  largest force 35.4 meV/Å
point 15
DAV:  14    -0.469985530675E+03    0.12417E-05   -0.31176E-06  7965   0.245E-02
   1 F= -.46998553E+03 E0= -.46998553E+03  d E =-.233260E-24  mag=    16.0000
  in kB      -5.85060    -8.12658    -5.46786     0.10571    -2.99449     0.08801
  largest force 27.6 meV/Å
point 16
DAV:  14    -0.469985539550E+03    0.12989E-05   -0.34923E-06  8250   0.210E-02
   1 F= -.46998554E+03 E0= -.46998554E+03  d E =-.594728E-24  mag=    16.0000
  in kB      -6.52554    -8.86029    -6.08867     0.10471    -2.96072     0.12094
  largest force 14.8 meV/Å
point 17
DAV:  16    -0.469985536459E+03    0.14962E-05   -0.15063E-06  6945   0.175E-02
   1 F= -.46998554E+03 E0= -.46998554E+03  d E =-.955393E-23  mag=    16.0000
  in kB      -5.63925    -8.01017    -5.19830     0.11398    -2.95235     0.11735
  largest force 13.1 meV/Å
point 18
DAV:  14    -0.469985576039E+03    0.86475E-06   -0.19772E-06  7425   0.226E-02
   1 F= -.46998558E+03 E0= -.46998558E+03  d E =-.524936E-22  mag=    16.0000
  in kB      -5.82647    -8.12847    -5.41328     0.10395    -2.97655     0.09835
  largest force 24.5 meV/Å
point 19
DAV:  14    -0.469985577744E+03    0.13137E-05   -0.20992E-06  7185   0.197E-02
   1 F= -.46998558E+03 E0= -.46998558E+03  d E =-.228163E-21  mag=    16.0000
  in kB      -5.99162    -8.30933    -5.58119     0.10086    -2.97997     0.10667
  largest force 27.7 meV/Å
point 20
DAV:  14    -0.469985486621E+03   -0.96444E-06   -0.19211E-06  6750   0.258E-02
   1 F= -.46998549E+03 E0= -.46998549E+03  d E =-.254745E-21  mag=    16.0000
  in kB      -5.69763    -8.10097    -5.23919     0.11978    -2.93803     0.13915
  largest force 19.2 meV/Å
point 21
DAV:  14    -0.469985487893E+03   -0.49768E-07   -0.41469E-07  6000   0.899E-03
   1 F= -.46998549E+03 E0= -.46998549E+03  d E =-.441750E-21  mag=    16.0000
  in kB      -5.63575    -8.03227    -5.18365     0.11337    -2.94132     0.13621
  largest force 10.1 meV/Å
```

The last point's cell, positions and forces are:

```
  volume of cell :     1139.18
      direct lattice vectors                 reciprocal lattice vectors
     6.239375000 -0.004527300  0.007336800     0.160260876 -0.031039933 -0.009299423
     2.323809300 11.969450800  0.095142100     0.000084586  0.083690888 -0.020291049
     1.604096800  3.703573800 15.282160700    -0.000077466 -0.000506132  0.065566564

 POSITION                                       TOTAL-FORCE (eV/Angst)
 -----------------------------------------------------------------------------------
      9.12885     13.39700     12.57321        -0.000035     -0.001503      0.003940
      7.28088     11.44205      7.95923         0.000720      0.001947     -0.002261
      6.07770     14.90329     13.41572         0.001496     -0.003491      0.003683
      6.04706     11.88506     11.72046        -0.001386      0.001047      0.003131
      5.02550     12.09892     14.90169         0.001196      0.001155      0.004467
      4.10918     13.00156      8.85235         0.000953      0.001390     -0.003070
      3.89809      6.06090     14.98224         0.001597     -0.001249     -0.002931
      1.92199      4.24471     10.54139         0.000229      0.003045     -0.000463
      5.91797      5.58782      8.14860        -0.000608     -0.001920     -0.000535
      6.91949      4.52222     14.20277         0.001405     -0.001317     -0.001515
      4.90761      2.73132      9.69507         0.002252      0.001588     -0.001232
      4.92450      5.75688     11.39523        -0.001728      0.003991     -0.001585
      6.05935      8.79985      9.93708        -0.000256      0.000928      0.002168
      5.01140      9.02531     13.21090         0.000290      0.000779      0.002732
      2.89115     10.35388     10.82351         0.000679     -0.000650      0.003050
      2.93838      7.09891      8.99602        -0.003275     -0.001058      0.000387
      8.05709      7.45131     12.35489         0.000223      0.002520      0.001257
      8.10558     10.57960     14.05021        -0.001058      0.001282      0.002517
      8.31818     11.21774      4.73725         0.001216     -0.001969     -0.000078
      6.46813      9.90189      0.46281         0.001812      0.000245      0.005994
      5.16116     12.77610      5.58058         0.000403     -0.001955     -0.002739
      5.17138      9.68653      3.89599        -0.000063     -0.002300     -0.000389
      4.12103      9.91366      7.07288         0.001497     -0.000216      0.000115
      3.28504     11.49498      1.33513         0.001731      0.001125      0.002539
      2.92020      4.07361      7.29734         0.000985     -0.002496      0.000765
      0.80176      2.44037      2.90806         0.000139      0.001634     -0.000634
      5.44227      3.77629      0.53998         0.000581     -0.001756     -0.002873
      6.02475      2.37131      6.34294        -0.000347     -0.002216     -0.001485
      3.97011      0.99040      2.13383         0.001736      0.002178      0.001086
      3.90633      3.91589      3.75036        -0.000873      0.001028      0.000725
      5.38982      6.70117      2.16590        -0.000655     -0.001827      0.000371
      4.10099      6.90404      5.32322        -0.001864      0.001175      0.000134
      2.10230      8.16242      3.07790        -0.001924     -0.001290     -0.000218
      2.31580      5.25947      1.36464        -0.000737     -0.001879     -0.001372
      7.06315      5.35300      4.57537        -0.000371      0.000750      0.001513
      7.26650      8.39647      6.20639         0.001042      0.000157      0.000180
      6.22938     13.72274      7.67213         0.001925     -0.000942     -0.002077
      7.03251      3.33872      8.46087        -0.000670      0.000021     -0.000437
      7.04993      6.48916     10.23313        -0.001841      0.003727     -0.002581
      3.94134      8.07527     11.11879        -0.004822      0.000328      0.001090
      7.07504     12.73857     13.73402         0.000233      0.000807      0.010040
      3.92217      4.91455      9.34529        -0.002456      0.001051     -0.001385
      6.22327      7.53730      4.21217        -0.000428      0.000404     -0.004052
      3.10034      9.07289      5.06431         0.001317     -0.000168     -0.002570
      6.24625      1.63765      0.90376         0.005823     -0.000399     -0.004543
      3.11908      3.11127      1.72606         0.005438     -0.000059     -0.006862
      6.23189      4.58197      2.55975        -0.004704     -0.004571     -0.003310
      3.10754      6.05711      3.37666        -0.007236     -0.000159     -0.003919
      3.95157     14.26254     14.58002         0.000155      0.000587      0.000425
      7.07072      9.67647     12.01309         0.000638     -0.000092      0.000574
      3.95461     11.20271     12.87340         0.001471     -0.001585      0.001459
      6.22131     10.59433      5.91089        -0.000876      0.001401      0.000304
      3.10378     12.12574      6.77556        -0.000240      0.000672      0.000615
      3.13784      0.14368      0.06363        -0.000728      0.000104     -0.000146
 -----------------------------------------------------------------------------------
    total drift:                               -0.034418      0.029272     -0.034114
```

Strain 4 reversed is ε₄ = −1.5%.

```
point 1
DAV:  28    -0.469979990985E+03    0.81917E-06   -0.26055E-05 10416   0.527E-02
   1 F= -.46997999E+03 E0= -.46997999E+03  d E =-.313584E-51  mag=    16.0000
  in kB      -4.33509    -3.44634    -3.75424     0.18331     4.39307    -0.03388
  largest force 52.1 meV/Å
point 2
DAV:  29    -0.469986528034E+03   -0.78123E-06   -0.65909E-06  8664   0.208E-02
   1 F= -.46998653E+03 E0= -.46998653E+03  d E =-.209385E-22  mag=    16.0000
  in kB      -3.48222    -0.65700    -4.22771    -0.17570     2.74977    -0.11315
  largest force 21.8 meV/Å
point 3
DAV:  29    -0.469986542865E+03   -0.17495E-05   -0.57184E-06  9345   0.700E-02
   1 F= -.46998654E+03 E0= -.46998654E+03  d E =-.692313E-90  mag=    15.9999
  in kB      -3.37625    -0.57682    -4.11522    -0.16024     2.76753    -0.10495
  largest force 18.1 meV/Å
point 4
DAV:  15    -0.469986957568E+03    0.26867E-05   -0.28878E-06  8040   0.487E-02
   1 F= -.46998696E+03 E0= -.46998696E+03  d E =-.261720E-53  mag=    16.0000
  in kB      -3.27499    -0.85712    -3.66156    -0.02387     3.13572    -0.12460
  largest force 15.0 meV/Å
point 5
DAV:   9    -0.469986915602E+03   -0.23865E-05   -0.15946E-05 14145   0.378E-02
   1 F= -.46998692E+03 E0= -.46998692E+03  d E =-.107725E-44  mag=    16.0000
  in kB      -3.58561    -1.12368    -3.94896    -0.05301     3.10962    -0.15259
  largest force 12.9 meV/Å
point 6
DAV:  14    -0.469986880119E+03   -0.39797E-06   -0.14766E-06  7785   0.212E-02
   1 F= -.46998688E+03 E0= -.46998688E+03  d E =-.172135E-37  mag=    16.0000
  in kB      -3.81098    -1.27285    -4.29294    -0.10201     3.01889    -0.17080
  largest force 23.3 meV/Å
point 7
DAV:  14    -0.469987181163E+03   -0.87181E-06   -0.16653E-06  7485   0.213E-02
   1 F= -.46998718E+03 E0= -.46998718E+03  d E =-.314966E-32  mag=    16.0000
  in kB      -3.53298    -0.98293    -4.00449    -0.09248     3.00857    -0.15630
  largest force 13.8 meV/Å
point 8
DAV:  14    -0.469987127481E+03   -0.14011E-05   -0.17017E-06  7530   0.202E-02
   1 F= -.46998713E+03 E0= -.46998713E+03  d E =-.154767E-28  mag=    16.0000
  in kB      -3.49305    -1.01115    -3.91751    -0.07749     3.06101    -0.15334
  largest force 23.0 meV/Å
point 9
DAV:  14    -0.469987207537E+03   -0.61475E-06   -0.15984E-06  7125   0.208E-02
   1 F= -.46998721E+03 E0= -.46998721E+03  d E =-.101837E-25  mag=    16.0000
  in kB      -3.53626    -1.02028    -3.98245    -0.09141     3.03893    -0.15744
  largest force 20.6 meV/Å
point 10
DAV:  27    -0.469987199350E+03   -0.12064E-05   -0.76760E-06  9825   0.382E-02
   1 F= -.46998720E+03 E0= -.46998720E+03  d E =-.799946E-13  mag=    15.9999
  in kB      -3.71818    -1.18018    -4.20373    -0.08079     3.04410    -0.13673
  largest force 6.1 meV/Å
point 11
DAV:  14    -0.469986998548E+03   -0.20970E-05   -0.47651E-06  8565   0.427E-02
   1 F= -.46998700E+03 E0= -.46998700E+03  d E =-.444453E-55  mag=    16.0000
  in kB      -3.62097    -1.13523    -4.13926    -0.10559     2.99890    -0.12119
  largest force 8.5 meV/Å
point 12
DAV:  16    -0.469987255072E+03    0.14408E-05   -0.14486E-06  7440   0.213E-02
   1 F= -.46998726E+03 E0= -.46998726E+03  d E =-.714657E-40  mag=    16.0000
  in kB      -4.34119    -1.85612    -4.84178    -0.08911     3.01982    -0.15271
  largest force 19.5 meV/Å
point 13
DAV:  14    -0.469987030962E+03    0.11500E-06   -0.20940E-06  7575   0.188E-02
   1 F= -.46998703E+03 E0= -.46998703E+03  d E =-.581895E-34  mag=    16.0000
  in kB      -3.49772    -1.06600    -3.96282    -0.07544     3.04883    -0.13182
  largest force 23.8 meV/Å
point 14
DAV:  14    -0.469987161704E+03   -0.12420E-06   -0.26254E-06  7965   0.222E-02
   1 F= -.46998716E+03 E0= -.46998716E+03  d E =-.251575E-30  mag=    16.0000
  in kB      -3.65029    -1.14331    -4.11421    -0.08460     3.03055    -0.13332
  largest force 25.9 meV/Å
point 15
DAV:  14    -0.469987158492E+03    0.18244E-05   -0.20576E-06  7350   0.251E-02
   1 F= -.46998716E+03 E0= -.46998716E+03  d E =-.156408E-27  mag=    16.0000
  in kB      -3.62625    -1.12212    -4.09712    -0.09009     3.02886    -0.12646
  largest force 22.6 meV/Å
point 16
DAV:  14    -0.469987184521E+03    0.78035E-06   -0.14957E-06  7245   0.181E-02
   1 F= -.46998718E+03 E0= -.46998718E+03  d E =-.187775E-24  mag=    16.0000
  in kB      -3.64935    -1.14321    -4.11387    -0.08813     3.02974    -0.13468
  largest force 24.8 meV/Å
point 17
DAV:  18    -0.469987138812E+03    0.39296E-06   -0.12696E-06  6750   0.164E-02
   1 F= -.46998714E+03 E0= -.46998714E+03  d E =-.107784E-21  mag=    16.0000
  in kB      -3.50515    -0.97725    -3.96521    -0.08993     3.03132    -0.14814
  largest force 13.5 meV/Å
point 18
DAV:  14    -0.469987228161E+03    0.14192E-05   -0.25134E-06  7350   0.240E-02
   1 F= -.46998723E+03 E0= -.46998723E+03  d E =-.623103E-20  mag=    16.0000
  in kB      -3.95726    -1.42349    -4.42355    -0.09284     3.02340    -0.14261
  largest force 22.2 meV/Å
point 19
DAV:  14    -0.469987166493E+03   -0.11167E-05   -0.20509E-06  7335   0.226E-02
   1 F= -.46998717E+03 E0= -.46998717E+03  d E =-.200493E-18  mag=    16.0000
  in kB      -3.58035    -1.07208    -4.02298    -0.07967     3.03435    -0.13313
  largest force 30.5 meV/Å
point 20
DAV:  14    -0.469987148052E+03   -0.21758E-05   -0.22804E-06  7680   0.263E-02
   1 F= -.46998715E+03 E0= -.46998715E+03  d E =-.403284E-17  mag=    16.0000
  in kB      -3.54596    -0.99965    -3.99883    -0.09364     3.03623    -0.15341
  largest force 17.6 meV/Å
point 21
DAV:  14    -0.469987194881E+03    0.42937E-06   -0.20065E-06  7395   0.210E-02
   1 F= -.46998719E+03 E0= -.46998719E+03  d E =-.360158E-16  mag=    16.0000
  in kB      -3.79722    -1.22635    -4.26890    -0.09152     3.00823    -0.14954
  largest force 13.7 meV/Å
point 22
DAV:  14    -0.469987187969E+03   -0.11612E-07   -0.32444E-07  6000   0.809E-03
   1 F= -.46998719E+03 E0= -.46998719E+03  d E =-.155444E-15  mag=    16.0000
  in kB      -3.57370    -1.00099    -4.04309    -0.09470     3.01222    -0.14553
  largest force 7.8 meV/Å
point 23
DAV:  14    -0.469987188227E+03   -0.12704E-07   -0.97232E-08  6000   0.437E-03
   1 F= -.46998719E+03 E0= -.46998719E+03  d E =-.237741E-15  mag=    16.0000
  in kB      -3.56988    -0.99688    -4.03805    -0.09549     3.01240    -0.14598
  largest force 7.4 meV/Å
```

The last point's cell, positions and forces are:

```
  volume of cell :     1139.18
      direct lattice vectors                 reciprocal lattice vectors
     6.239375000 -0.004637900  0.007405600     0.160260876 -0.031182924 -0.009766094
     2.323809300 11.969370200 -0.084399100     0.000084587  0.083395921 -0.019037898
     1.604096800  3.474745200 15.228323300    -0.000077467  0.000477365  0.065566348

 POSITION                                       TOTAL-FORCE (eV/Angst)
 -----------------------------------------------------------------------------------
      9.13329     13.17923     12.36842         0.001457     -0.000605     -0.001212
      7.27207     11.35700      7.80260         0.000329     -0.001753      0.001159
      6.08543     14.67286     13.18405         0.000246      0.000891     -0.001835
      6.05208     11.67985     11.53519         0.001243     -0.000437      0.000179
      5.03266     11.88618     14.72185         0.000973     -0.001132     -0.000618
      4.10226     12.89719      8.66756         0.000862     -0.000864      0.000704
      3.90534      5.80861     14.88394        -0.000450      0.000201     -0.001622
      1.92295      4.11199     10.48512         0.000097     -0.001853     -0.000847
      5.90953      5.44641      8.05777         0.000885      0.001906      0.001077
      6.93024      4.27750     14.12484         0.001034      0.000017     -0.002051
      4.90477      2.60837      9.66214         0.000467     -0.000797     -0.000917
      4.92560      5.61093     11.31110         0.001812     -0.000873      0.000121
      6.06092      8.63197      9.79301         0.000403      0.000807     -0.000430
      5.01205      8.83760     13.07681         0.001266     -0.001826     -0.000751
      2.89577     10.16894     10.65506         0.000730      0.001384     -0.000687
      2.93206      6.94777      8.87954         0.001654      0.001014      0.001010
      8.06076      7.28335     12.24486         0.001216     -0.000862     -0.001197
      8.11008     10.37880     13.89084         0.001252     -0.001828      0.000822
      8.31192     11.13734      4.57369        -0.000128      0.000076      0.001675
      6.47324      9.90731      0.31757         0.000706     -0.000365     -0.002371
      5.15550     12.68460      5.38561         0.000282      0.000662      0.003076
      5.16570      9.61666      3.75807        -0.000605      0.000432      0.001845
      4.11414      9.84323      6.93881        -0.000550     -0.000638      0.001175
      3.29086     11.48759      1.16174         0.000631      0.000075     -0.001253
      2.90945      3.94664      7.23224         0.000206      0.001779      0.000865
      0.80591      2.41664      2.87197         0.000232     -0.000841     -0.000792
      5.44751      3.74270      0.47973        -0.000346      0.000596     -0.000908
      6.01576      2.26643      6.30353         0.000353      0.000526      0.002218
      3.97564      0.97385      2.11475         0.000160     -0.000595     -0.000951
      3.90793      3.88237      3.69671         0.000317     -0.000297      0.000453
      5.38769      6.65165      2.06837        -0.000584      0.000337     -0.000762
      4.10003      6.85368      5.23329        -0.000436     -0.000960      0.001355
      2.09843      8.10265      2.96247        -0.000781      0.000270      0.000466
      2.31824      5.21834      1.28846        -0.000879      0.000790     -0.001013
      7.06192      5.31149      4.50452         0.000197     -0.000837      0.000738
      7.26388      8.33502      6.09365        -0.000885     -0.000299      0.001099
      6.22134     13.61797      7.46820        -0.001053      0.000860     -0.003217
      7.02503      3.21506      8.41579        -0.000146      0.000151     -0.001068
      7.04832      6.33849     10.13189        -0.000728      0.000419      0.000437
      3.94137      7.90933     10.98931         0.000168     -0.001268      0.000576
      7.08044     12.52194     13.54247        -0.000103      0.000210      0.003627
      3.91781      4.77742      9.27060         0.000304      0.000202     -0.001481
      6.22138      7.48250      4.10630        -0.002281      0.000010     -0.001951
      3.09674      9.00738      4.93871        -0.002847     -0.000402     -0.006810
      6.25239      1.61562      0.87438        -0.000578      0.002602      0.003659
      3.12402      3.08261      1.67738        -0.003582      0.003503      0.003285
      6.23348      4.54507      2.49357        -0.005570      0.000374      0.000232
      3.10645      6.01102      3.29627        -0.002748     -0.000366      0.001676
      3.95710     14.03096     14.36759         0.000444      0.000121      0.001780
      7.07259      9.48661     11.86341         0.000863      0.000218      0.000740
      3.95809     11.00110     12.69954         0.001021     -0.001866      0.000846
      6.21564     10.51651      5.76579         0.001412      0.000910     -0.003408
      3.09789     12.04147      6.59660         0.001718      0.001267     -0.001134
      3.14753      0.13465      0.04905         0.000337     -0.001049      0.002391
 -----------------------------------------------------------------------------------
    total drift:                               -0.043984     -0.007951     -0.019434
```

Strain 5 is ε₅ = 1.5%.

```
point 1
DAV:  31    -0.469980938609E+03    0.16777E-05   -0.72703E-06  8808   0.406E-02
   1 F= -.46998094E+03 E0= -.46998094E+03  d E =-.431596E-20  mag=    16.0000
  in kB      -5.12148    -5.04034    -5.33018     0.02415     0.13388    -4.08083
  largest force 60.0 meV/Å
point 2
DAV:  29    -0.469993677935E+03   -0.21692E-05   -0.19226E-05  9656   0.325E-02
   1 F= -.46999368E+03 E0= -.46999368E+03  d E =-.880967E-16  mag=    16.0000
  in kB      -4.84076    -4.39969    -4.40605    -1.53440     0.13227    -1.14589
  largest force 17.5 meV/Å
point 3
DAV:  26    -0.469994251957E+03    0.14854E-05   -0.37144E-06  7064   0.200E-02
   1 F= -.46999425E+03 E0= -.46999425E+03  d E =-.894832-104  mag=    16.0000
  in kB      -5.07723    -4.78855    -4.80141    -1.32832     0.12367    -1.54633
  largest force 28.7 meV/Å
point 4
DAV:  19    -0.469994128586E+03   -0.97974E-06   -0.54248E-06  7904   0.296E-02
   1 F= -.46999413E+03 E0= -.46999413E+03  d E =-.268905E-91  mag=    16.0000
  in kB      -5.21973    -4.90943    -4.98514    -1.17100     0.10692    -1.87022
  largest force 8.4 meV/Å
point 5
DAV:  14    -0.469994269572E+03   -0.81347E-06   -0.18100E-06  7424   0.319E-02
   1 F= -.46999427E+03 E0= -.46999427E+03  d E =-.179989E-86  mag=    16.0000
  in kB      -5.60869    -5.31017    -5.31724    -1.26493     0.11906    -1.68291
  largest force 19.5 meV/Å
point 6
DAV:  28    -0.469994116537E+03   -0.20463E-06   -0.25709E-05 10104   0.685E-02
   1 F= -.46999412E+03 E0= -.46999412E+03  d E =-.810093-103  mag=    15.9999
  in kB      -4.87259    -4.61298    -4.65813    -1.14531     0.15856    -1.85204
  largest force 13.8 meV/Å
point 7
DAV:  19    -0.469994249595E+03    0.22316E-05   -0.24688E-06  7776   0.595E-02
   1 F= -.46999425E+03 E0= -.46999425E+03  d E =-.465348E-39  mag=    16.0000
  in kB      -5.31145    -5.01337    -5.04154    -1.29659     0.09634    -1.58932
  largest force 22.0 meV/Å
point 8
DAV:  17    -0.469994292590E+03   -0.12332E-05   -0.29087E-06  7448   0.267E-02
   1 F= -.46999429E+03 E0= -.46999429E+03  d E =-.371431E-16  mag=    16.0000
  in kB      -5.00801    -4.66039    -4.71891    -1.28077     0.10143    -1.62626
  largest force 12.5 meV/Å
point 9
DAV:  20    -0.469994089351E+03    0.11324E-05   -0.25855E-05 13480   0.903E-02
   1 F= -.46999409E+03 E0= -.46999409E+03  d E =-.276453E-22  mag=    16.0000
  in kB      -6.59192    -6.22315    -6.24935    -1.23291     0.11470    -1.75528
  largest force 22.6 meV/Å
point 10
DAV:  32    -0.469994297352E+03   -0.14562E-05   -0.84722E-06  8816   0.322E-02
   1 F= -.46999430E+03 E0= -.46999430E+03  d E =-.899854E-45  mag=    16.0000
  in kB      -4.99078    -4.65419    -4.66340    -1.26635     0.09691    -1.61783
  largest force 6.2 meV/Å
point 11
DAV:  15    -0.469994402708E+03   -0.77741E-06   -0.30687E-06  7872   0.289E-02
   1 F= -.46999440E+03 E0= -.46999440E+03  d E =-.176006E-28  mag=    16.0000
  in kB      -9.56502    -9.26308    -9.30131    -1.25723     0.13424    -1.70359
  largest force 44.7 meV/Å
point 12
DAV:  14    -0.469994119519E+03   -0.11241E-05   -0.75501E-06  9384   0.845E-02
   1 F= -.46999412E+03 E0= -.46999412E+03  d E =-.501281E-15  mag=    16.0000
  in kB      -4.48140    -4.19250    -4.21637    -1.23626     0.14677    -1.72390
  largest force 32.1 meV/Å
point 13
DAV:  14    -0.469994264826E+03    0.67378E-06   -0.25075E-06  7992   0.297E-02
   1 F= -.46999426E+03 E0= -.46999426E+03  d E =-.161459-108  mag=    16.0000
  in kB      -5.32139    -5.01404    -5.06439    -1.26388     0.12627    -1.69162
  largest force 20.3 meV/Å
point 14
DAV:  14    -0.469994371622E+03   -0.21387E-06   -0.35198E-06  6832   0.182E-02
   1 F= -.46999437E+03 E0= -.46999437E+03  d E =-.799877E-99  mag=    16.0000
  in kB      -5.18432    -4.87295    -4.90197    -1.26049     0.12569    -1.68192
  largest force 15.7 meV/Å
point 15
DAV:  32    -0.469994297351E+03   -0.14555E-05   -0.84722E-06  8816   0.322E-02
   1 F= -.46999430E+03 E0= -.46999430E+03  d E =-.899853E-45  mag=    16.0000
  in kB      -4.99078    -4.65419    -4.66340    -1.26635     0.09691    -1.61783
  largest force 6.2 meV/Å
point 16
DAV:  15    -0.469994402712E+03   -0.77854E-06   -0.30687E-06  7872   0.289E-02
   1 F= -.46999440E+03 E0= -.46999440E+03  d E =-.176007E-28  mag=    16.0000
  in kB      -9.56510    -9.26316    -9.30139    -1.25723     0.13424    -1.70359
  largest force 44.7 meV/Å
point 17
DAV:  14    -0.469994119674E+03   -0.12072E-05   -0.72363E-06  9408   0.810E-02
   1 F= -.46999412E+03 E0= -.46999412E+03  d E =-.500138E-15  mag=    16.0000
  in kB      -4.52561    -4.23542    -4.26003    -1.23711     0.14631    -1.72355
  largest force 29.7 meV/Å
point 18
DAV:  14    -0.469994264990E+03    0.72589E-06   -0.25328E-06  8032   0.301E-02
   1 F= -.46999426E+03 E0= -.46999426E+03  d E =-.162761-108  mag=    16.0000
  in kB      -5.32726    -5.01933    -5.07020    -1.26383     0.12622    -1.69150
  largest force 20.2 meV/Å
point 19
DAV:  32    -0.469994297351E+03   -0.14556E-05   -0.84722E-06  8816   0.322E-02
   1 F= -.46999430E+03 E0= -.46999430E+03  d E =-.899853E-45  mag=    16.0000
  in kB      -4.99078    -4.65419    -4.66340    -1.26635     0.09691    -1.61782
  largest force 6.2 meV/Å
point 20
DAV:  15    -0.469994402748E+03   -0.78903E-06   -0.30677E-06  7872   0.290E-02
   1 F= -.46999440E+03 E0= -.46999440E+03  d E =-.176016E-28  mag=    16.0000
  in kB      -9.56598    -9.26403    -9.30226    -1.25724     0.13425    -1.70359
  largest force 44.7 meV/Å
point 21
DAV:  14    -0.469994119401E+03   -0.10910E-05   -0.74843E-06  9352   0.843E-02
   1 F= -.46999412E+03 E0= -.46999412E+03  d E =-.501465E-15  mag=    16.0000
  in kB      -4.47712    -4.18832    -4.21219    -1.23621     0.14674    -1.72399
  largest force 32.1 meV/Å
point 22
DAV:  14    -0.469994264511E+03    0.65519E-06   -0.25383E-06  8000   0.288E-02
   1 F= -.46999426E+03 E0= -.46999426E+03  d E =-.166824-108  mag=    16.0000
  in kB      -5.29511    -4.98709    -5.03791    -1.26375     0.12629    -1.69152
  largest force 20.7 meV/Å
point 23
DAV:  18    -0.469994296769E+03    0.89938E-06   -0.88717E-06  8184   0.487E-02
   1 F= -.46999430E+03 E0= -.46999430E+03  d E =-.217415E-98  mag=    16.0000
  in kB      -5.10141    -4.75900    -4.81573    -1.27891     0.10142    -1.62934
  largest force 10.3 meV/Å
point 24
DAV:  32    -0.469994297351E+03   -0.14555E-05   -0.84722E-06  8816   0.322E-02
   1 F= -.46999430E+03 E0= -.46999430E+03  d E =-.899853E-45  mag=    16.0000
  in kB      -4.99078    -4.65419    -4.66340    -1.26635     0.09691    -1.61783
  largest force 6.2 meV/Å
point 25
DAV:  14    -0.469994291589E+03    0.26776E-08   -0.77354E-07  7584   0.125E-02
   1 F= -.46999429E+03 E0= -.46999429E+03  d E =-.150030E-30  mag=    16.0000
  in kB      -4.92575    -4.58514    -4.62711    -1.27317     0.10478    -1.62234
  largest force 6.1 meV/Å
```

The last point's cell, positions and forces are:

```
  volume of cell :     1139.18
      direct lattice vectors                 reciprocal lattice vectors
     6.239430300 -0.004582600  0.054166500     0.160341386 -0.031109678 -0.010734783
     2.323849600 11.969410500  0.022800100     0.000232075  0.083538706 -0.019665108
     1.718511100  3.589159500 15.267272700    -0.000569219 -0.000014383  0.065567037

 POSITION                                       TOTAL-FORCE (eV/Angst)
 -----------------------------------------------------------------------------------
      9.24053     13.28481     12.53344        -0.000011     -0.000566      0.001241
      7.31967     11.40125      7.94219         0.000488     -0.000632     -0.001098
      6.19763     14.78747     13.34139        -0.001459      0.000396      0.000678
      6.15132     11.78250     11.66867        -0.000156     -0.000915     -0.000003
      5.12463     11.99128     14.84619         0.000777      0.000966     -0.001995
      4.15511     12.95067      8.79675         0.002295     -0.001127     -0.001540
      4.03486      5.93646     14.96212        -0.000767     -0.000004     -0.000250
      1.98306      4.17957     10.52937         0.000892      0.000093      0.001431
      5.98862      5.51623      8.14670        -0.000473     -0.000234     -0.000901
      7.05084      4.39759     14.21378        -0.000516      0.000185     -0.000064
      4.96085      2.66897      9.71773         0.001982      0.001844      0.000012
      4.98967      5.68358     11.38780         0.001865      0.000233     -0.000538
      6.14633      8.71509      9.90366        -0.001558      0.001003      0.000443
      5.09084      8.93217     13.17301         0.000800      0.000496      0.001756
      2.98608     10.26018     10.75238         0.000417      0.000496      0.000196
      3.01491      7.02398      8.95683        -0.001673     -0.001351     -0.000925
      8.13003      7.36731     12.35459         0.002191      0.001325      0.000917
      8.19586     10.47651     14.02479         0.000623      0.000133     -0.000016
      8.36376     11.18043      4.72341         0.001075     -0.001012      0.001053
      6.45879      9.90236      0.43298        -0.000152     -0.000262     -0.001424
      5.21519     12.73150      5.52845         0.000463     -0.001267     -0.000374
      5.21212      9.65366      3.87084        -0.000348     -0.000322      0.001020
      4.15249      9.88011      7.04100         0.000265      0.000458     -0.000598
      3.28585     11.48989      1.27002        -0.000323     -0.001393     -0.001134
      2.98495      4.01115      7.28925        -0.001307      0.000465      0.000159
      0.81334      2.42689      2.89333        -0.001182     -0.001702      0.000858
      5.46929      3.76152      0.55213        -0.002452     -0.000198     -0.000017
      6.08522      2.32030      6.37391        -0.001640     -0.001648     -0.000876
      3.97713      0.97996      2.14988        -0.000955     -0.002039      0.000038
      3.92282      3.89682      3.75354        -0.000272     -0.000919      0.000449
      5.42350      6.67904      2.16345        -0.000672      0.001516     -0.001083
      4.12526      6.87924      5.31432         0.001245      0.001440     -0.000962
      2.13994      8.13350      3.04176        -0.000501      0.000687      0.001093
      2.34796      5.24083      1.34933        -0.000577      0.000702     -0.000712
      7.08211      5.33035      4.59464         0.000185      0.001202     -0.000306
      7.29381      8.36701      6.20906         0.001948      0.000579     -0.001435
      6.28162     13.67111      7.62044        -0.000302      0.000304      0.001642
      7.09096      3.27632      8.49612         0.000244      0.002053      0.001565
      7.12116      6.41438     10.23151         0.006087     -0.000188     -0.000598
      4.01983      7.99189     11.07771         0.003751      0.000022     -0.000488
      7.17952     12.62849     13.68736         0.000659      0.000262      0.001765
      3.98751      4.84610      9.33712         0.000767      0.000163      0.001228
      6.25396      7.51082      4.20964         0.001301     -0.001347      0.000843
      3.13530      9.04215      5.02886        -0.000064     -0.001207      0.001084
      6.25877      1.62569      0.93462        -0.001358      0.002229     -0.002617
      3.13952      3.09689      1.72488        -0.005271      0.001810      0.001745
      6.25450      4.56381      2.57519        -0.003889      0.000214      0.001049
      3.13246      6.03275      3.36773        -0.005356     -0.001235     -0.000479
      4.06467     14.14414     14.49959         0.000584     -0.000114     -0.000875
      7.15997      9.58259     11.98261         0.000337      0.000222     -0.000130
      4.05004     11.10113     12.81000         0.000623     -0.001706     -0.000553
      6.26209     10.55707      5.89013         0.000160      0.000594      0.000257
      3.14945     12.08523      6.71546         0.001019     -0.000495     -0.000021
      3.14366      0.13777      0.07728         0.000193     -0.000207     -0.000511
 -----------------------------------------------------------------------------------
    total drift:                               -0.038595      0.005487     -0.004134
```

Strain 5 reversed is ε₅ = −1.5%.

```
point 1
DAV:  32    -0.469979997203E+03    0.67953E-06   -0.30632E-06  8208   0.288E-02
   1 F= -.46998000E+03 E0= -.46998000E+03  d E =-.274114E-39  mag=    16.0000
  in kB      -3.66769    -3.99512    -3.46544     0.02332    -0.11480     4.18654
  largest force 63.3 meV/Å
point 2
DAV:  26    -0.469991617283E+03   -0.11254E-05   -0.78620E-06  8704   0.266E-02
   1 F= -.46999162E+03 E0= -.46999162E+03  d E =-.688382E-22  mag=    16.0000
  in kB      -4.19245    -4.53631    -4.56640     1.45975    -0.16377     1.21927
  largest force 19.9 meV/Å
point 3
DAV:  13    -0.469992548526E+03   -0.27663E-07   -0.55745E-06  8600   0.492E-02
   1 F= -.46999255E+03 E0= -.46999255E+03  d E =-.310969E-16  mag=    16.0000
  in kB      -5.46932    -5.78774    -5.79024     1.25677    -0.12864     1.65822
  largest force 16.4 meV/Å
point 4
DAV:  12    -0.469992427774E+03   -0.28814E-06   -0.89755E-06  9800   0.876E-02
   1 F= -.46999243E+03 E0= -.46999243E+03  d E =-.136010E-11  mag=    16.0000
  in kB      -5.53274    -5.79889    -5.83584     1.21516    -0.10023     1.67490
  largest force 21.0 meV/Å
point 5
DAV:  14    -0.469992348902E+03    0.15624E-05   -0.53363E-06  8784   0.482E-02
   1 F= -.46999235E+03 E0= -.46999235E+03  d E =-.509837-101  mag=    16.0000
  in kB      -5.10333    -5.40277    -5.42359     1.27917    -0.11498     1.58446
  largest force 22.5 meV/Å
point 6
DAV:  14    -0.469992523049E+03    0.88103E-06   -0.26951E-06  8096   0.364E-02
   1 F= -.46999252E+03 E0= -.46999252E+03  d E =-.198340E-95  mag=    16.0000
  in kB      -4.90910    -5.19850    -5.22413     1.22526    -0.10870     1.67370
  largest force 14.1 meV/Å
point 7
DAV:  14    -0.469992554032E+03   -0.56918E-06   -0.20212E-06  6440   0.187E-02
   1 F= -.46999255E+03 E0= -.46999255E+03  d E =-.632055E-90  mag=    16.0000
  in kB      -4.57423    -4.86025    -4.87580     1.21744    -0.10943     1.69160
  largest force 27.4 meV/Å
point 8
DAV:  36    -0.469992541091E+03   -0.20034E-05   -0.11072E-05  8928   0.245E-02
   1 F= -.46999254E+03 E0= -.46999254E+03  d E =-.602323E-77  mag=    15.9998
  in kB      -4.08871    -4.37975    -4.37281     1.23104    -0.10962     1.68331
  largest force 4.4 meV/Å
point 9
DAV:  14    -0.469992573266E+03    0.16731E-05   -0.23800E-06  7960   0.409E-02
   1 F= -.46999257E+03 E0= -.46999257E+03  d E =-.344768E-39  mag=    16.0000
  in kB      -5.34916    -5.69042    -5.70495     1.20718    -0.12781     1.74449
  largest force 13.7 meV/Å
point 10
DAV:  14    -0.469992539440E+03   -0.50143E-06   -0.31035E-06  8000   0.306E-02
   1 F= -.46999254E+03 E0= -.46999254E+03  d E =-.173637E-20  mag=    16.0000
  in kB      -4.76654    -5.10129    -5.12851     1.19631    -0.12767     1.73802
  largest force 20.9 meV/Å
point 11
DAV:  14    -0.469992477473E+03   -0.12566E-05   -0.62265E-06  8624   0.311E-02
   1 F= -.46999248E+03 E0= -.46999248E+03  d E =-.417224E-31  mag=    16.0000
  in kB      -5.55812    -5.83936    -5.86159     1.22827    -0.10847     1.67552
  largest force 26.0 meV/Å
point 12
DAV:  14    -0.469992430231E+03   -0.18957E-06   -0.55134E-06  8696   0.434E-02
   1 F= -.46999243E+03 E0= -.46999243E+03  d E =-.518135E-21  mag=    16.0000
  in kB      -4.13658    -4.45354    -4.46279     1.22020    -0.13043     1.72659
  largest force 16.6 meV/Å
point 13
DAV:  14    -0.469992668220E+03    0.72730E-07   -0.14707E-05 11704   0.395E-02
   1 F= -.46999267E+03 E0= -.46999267E+03  d E =-.132404E-14  mag=    16.0000
  in kB      -7.82248    -8.10993    -8.14691     1.16950    -0.13429     1.77671
  largest force 22.3 meV/Å
point 14
DAV:  15    -0.469991400691E+03   -0.53218E-06   -0.23198E-06  8240   0.360E-02
   1 F= -.46999140E+03 E0= -.46999140E+03  d E =-.584251E-12  mag=    16.0000
  in kB      -2.90831    -3.18349    -3.31016     1.18883    -0.15127     1.69830
  largest force 72.8 meV/Å
point 15
DAV:  36    -0.469992541091E+03   -0.20029E-05   -0.11072E-05  8928   0.245E-02
   1 F= -.46999254E+03 E0= -.46999254E+03  d E =-.602323E-77  mag=    15.9998
  in kB      -4.08871    -4.37974    -4.37281     1.23104    -0.10962     1.68331
  largest force 4.4 meV/Å
point 16
DAV:  14    -0.469992573266E+03    0.16732E-05   -0.23800E-06  7960   0.409E-02
   1 F= -.46999257E+03 E0= -.46999257E+03  d E =-.344768E-39  mag=    16.0000
  in kB      -5.34917    -5.69043    -5.70496     1.20718    -0.12781     1.74449
  largest force 13.7 meV/Å
point 17
DAV:  14    -0.469992539439E+03   -0.50117E-06   -0.31034E-06  8000   0.306E-02
   1 F= -.46999254E+03 E0= -.46999254E+03  d E =-.173637E-20  mag=    16.0000
  in kB      -4.76654    -5.10129    -5.12851     1.19631    -0.12767     1.73801
  largest force 20.9 meV/Å
point 18
DAV:  14    -0.469992477471E+03   -0.12545E-05   -0.62253E-06  8624   0.311E-02
   1 F= -.46999248E+03 E0= -.46999248E+03  d E =-.417205E-31  mag=    16.0000
  in kB      -5.55783    -5.83907    -5.86130     1.22827    -0.10847     1.67553
  largest force 26.0 meV/Å
point 19
DAV:  14    -0.469992430287E+03   -0.21679E-06   -0.55681E-06  8704   0.437E-02
   1 F= -.46999243E+03 E0= -.46999243E+03  d E =-.518448E-21  mag=    16.0000
  in kB      -4.13751    -4.45458    -4.46396     1.22027    -0.13034     1.72651
  largest force 16.4 meV/Å
point 20
DAV:  14    -0.469992669293E+03    0.26984E-05   -0.11575E-05 10752   0.424E-02
   1 F= -.46999267E+03 E0= -.46999267E+03  d E =-.131659E-14  mag=    16.0000
  in kB      -7.63945    -7.93361    -7.97081     1.17219    -0.13500     1.77158
  largest force 22.3 meV/Å
point 21
DAV:  14    -0.469992517657E+03    0.21156E-05   -0.87777E-06  9944   0.753E-02
   1 F= -.46999252E+03 E0= -.46999252E+03  d E =-.369468E-12  mag=    16.0000
  in kB      -3.70091    -3.97808    -4.02348     1.21219    -0.10857     1.67591
  largest force 7.1 meV/Å
point 22
DAV:  14    -0.469992518999E+03   -0.14667E-06   -0.67938E-07  6144   0.104E-02
   1 F= -.46999252E+03 E0= -.46999252E+03  d E =-.491852E-11  mag=    16.0000
  in kB      -4.27021    -4.54845    -4.58758     1.21655    -0.10824     1.67634
  largest force 4.6 meV/Å
point 23
DAV:  14    -0.469992519721E+03   -0.19310E-07   -0.17019E-07  5856   0.612E-03
   1 F= -.46999252E+03 E0= -.46999252E+03  d E =-.226565-110  mag=    16.0000
  in kB      -4.29422    -4.57319    -4.61062     1.21807    -0.10791     1.67676
  largest force 4.2 meV/Å
```

The last point's cell, positions and forces are:

```
  volume of cell :     1139.18
      direct lattice vectors                 reciprocal lattice vectors
     6.239319700 -0.004582600 -0.039424100     0.160198396 -0.031109678 -0.008330735
     2.323769000 11.969410500 -0.012057100    -0.000062892  0.083538705 -0.019663839
     1.489682500  3.589159500 15.243211300     0.000414277 -0.000014383  0.065565875

 POSITION                                       TOTAL-FORCE (eV/Angst)
 -----------------------------------------------------------------------------------
      9.02474     13.28949     12.41338         0.000143     -0.000490     -0.002329
      7.23307     11.39957      7.81825        -0.000932      0.000574      0.000515
      5.96881     14.78623     13.26112         0.000668     -0.000477      0.000000
      5.94916     11.78474     11.59138         0.000467     -0.001037     -0.002284
      4.93583     11.99176     14.78391         0.000780     -0.000720     -0.003229
      4.05833     12.94890      8.72011        -0.003019     -0.000288      0.001808
      3.77058      5.93367     14.90139         0.002403     -0.001265      0.000406
      1.86222      4.17937     10.49419        -0.002684      0.000249      0.000405
      5.84044      5.51881      8.05745        -0.001979     -0.000476      0.001585
      6.80258      4.39966     14.11206         0.001316     -0.000638      0.001946
      4.85142      2.67077      9.63561        -0.001275      0.001148      0.002717
      4.85964      5.68696     11.31500        -0.001006     -0.001205      0.001121
      5.97487      8.72090      9.82527        -0.000948     -0.000913     -0.000394
      4.93294      8.93091     13.11375        -0.000295     -0.000432     -0.000566
      2.80257     10.26725     10.72792         0.000548     -0.002646     -0.001362
      2.85645      7.02534      8.91707        -0.000083     -0.001426      0.000094
      7.98686      7.37029     12.24167        -0.001265     -0.000568      0.000607
      8.02014     10.48008     13.91924        -0.001382      0.000218     -0.002102
      8.26445     11.17289      4.58711         0.000951      0.000952      0.000608
      6.48486      9.90688      0.35240        -0.001005     -0.001848     -0.002811
      5.10188     12.72755      5.43428         0.000254      0.002006      0.003078
      5.12146      9.64670      3.78443         0.000844      0.000879      0.000370
      4.08026      9.87669      6.97111        -0.001406      0.000776     -0.000795
      3.29283     11.49462      1.22849         0.000848     -0.002709      0.000403
      2.84597      4.01008      7.23794        -0.000220      0.000790      0.001966
      0.79438      2.43066      2.88532         0.001803     -0.000244      0.000611
      5.42073      3.75645      0.46549         0.003520     -0.000015      0.000364
      5.95851      2.31800      6.26980        -0.002343     -0.000320      0.001890
      3.97044      0.98570      2.09737         0.000912     -0.001453      0.000728
      3.88925      3.89997      3.69437         0.000954      0.000369     -0.001047
      5.34979      6.67081      2.07259         0.003761      0.001920     -0.000396
      4.07028      6.87660      5.24485         0.000788      0.001858      0.000129
      2.05653      8.12790      3.00062         0.001494      0.001462      0.000786
      2.28401      5.23548      1.30453         0.003282      0.001056     -0.001139
      7.03837      5.33191      4.48703         0.001398      0.001829     -0.000714
      7.23183      8.36341      6.09285         0.000489      0.000763     -0.000496
      6.17018     13.67123      7.51397         0.000137      0.000207      0.003060
      6.96717      3.27725      8.37951        -0.000228      0.000835     -0.000475
      6.97611      6.41643     10.13024        -0.001537     -0.000229     -0.000017
      3.86223      7.99636     11.02843        -0.000918     -0.001279      0.001022
      6.97827     12.63063     13.59429        -0.000891     -0.001209      0.001848
      3.85268      4.84709      9.27601        -0.000283      0.000169     -0.002007
      6.18548      7.50664      4.11043         0.000755      0.000429     -0.001235
      3.05742      9.03671      4.97500        -0.000230      0.000227      0.000003
      6.24154      1.62717      0.84226         0.001358      0.000698     -0.002208
      3.10594      3.09745      1.67659        -0.000302      0.000165      0.002539
      6.20959      4.56201      2.47746        -0.000295      0.001327     -0.000879
      3.07756      6.03241      3.30777        -0.002443      0.001560     -0.001206
      3.84591     14.14483     14.45525        -0.000443     -0.000736     -0.000303
      6.98485      9.58550     11.89167        -0.000797     -0.000644     -0.000935
      3.86435     11.10180     12.76959        -0.000189     -0.000434     -0.001885
      6.17347     10.55232      5.78705        -0.000449      0.001672     -0.000228
      3.05324     12.08267      6.65425        -0.001369      0.000694     -0.000326
      3.14665      0.14309      0.03324         0.000343     -0.001136      0.000760
 -----------------------------------------------------------------------------------
    total drift:                               -0.036410      0.023325     -0.024731
```

Strain 6 is ε₆ = 1.5%.

```
point 1
DAV:  32    -0.469980221368E+03    0.76719E-06   -0.33738E-06  8256   0.288E-02
   1 F= -.46998022E+03 E0= -.46998022E+03  d E =-.140193E-72  mag=    16.0000
  in kB      -3.98187    -4.04016    -4.23611    -4.16058    -0.18854     0.03349
  largest force 42.9 meV/Å
point 2
DAV:  22    -0.469984214172E+03   -0.11093E-06   -0.24608E-06  7888   0.285E-02
   1 F= -.46998421E+03 E0= -.46998421E+03  d E =-.349127E-35  mag=    16.0000
  in kB      -6.74995    -7.39894    -6.69697    -3.10079     0.17385    -1.49709
  largest force 32.8 meV/Å
point 3
DAV:  15    -0.469984018071E+03   -0.73334E-06   -0.25839E-06  8008   0.319E-02
   1 F= -.46998402E+03 E0= -.46998402E+03  d E =-.216112E-20  mag=    16.0000
  in kB      -3.60271    -4.24184    -3.69829    -3.18558     0.18460    -1.31940
  largest force 51.2 meV/Å
point 4
DAV:  34    -0.469984212519E+03   -0.36211E-06   -0.12442E-05  9656   0.426E-02
   1 F= -.46998421E+03 E0= -.46998421E+03  d E =-.150224E-20  mag=    15.9998
  in kB      -4.12547    -4.78846    -4.07566    -3.09562     0.18266    -1.49008
  largest force 14.2 meV/Å
point 5
DAV:  23    -0.469984396226E+03   -0.16837E-05   -0.53346E-06  8448   0.323E-02
   1 F= -.46998440E+03 E0= -.46998440E+03  d E =-.184583E-14  mag=    16.0000
  in kB      -4.81540    -5.35894    -4.99262    -3.33008     0.10043    -1.14602
  largest force 32.5 meV/Å
point 6
DAV:  16    -0.469984399002E+03   -0.23456E-06   -0.66494E-06  8808   0.299E-02
   1 F= -.46998440E+03 E0= -.46998440E+03  d E =-.247378-108  mag=    16.0000
  in kB      -3.34590    -3.79228    -3.44168    -3.34813     0.09977    -1.13395
  largest force 27.6 meV/Å
point 7
DAV:  26    -0.469983709237E+03   -0.31418E-06   -0.47417E-06  7592   0.298E-02
   1 F= -.46998371E+03 E0= -.46998371E+03  d E =-.209944E-95  mag=    16.0000
  in kB      -4.90387    -5.36570    -4.88455    -3.21828     0.15913    -1.28829
  largest force 24.9 meV/Å
point 8
DAV:  19    -0.469984518165E+03   -0.31294E-06   -0.43244E-06  7584   0.317E-02
   1 F= -.46998452E+03 E0= -.46998452E+03  d E =-.824231E-90  mag=    16.0000
  in kB      -4.59643    -5.11990    -4.67160    -3.26967     0.12314    -1.22091
  largest force 8.5 meV/Å
point 9
DAV:  16    -0.469984431456E+03   -0.76754E-06   -0.42442E-06  7664   0.443E-02
   1 F= -.46998443E+03 E0= -.46998443E+03  d E =-.102732E-85  mag=    16.0000
  in kB      -3.96818    -4.45027    -3.99797    -3.23854     0.13540    -1.24512
  largest force 29.8 meV/Å
point 10
DAV:  33    -0.469984528783E+03   -0.26760E-06   -0.14357E-06  8200   0.439E-02
   1 F= -.46998453E+03 E0= -.46998453E+03  d E =-.162572E-51  mag=    16.0000
  in kB      -3.95357    -4.48895    -4.00373    -3.26078     0.12401    -1.21436
  largest force 8.2 meV/Å
point 11
DAV:  14    -0.469984536937E+03   -0.10283E-05   -0.21381E-06  7840   0.306E-02
   1 F= -.46998454E+03 E0= -.46998454E+03  d E =-.191131E-18  mag=    16.0000
  in kB      -4.84637    -5.37831    -4.94330    -3.27324     0.12530    -1.22078
  largest force 25.3 meV/Å
point 12
DAV:  14    -0.469984571498E+03   -0.59634E-06   -0.26401E-06  7688   0.276E-02
   1 F= -.46998457E+03 E0= -.46998457E+03  d E =-.788613E-25  mag=    16.0000
  in kB      -4.69502    -5.20124    -4.78206    -3.27474     0.12031    -1.22967
  largest force 21.7 meV/Å
point 13
DAV:  14    -0.469984539308E+03    0.10316E-05   -0.34161E-06  8264   0.396E-02
   1 F= -.46998454E+03 E0= -.46998454E+03  d E =-.330184E-16  mag=    16.0000
  in kB      -5.20143    -5.72323    -5.26744    -3.27925     0.13456    -1.23867
  largest force 22.9 meV/Å
point 14
DAV:  16    -0.469984523659E+03    0.21366E-05   -0.72349E-06  8992   0.637E-02
   1 F= -.46998452E+03 E0= -.46998452E+03  d E =-.346883E-11  mag=    16.0000
  in kB      -3.49347    -4.01736    -3.53066    -3.25674     0.16487    -1.21736
  largest force 32.8 meV/Å
point 15
DAV:  19    -0.469984375860E+03    0.62869E-06   -0.21396E-06  7080   0.194E-02
   1 F= -.46998438E+03 E0= -.46998438E+03  d E =-.866118-103  mag=    16.0000
  in kB      -7.11573    -7.63489    -7.19342    -3.26656     0.14332    -1.25800
  largest force 56.6 meV/Å
point 16
DAV:  15    -0.469984548958E+03    0.10829E-05   -0.61730E-06  8768   0.777E-02
   1 F= -.46998455E+03 E0= -.46998455E+03  d E =-.119218E-97  mag=    16.0000
  in kB      -3.37262    -3.90390    -3.41489    -3.26261     0.15659    -1.23046
  largest force 13.5 meV/Å
point 17
DAV:  14    -0.469984591045E+03   -0.11660E-05   -0.21098E-06  6912   0.259E-02
   1 F= -.46998459E+03 E0= -.46998459E+03  d E =-.100066E-93  mag=    16.0000
  in kB      -4.30205    -4.81340    -4.35557    -3.27955     0.13445    -1.24169
  largest force 43.8 meV/Å
point 18
DAV:  33    -0.469984528783E+03   -0.26717E-06   -0.14357E-06  8200   0.439E-02
   1 F= -.46998453E+03 E0= -.46998453E+03  d E =-.162469E-51  mag=    16.0000
  in kB      -3.95357    -4.48895    -4.00373    -3.26078     0.12401    -1.21436
  largest force 8.2 meV/Å
point 19
DAV:  14    -0.469984536434E+03   -0.87856E-06   -0.21424E-06  7816   0.301E-02
   1 F= -.46998454E+03 E0= -.46998454E+03  d E =-.191052E-18  mag=    16.0000
  in kB      -4.83127    -5.36346    -4.92836    -3.27349     0.12542    -1.22050
  largest force 24.7 meV/Å
point 20
DAV:  14    -0.469984571646E+03   -0.44428E-06   -0.25441E-06  7632   0.256E-02
   1 F= -.46998457E+03 E0= -.46998457E+03  d E =-.786986E-25  mag=    16.0000
  in kB      -4.66304    -5.17056    -4.75146    -3.27426     0.12054    -1.22949
  largest force 19.9 meV/Å
point 21
DAV:  14    -0.469984538742E+03    0.27270E-06   -0.29403E-06  7496   0.296E-02
   1 F= -.46998454E+03 E0= -.46998454E+03  d E =-.325035E-16  mag=    16.0000
  in kB      -5.48337    -6.00494    -5.54808    -3.27887     0.13385    -1.24073
  largest force 17.7 meV/Å
point 22
DAV:  14    -0.469984525662E+03    0.36732E-06   -0.18676E-06  7376   0.308E-02
   1 F= -.46998453E+03 E0= -.46998453E+03  d E =-.111799E-11  mag=    16.0000
  in kB      -5.24928    -5.76088    -5.31629    -3.27330     0.12369    -1.22169
  largest force 12.7 meV/Å
point 23
DAV:  33    -0.469984528783E+03   -0.26707E-06   -0.14357E-06  8200   0.439E-02
   1 F= -.46998453E+03 E0= -.46998453E+03  d E =-.162469E-51  mag=    16.0000
  in kB      -3.95357    -4.48895    -4.00373    -3.26078     0.12401    -1.21436
  largest force 8.2 meV/Å
point 24
DAV:  14    -0.469984519750E+03    0.20824E-07   -0.67468E-07  7512   0.131E-02
   1 F= -.46998452E+03 E0= -.46998452E+03  d E =-.174842E-18  mag=    16.0000
  in kB      -4.36864    -4.89323    -4.44341    -3.26984     0.12610    -1.21971
  largest force 8.0 meV/Å
point 25
DAV:  14    -0.469984517528E+03    0.20606E-07   -0.21191E-07  6928   0.647E-03
   1 F= -.46998452E+03 E0= -.46998452E+03  d E =-.126776E-24  mag=    16.0000
  in kB      -4.33799    -4.85992    -4.40824    -3.27081     0.12357    -1.21939
  largest force 8.2 meV/Å
```

The last point's cell, positions and forces are:

```
  volume of cell :     1139.18
      direct lattice vectors                 reciprocal lattice vectors
     6.239340600  0.042212700  0.007371200     0.160503227 -0.032313453 -0.009532223
     2.413579900 11.986839100  0.005371500    -0.000541984  0.083542770 -0.019663367
     1.631015500  3.601190200 15.255242000    -0.000077363 -0.000013803  0.065562768

 POSITION                                       TOTAL-FORCE (eV/Angst)
 -----------------------------------------------------------------------------------
      9.22565     13.35504     12.46972         0.000851      0.000156      0.000187
      7.36599     11.44750      7.88366        -0.000226      0.000027     -0.000972
      6.18971     14.83875     13.29800        -0.000865      0.001047      0.000784
      6.13159     11.83142     11.63176        -0.000120     -0.000354     -0.000736
      5.13115     12.03717     14.81394        -0.001356     -0.000754      0.001218
      4.20900     12.97410      8.76253        -0.000166      0.000053     -0.000648
      3.94649      5.96800     14.93257        -0.003641     -0.000360      0.000806
      1.95926      4.19239     10.51254        -0.000420      0.000370      0.000194
      5.94321      5.56101      8.10300         0.000749      0.000517     -0.001239
      6.95715      4.45498     14.16085        -0.000194      0.000678      0.000347
      4.93240      2.70202      9.67790        -0.000530     -0.001552      0.000028
      4.97250      5.71912     11.34934        -0.000244      0.000270      0.001489
      6.11272      8.76642      9.86312         0.000874     -0.000178     -0.000663
      5.08574      8.97130     13.14085         0.000745     -0.000149      0.001323
      2.96025     10.28816     10.73776         0.000466     -0.000481      0.000123
      2.97467      7.04909      8.93833        -0.000246      0.000790     -0.000661
      8.11975      7.43022     12.29518        -0.000054     -0.000288      0.000850
      8.19660     10.53887     13.97254         0.000982     -0.000745      0.001093
      8.38502     11.23924      4.65608        -0.000653      0.000465     -0.000589
      6.55854      9.95590      0.38771        -0.000206     -0.000297      0.001127
      5.24139     12.76602      5.48685         0.000315     -0.000296     -0.000425
      5.22722      9.68885      3.82700         0.001135      0.000799     -0.001286
      4.19364      9.90426      7.00472         0.001109      0.000235      0.000057
      3.38938     11.51896      1.24761         0.000066     -0.000950     -0.000116
      2.93335      4.03287      7.26801        -0.000504     -0.000419     -0.000723
      0.83561      2.43204      2.88784         0.000013      0.000822      0.001307
      5.47025      3.80424      0.50941        -0.001496      0.000186      0.000288
      6.02582      2.36048      6.32771         0.000384     -0.000139     -0.000094
      3.99698      1.01088      2.12298        -0.003576      0.000005      0.000915
      3.94985      3.92470      3.72322        -0.002292      0.001441     -0.001544
      5.43263      6.71956      2.11931        -0.001075     -0.000898     -0.001704
      4.15968      6.90583      5.27907        -0.001764     -0.000593     -0.000529
      2.15224      8.14682      3.02201        -0.001083      0.000412     -0.001957
      2.35322      5.25884      1.32799        -0.003138      0.001142     -0.001238
      7.11300      5.37883      4.53909         0.000089      0.000281     -0.000141
      7.33084      8.41760      6.14888         0.000006      0.000065     -0.000092
      6.32348     13.71306      7.57292         0.001917      0.000336     -0.001760
      7.04976      3.32631      8.44226         0.002758     -0.000571     -0.003156
      7.09262      6.46886     10.17882         0.006232      0.000420      0.001847
      3.99825      8.02511     11.05098         0.003907      0.000280      0.001704
      7.17570     12.68489     13.64018         0.000726     -0.000067      0.001195
      3.95312      4.87514      9.30705        -0.002188     -0.000384     -0.000175
      6.27661      7.55437      4.15932         0.000548      0.001260     -0.000056
      3.16268      9.06109      5.00110         0.000004     -0.001203     -0.000793
      6.26872      1.67613      0.88597        -0.007102     -0.001176      0.003944
      3.14899      3.12073      1.70179         0.002582     -0.000036      0.000728
      6.26785      4.60905      2.52767         0.002655      0.000871     -0.001827
      3.15177      6.05481      3.34000         0.003892     -0.001928     -0.000237
      4.06767     14.18456     14.46723         0.001051      0.002545      0.000679
      7.14431      9.63977     11.93500        -0.000103      0.000819      0.001280
      4.03831     11.13202     12.79041        -0.000135      0.000346      0.002014
      6.29332     10.60065      5.83727        -0.000094     -0.000375     -0.002011
      3.18462     12.10102      6.68998        -0.000462     -0.002213     -0.001271
      3.14793      0.16276      0.05865        -0.000125     -0.000232      0.001115
 -----------------------------------------------------------------------------------
    total drift:                               -0.042360      0.024062     -0.015725
```

Strain 6 reversed is ε₆ = −1.5%.

```
point 1
DAV:  28    -0.469980019362E+03    0.74055E-07   -0.25972E-05 10000   0.589E-02
   1 F= -.46998002E+03 E0= -.46998002E+03  d E =-.692643E-56  mag=    15.9998
  in kB      -4.95397    -5.02680    -5.07570     4.06647     0.17013     0.05533
  largest force 39.7 meV/Å
point 2
DAV:  22    -0.469984375320E+03    0.18017E-05   -0.52910E-06  8688   0.455E-02
   1 F= -.46998438E+03 E0= -.46998438E+03  d E =-.458653E-27  mag=    16.0000
  in kB      -5.90008    -5.36852    -6.11119     3.06593    -0.17836     1.50292
  largest force 26.7 meV/Å
point 3
DAV:  18    -0.469983707539E+03    0.23406E-05   -0.19275E-05 13096   0.618E-02
   1 F= -.46998371E+03 E0= -.46998371E+03  d E =-.659393E-14  mag=    16.0000
  in kB      -5.75595    -5.21476    -5.80873     3.09806    -0.07277     1.52241
  largest force 26.2 meV/Å
point 4
DAV:  28    -0.469984391401E+03   -0.26913E-05   -0.25940E-05 11056   0.509E-02
   1 F= -.46998439E+03 E0= -.46998439E+03  d E =-.144601E-70  mag=    15.9998
  in kB      -4.57433    -4.12273    -4.79514     3.09882    -0.13272     1.52249
  largest force 13.4 meV/Å
point 5
DAV:  21    -0.469984599328E+03    0.10424E-05   -0.30875E-06  7896   0.140E-02
   1 F= -.46998460E+03 E0= -.46998460E+03  d E =-.428168E-14  mag=    16.0000
  in kB      -9.22566    -8.81645    -9.28107     3.29625    -0.06432     1.20738
  largest force 36.7 meV/Å
point 6
DAV:  17    -0.469983449321E+03   -0.23090E-05   -0.11578E-05 10016   0.703E-02
   1 F= -.46998345E+03 E0= -.46998345E+03  d E =-.682042E-20  mag=    16.0000
  in kB      -3.88603    -3.66754    -3.99820     3.43599    -0.02300     0.99216
  largest force 48.4 meV/Å
point 7
DAV:  15    -0.469984589919E+03    0.26203E-05   -0.41977E-06  8360   0.364E-02
   1 F= -.46998459E+03 E0= -.46998459E+03  d E =-.142406E-13  mag=    16.0000
  in kB      -6.46967    -6.10290    -6.64852     3.24654    -0.11585     1.23904
  largest force 16.7 meV/Å
point 8
DAV:  14    -0.469984720153E+03    0.15491E-05   -0.15889E-06  7320   0.269E-02
   1 F= -.46998472E+03 E0= -.46998472E+03  d E =-.557867-109  mag=    16.0000
  in kB      -5.85943    -5.49798    -5.98450     3.26247    -0.07349     1.22113
  largest force 23.1 meV/Å
point 9
DAV:  14    -0.469984737604E+03   -0.11041E-05   -0.22182E-06  7472   0.242E-02
   1 F= -.46998474E+03 E0= -.46998474E+03  d E =-.366152E-99  mag=    16.0000
  in kB      -4.84611    -4.49696    -4.96953     3.26127    -0.06714     1.22289
  largest force 15.9 meV/Å
point 10
DAV:  17    -0.469984699145E+03    0.48778E-07   -0.99521E-06  9616   0.896E-02
   1 F= -.46998470E+03 E0= -.46998470E+03  d E =-.134561E-90  mag=    16.0000
  in kB      -4.49408    -4.07290    -4.61609     3.21156    -0.08000     1.28130
  largest force 17.9 meV/Å
point 11
DAV:  29    -0.469984736555E+03   -0.75772E-06   -0.13270E-05  9464   0.396E-02
   1 F= -.46998474E+03 E0= -.46998474E+03  d E =-.908455E-86  mag=    15.9997
  in kB      -4.71475    -4.41701    -4.87864     3.27853    -0.01299     1.23662
  largest force 7.1 meV/Å
point 12
DAV:  14    -0.469984637924E+03   -0.60284E-06   -0.21599E-05 13104   0.136E-01
   1 F= -.46998464E+03 E0= -.46998464E+03  d E =-.903979E-22  mag=    16.0000
  in kB      -4.63230    -4.23850    -4.74119     3.22069    -0.12823     1.27122
  largest force 20.4 meV/Å
point 13
DAV:  14    -0.469984520876E+03    0.56147E-06   -0.16065E-06  7392   0.311E-02
   1 F= -.46998452E+03 E0= -.46998452E+03  d E =-.157449E-30  mag=    16.0000
  in kB      -5.62252    -5.25170    -5.74375     3.23354    -0.10457     1.29790
  largest force 24.7 meV/Å
point 14
DAV:  14    -0.469984683365E+03    0.32083E-06   -0.17436E-06  7408   0.274E-02
   1 F= -.46998468E+03 E0= -.46998468E+03  d E =-.203670E-20  mag=    16.0000
  in kB      -5.44140    -5.07465    -5.59609     3.23620    -0.09789     1.26187
  largest force 12.5 meV/Å
point 15
DAV:  29    -0.469984736555E+03   -0.75807E-06   -0.13270E-05  9464   0.396E-02
   1 F= -.46998474E+03 E0= -.46998474E+03  d E =-.908455E-86  mag=    15.9997
  in kB      -4.71475    -4.41701    -4.87864     3.27853    -0.01299     1.23662
  largest force 7.1 meV/Å
point 16
DAV:  14    -0.469984637924E+03   -0.60312E-06   -0.21600E-05 13104   0.136E-01
   1 F= -.46998464E+03 E0= -.46998464E+03  d E =-.903977E-22  mag=    16.0000
  in kB      -4.63231    -4.23851    -4.74120     3.22069    -0.12822     1.27122
  largest force 20.4 meV/Å
point 17
DAV:  14    -0.469984520886E+03    0.56635E-06   -0.16078E-06  7392   0.311E-02
   1 F= -.46998452E+03 E0= -.46998452E+03  d E =-.157460E-30  mag=    16.0000
  in kB      -5.62215    -5.25135    -5.74341     3.23355    -0.10455     1.29790
  largest force 24.7 meV/Å
point 18
DAV:  14    -0.469984683303E+03    0.32490E-06   -0.17512E-06  7416   0.274E-02
   1 F= -.46998468E+03 E0= -.46998468E+03  d E =-.203511E-20  mag=    16.0000
  in kB      -5.44155    -5.07471    -5.59607     3.23619    -0.09782     1.26188
  largest force 12.5 meV/Å
point 19
DAV:  17    -0.469984624763E+03    0.91024E-06   -0.21195E-05 10464   0.128E-01
   1 F= -.46998462E+03 E0= -.46998462E+03  d E =-.708581E-13  mag=    16.0000
  in kB      -4.54267    -4.21153    -4.71892     3.25854    -0.05632     1.25059
  largest force 11.4 meV/Å
point 20
DAV:  29    -0.469984736555E+03   -0.75785E-06   -0.13270E-05  9464   0.396E-02
   1 F= -.46998474E+03 E0= -.46998474E+03  d E =-.908354E-86  mag=    15.9997
  in kB      -4.71475    -4.41701    -4.87864     3.27853    -0.01299     1.23663
  largest force 7.1 meV/Å
point 21
DAV:  14    -0.469984639952E+03   -0.15800E-05   -0.22774E-05 13240   0.132E-01
   1 F= -.46998464E+03 E0= -.46998464E+03  d E =-.873150E-22  mag=    16.0000
  in kB      -4.79159    -4.39838    -4.90553     3.22056    -0.12618     1.27069
  largest force 21.1 meV/Å
point 22
DAV:  15    -0.469984594912E+03   -0.20322E-05   -0.40569E-06  8112   0.376E-02
   1 F= -.46998459E+03 E0= -.46998459E+03  d E =-.109380E-29  mag=    16.0000
  in kB      -4.15618    -3.80550    -4.27556     3.24909    -0.09650     1.28428
  largest force 27.7 meV/Å
point 23
DAV:  29    -0.469984736555E+03   -0.75769E-06   -0.13270E-05  9464   0.396E-02
   1 F= -.46998474E+03 E0= -.46998474E+03  d E =-.908455E-86  mag=    15.9997
  in kB      -4.71475    -4.41701    -4.87864     3.27853    -0.01299     1.23662
  largest force 7.1 meV/Å
point 24
DAV:  14    -0.469984738115E+03   -0.22068E-06   -0.96971E-07  7696   0.149E-02
   1 F= -.46998474E+03 E0= -.46998474E+03  d E =-.108787E-21  mag=    16.0000
  in kB      -4.70501    -4.36685    -4.82395     3.26616    -0.06280     1.22400
  largest force 7.6 meV/Å
```

The last point's cell, positions and forces are:

```
  volume of cell :     1139.18
      direct lattice vectors                 reciprocal lattice vectors
     6.239409400 -0.051377900  0.007371200     0.160036554 -0.029909404 -0.009532222
     2.234038700 11.951981900  0.005371500     0.000711167  0.083544039 -0.019663367
     1.577178100  3.577128800 15.255242000    -0.000077579 -0.000014965  0.065562768

 POSITION                                       TOTAL-FORCE (eV/Angst)
 -----------------------------------------------------------------------------------
      9.04078     13.21734     12.47460        -0.000036     -0.000445     -0.000991
      7.18308     11.35291      7.87910         0.000408      0.000778      0.000548
      5.97957     14.73447     13.30091         0.000912     -0.001069     -0.000334
      5.97058     11.73110     11.62801         0.000206     -0.000286      0.000210
      4.93148     11.94652     14.81334         0.000393     -0.000525     -0.000657
      4.00011     12.92453      8.75789        -0.000643     -0.000138      0.000833
      3.86290      5.90280     14.93014        -0.000759      0.000950     -0.002839
      1.88246      4.16610     10.51377         0.000042      0.001299     -0.000415
      5.88104      5.47296      8.10078        -0.000176     -0.001175      0.000191
      6.89880      4.34462     14.16265         0.000280      0.000653     -0.001409
      4.87617      2.63794      9.67991        -0.000574     -0.000070      0.000975
      4.87526      5.64936     11.35431        -0.001916      0.000800     -0.001164
      6.00547      8.66719      9.86629        -0.000059      0.001538      0.000144
      4.93747      8.88784     13.14659        -0.000018      0.000775     -0.001183
      2.82697     10.23536     10.74254        -0.000056      0.000164      0.000722
      2.89284      6.99824      8.93498         0.000096      0.000040      0.000392
      7.99676      7.30291     12.30221        -0.001835     -0.000429     -0.001655
      8.02145     10.41492     13.97197        -0.000246      0.001089     -0.001603
      8.24251     11.11698      4.65525         0.000843     -0.000280      0.001623
      6.38859      9.85348      0.39388        -0.000050     -0.000700     -0.000414
      5.07229     12.69642      5.47889         0.000295     -0.000220      0.002000
      5.10678      9.61512      3.82861         0.000139     -0.000568      0.000431
      4.03766      9.85351      7.00781        -0.000228     -0.000195      0.000939
      3.19242     11.46536      1.24761        -0.000018      0.000888     -0.001102
      2.89184      3.98832      7.26193         0.001084     -0.000291      0.001703
      0.77558      2.42532      2.89013        -0.001611      0.001999     -0.002905
      5.42362      3.71583      0.50830        -0.001151      0.000995     -0.002643
      6.01185      2.27791      6.31964         0.001263     -0.000242      0.001724
      3.95475      0.95438      2.12207        -0.000863      0.002728     -0.001659
      3.86608      3.87232      3.72444         0.000052      0.000893     -0.000920
      5.34363      6.63362      2.11581         0.000952     -0.000390     -0.000235
      4.03923      6.85213      5.27912        -0.001137      0.000958      0.001364
      2.04660      8.11811      3.01968        -0.000278     -0.000247      0.000891
      2.28278      5.21971      1.32632         0.000724      0.000061     -0.000549
      7.01080      5.28547      4.54127        -0.000032      0.001385      0.001283
      7.19595      8.31523      6.15176        -0.000283     -0.001033      0.000504
      6.12337     13.62998      7.56651         0.000096      0.000617     -0.000394
      7.00316      3.22656      8.43768         0.001045      0.000309     -0.000588
      7.00034      6.36090     10.18107         0.006742     -0.000893      0.002339
      3.88062      7.96001     11.05437         0.003654     -0.000691      0.000964
      6.98430     12.57109     13.64117         0.000328     -0.001039     -0.004438
      3.88398      4.81729      9.30702        -0.001472      0.000300      0.001120
      6.16577      7.46602      4.15869         0.000309     -0.002274      0.003609
      3.03071      9.01975      5.00228         0.000198     -0.001296      0.003958
      6.23537      1.57825      0.88846         0.001337     -0.000000     -0.000633
      3.09689      3.07430      1.69987         0.003318     -0.002547      0.003707
      6.19661      4.51815      2.52574        -0.002386     -0.003263      0.000354
      3.05989      6.01205      3.33672        -0.006462      0.000041     -0.004091
      3.84730     14.10850     14.48080         0.000263      0.003639     -0.004329
      6.99991      9.52038     11.94263        -0.002901     -0.002380     -0.000417
      3.87691     11.06840     12.78769        -0.002508      0.001848     -0.000778
      6.14089     10.51319      5.84015         0.000325     -0.002391      0.002859
      3.01369     12.06685      6.68253         0.001594      0.000749      0.001632
      3.14440      0.11728      0.04980         0.000797     -0.000417      0.001330
 -----------------------------------------------------------------------------------
    total drift:                               -0.034647     -0.008451     -0.026967
```

### From the stresses to their changes

With a finite basis, VASP's normal stresses carry an offset, which its energies don't, and which falls as one over the volume. It can be read from any strain that changes the volume, provided that both its cells settled and stayed in the same state. Between the two signs, Simpson's rule gives the work per volume as (σ₊ + 4σ₀ + σ₋)·ε/3, and the excess of that over the rise in energy per volume, divided by the change in relative volume, is the offset.

| strain | work (MPa) | rise in energy (MPa) | change in relative volume | offset (GPa) |
| --- | --- | --- | --- | --- |
| 1 | 9.11 | 0.16 | 0.020 | 0.448 |
| 2 | 9.15 | 0.12 | 0.020 | 0.452 |
| 3 | 9.30 | 0.06 | 0.020 | 0.462 |

Their median, 0.452 GPa, times the unstrained volume over the cell's own, is taken off every normal stress from here on. The values span 0.014 GPa. That leaves the unstrained cell with a stress of 0.012 0.014 0.020 0.001 -0.002 0.001 GPa.

Strain 1. Less the offset, the relaxed stress is 0.740 0.227 0.145 0.067 0.020 -0.013 GPa, and the opposite strain's -0.765 -0.217 -0.126 -0.075 -0.018 0.011. Half their difference is 0.753 0.222 0.135 0.071 0.019 -0.012 GPa. From the first points, with the atoms clamped, it is 0.952 0.453 0.431 0.015 0.044 -0.027 GPa. The atoms relaxed away from where the strain put them. Taking half the difference between the two signs, the root mean square and the largest shift of each element are, in mÅ: Cl 7.1 and 11.4; Mn 2.5 and 3.7; Ni 1.6 and 2.0; Cu 4.0 and 4.7; Zn 4.4 and 5.7.

Strain 2. Less the offset, the relaxed stress is 0.230 0.615 0.249 0.224 -0.004 0.018 GPa, and the opposite strain's -0.216 -0.638 -0.246 -0.242 0.007 -0.021. Half their difference is 0.223 0.626 0.248 0.233 -0.005 0.019 GPa. From the first points, with the atoms clamped, it is 0.427 1.084 0.445 0.073 0.031 -0.027 GPa. The atoms relaxed away from where the strain put them. Taking half the difference between the two signs, the root mean square and the largest shift of each element are, in mÅ: Cl 16.9 and 27.2; Mn 6.4 and 8.9; Ni 12.0 and 15.0; Cu 6.0 and 8.6; Zn 13.5 and 15.2.

Strain 3. Less the offset, the relaxed stress is 0.139 0.243 0.277 0.041 0.002 -0.013 GPa, and the opposite strain's -0.130 -0.241 -0.279 -0.040 0.006 0.014. Half their difference is 0.134 0.242 0.278 0.041 -0.002 -0.014 GPa. From the first points, with the atoms clamped, it is 0.405 0.446 0.927 0.057 0.058 -0.021 GPa. The atoms relaxed away from where the strain put them. Taking half the difference between the two signs, the root mean square and the largest shift of each element are, in mÅ: Cl 16.7 and 23.1; Mn 7.1 and 10.5; Ni 8.1 and 10.6; Cu 2.8 and 3.9; Zn 9.9 and 12.1.

Strain 4. Less the offset, the relaxed stress is 0.112 0.351 0.066 0.294 -0.014 -0.011 GPa, and the opposite strain's -0.095 -0.352 -0.048 -0.301 0.015 0.010. Half their difference is 0.103 0.352 0.057 0.298 -0.014 -0.010 GPa. From the first points, with the atoms clamped, it is 0.005 0.092 0.067 0.433 -0.011 0.015 GPa. The atoms relaxed away from where the strain put them. Taking half the difference between the two signs, the root mean square and the largest shift of each element are, in mÅ: Cl 12.2 and 19.0; Mn 4.7 and 6.0; Ni 5.7 and 7.2; Cu 4.4 and 5.9; Zn 7.8 and 8.9.

Strain 5. Less the offset, the relaxed stress is 0.041 0.007 0.011 -0.010 0.162 0.127 GPa, and the opposite strain's -0.023 0.005 0.009 0.011 -0.168 -0.122. Half their difference is 0.032 0.001 0.001 -0.011 0.165 0.125 GPa. From the first points, with the atoms clamped, it is 0.073 0.052 0.093 -0.012 0.413 0.000 GPa. The atoms relaxed away from where the strain put them. Taking half the difference between the two signs, the root mean square and the largest shift of each element are, in mÅ: Cl 17.2 and 22.7; Mn 6.0 and 6.8; Ni 5.0 and 6.9; Cu 4.7 and 7.1; Zn 7.3 and 10.0.

Strain 6. Less the offset, the relaxed stress is -0.018 0.034 -0.011 -0.012 0.122 0.327 GPa, and the opposite strain's 0.019 -0.015 0.030 0.006 -0.122 -0.327. Half their difference is -0.018 0.025 -0.021 -0.009 0.122 0.327 GPa. From the first points, with the atoms clamped, it is -0.049 -0.049 -0.042 0.018 0.001 0.411 GPa. The atoms relaxed away from where the strain put them. Taking half the difference between the two signs, the root mean square and the largest shift of each element are, in mÅ: Cl 10.0 and 13.8; Mn 4.4 and 6.5; Ni 3.0 and 4.0; Cu 3.4 and 5.1; Zn 7.3 and 11.5.

### Checks

The energies give a second estimate of each strain's stiffness, ε·Cε/|ε|², which owes nothing to the stresses. It can be much noisier, since the number of plane waves changes in steps with the cell, and so is only a check against gross errors. The sag is the work done on a cell, by the trapezoid rule, less its rise in energy, as a mean over the two signs. It is near zero if the response is linear, and large if the atoms or electrons fell into another state.

| strain | stiffness from the stresses (GPa) | from the energies (GPa) | mean sag (meV/atom) | largest shift of an atom (mÅ) | largest stress that the fit misses (GPa) |
| --- | --- | --- | --- | --- | --- |
| 1 | 75.3 | 75.9 | -0.004 | 12.8 | 0.002 |
| 2 | 62.6 | 63.9 | -0.008 | 30.5 | 0.004 |
| 3 | 27.8 | 27.9 | -0.001 | 25.5 | 0.003 |
| 4 | 19.8 | 20.1 | -0.004 | 21.8 | 0.002 |
| 5 | 11.0 | 11.3 | -0.004 | 24.2 | 0.003 |
| 6 | 21.8 | 22.2 | -0.007 | 17.1 | 0.001 |

To test the k-mesh, strain 1's relaxed cells were calculated again on a 5×3×2 mesh, without relaxing further. Less the offset, the stress came out, in GPa, as:

```
strain 1          0.7411 0.2281 0.1445 0.0663 0.0193 -0.0129
strain 1 reversed -0.7672 -0.2183 -0.1282 -0.0749 -0.0177 0.0108
```

Divided by the strain's smallest component, 1%, the change in half their difference moves a constant by at most 0.12 GPa.

To test the strain's size, strain 6 was repeated at half of it.

For ε₆ = 0.75%, the points were:

```
point 1
DAV:  33    -0.469996305393E+03   -0.14968E-06   -0.47958E-06  8496   0.272E-02
   1 F= -.46999631E+03 E0= -.46999631E+03  d E =-.747042E-49  mag=    16.0000
  in kB      -4.28733    -4.34474    -4.42734    -2.06864    -0.07380     0.02728
  largest force 21.3 meV/Å
point 2
DAV:  17    -0.469997170739E+03    0.12574E-05   -0.74670E-06  9232   0.669E-02
   1 F= -.46999717E+03 E0= -.46999717E+03  d E =-.984022E-34  mag=    16.0000
  in kB      -2.90877    -3.29226    -2.99936    -1.55443     0.13127    -0.72376
  largest force 10.3 meV/Å
point 3
DAV:  19    -0.469997164104E+03    0.14712E-05   -0.62466E-06  8488   0.274E-02
   1 F= -.46999716E+03 E0= -.46999716E+03  d E =-.250951E-16  mag=    16.0000
  in kB      -5.18114    -5.41554    -5.19056    -1.61525     0.09901    -0.66125
  largest force 16.6 meV/Å
point 4
DAV:  15    -0.469996616396E+03   -0.44369E-07   -0.82506E-06  9760   0.603E-02
   1 F= -.46999662E+03 E0= -.46999662E+03  d E =-.989435E-12  mag=    16.0000
  in kB      -3.51425    -3.66668    -3.43819    -1.69252     0.08016    -0.49960
  largest force 34.2 meV/Å
point 5
DAV:  21    -0.469997283647E+03    0.25520E-05   -0.19874E-06  6944   0.274E-02
   1 F= -.46999728E+03 E0= -.46999728E+03  d E =-.258712-105  mag=    16.0000
  in kB      -5.59484    -5.77002    -5.57621    -1.67499     0.07113    -0.57914
  largest force 15.0 meV/Å
point 6
DAV:  14    -0.469997314488E+03    0.21390E-05   -0.11619E-05  9784   0.488E-02
   1 F= -.46999731E+03 E0= -.46999731E+03  d E =-.288430-100  mag=    16.0000
  in kB      -4.38088    -4.60594    -4.37460    -1.67095     0.07615    -0.56661
  largest force 26.7 meV/Å
point 7
DAV:  32    -0.469997180651E+03    0.10986E-05   -0.41721E-06  8464   0.285E-02
   1 F= -.46999718E+03 E0= -.46999718E+03  d E =-.580833E-37  mag=    16.0000
  in kB      -4.57818    -4.93471    -4.63648    -1.54819     0.11956    -0.73210
  largest force 11.4 meV/Å
point 8
DAV:  14    -0.469997253063E+03   -0.13641E-06   -0.24622E-06  7808   0.255E-02
   1 F= -.46999725E+03 E0= -.46999725E+03  d E =-.262371E-16  mag=    16.0000
  in kB      -5.30878    -5.60571    -5.43251    -1.65659     0.07948    -0.57737
  largest force 34.1 meV/Å
point 9
DAV:  14    -0.469997247683E+03   -0.54944E-06   -0.28090E-06  8120   0.347E-02
   1 F= -.46999725E+03 E0= -.46999725E+03  d E =-.162421E-27  mag=    16.0000
  in kB      -5.11052    -5.33317    -5.21462    -1.67502     0.07220    -0.57342
  largest force 18.7 meV/Å
point 10
DAV:  15    -0.469997163008E+03    0.15145E-05   -0.50643E-06  8224   0.287E-02
   1 F= -.46999716E+03 E0= -.46999716E+03  d E =-.441856E-19  mag=    16.0000
  in kB      -4.98631    -5.28347    -5.00279    -1.58187     0.09324    -0.73975
  largest force 30.5 meV/Å
point 11
DAV:  32    -0.469997180651E+03    0.10993E-05   -0.41722E-06  8464   0.285E-02
   1 F= -.46999718E+03 E0= -.46999718E+03  d E =-.580833E-37  mag=    16.0000
  in kB      -4.57818    -4.93471    -4.63649    -1.54819     0.11956    -0.73210
  largest force 11.4 meV/Å
point 12
DAV:  14    -0.469997253063E+03   -0.13677E-06   -0.24622E-06  7808   0.255E-02
   1 F= -.46999725E+03 E0= -.46999725E+03  d E =-.262371E-16  mag=    16.0000
  in kB      -5.30878    -5.60571    -5.43251    -1.65659     0.07948    -0.57737
  largest force 34.1 meV/Å
point 13
DAV:  14    -0.469997247683E+03   -0.54987E-06   -0.28090E-06  8120   0.347E-02
   1 F= -.46999725E+03 E0= -.46999725E+03  d E =-.162422E-27  mag=    16.0000
  in kB      -5.11052    -5.33317    -5.21463    -1.67503     0.07219    -0.57342
  largest force 18.7 meV/Å
point 14
DAV:  32    -0.469997180651E+03    0.10994E-05   -0.41722E-06  8464   0.285E-02
   1 F= -.46999718E+03 E0= -.46999718E+03  d E =-.580833E-37  mag=    16.0000
  in kB      -4.57818    -4.93471    -4.63648    -1.54819     0.11956    -0.73210
  largest force 11.4 meV/Å
point 15
DAV:  14    -0.469997253063E+03   -0.13626E-06   -0.24622E-06  7808   0.255E-02
   1 F= -.46999725E+03 E0= -.46999725E+03  d E =-.262371E-16  mag=    16.0000
  in kB      -5.30878    -5.60571    -5.43251    -1.65659     0.07948    -0.57737
  largest force 34.1 meV/Å
point 16
DAV:  32    -0.469997180651E+03    0.10994E-05   -0.41721E-06  8464   0.285E-02
   1 F= -.46999718E+03 E0= -.46999718E+03  d E =-.580833E-37  mag=    16.0000
  in kB      -4.57818    -4.93471    -4.63648    -1.54819     0.11956    -0.73210
  largest force 11.4 meV/Å
point 17
DAV:  14    -0.469997253063E+03   -0.13589E-06   -0.24622E-06  7808   0.255E-02
   1 F= -.46999725E+03 E0= -.46999725E+03  d E =-.262371E-16  mag=    16.0000
  in kB      -5.30879    -5.60572    -5.43252    -1.65659     0.07948    -0.57737
  largest force 34.1 meV/Å
point 18
DAV:  14    -0.469997247695E+03   -0.54776E-06   -0.28082E-06  8120   0.347E-02
   1 F= -.46999725E+03 E0= -.46999725E+03  d E =-.162423E-27  mag=    16.0000
  in kB      -5.11021    -5.33284    -5.21430    -1.67502     0.07220    -0.57342
  largest force 18.7 meV/Å
point 19
DAV:  15    -0.469997163063E+03    0.15408E-05   -0.50579E-06  8224   0.288E-02
   1 F= -.46999716E+03 E0= -.46999716E+03  d E =-.441637E-19  mag=    16.0000
  in kB      -4.98477    -5.28197    -5.00124    -1.58186     0.09321    -0.73974
  largest force 30.4 meV/Å
point 20
DAV:  32    -0.469997180651E+03    0.10992E-05   -0.41721E-06  8464   0.285E-02
   1 F= -.46999718E+03 E0= -.46999718E+03  d E =-.580834E-37  mag=    16.0000
  in kB      -4.57817    -4.93471    -4.63648    -1.54819     0.11956    -0.73210
  largest force 11.4 meV/Å
point 21
DAV:  14    -0.469997252869E+03   -0.12782E-06   -0.24705E-06  7792   0.256E-02
   1 F= -.46999725E+03 E0= -.46999725E+03  d E =-.261673E-16  mag=    16.0000
  in kB      -5.32018    -5.61732    -5.44394    -1.65639     0.07960    -0.57755
  largest force 34.5 meV/Å
point 22
DAV:  14    -0.469997247391E+03   -0.43545E-06   -0.23480E-06  8016   0.348E-02
   1 F= -.46999725E+03 E0= -.46999725E+03  d E =-.162341E-27  mag=    16.0000
  in kB      -5.12909    -5.35228    -5.23455    -1.67547     0.07216    -0.57301
  largest force 17.2 meV/Å
point 23
DAV:  15    -0.469997168848E+03    0.15353E-05   -0.41750E-06  8064   0.298E-02
   1 F= -.46999717E+03 E0= -.46999717E+03  d E =-.440715E-19  mag=    16.0000
  in kB      -4.99627    -5.29405    -5.01308    -1.58246     0.09178    -0.73760
  largest force 30.7 meV/Å
point 24
DAV:  15    -0.469997284413E+03   -0.11205E-05   -0.18057E-06  7688   0.432E-02
   1 F= -.46999728E+03 E0= -.46999728E+03  d E =-.385271E-14  mag=    16.0000
  in kB      -3.98878    -4.28752    -3.95863    -1.58495     0.09761    -0.67832
  largest force 14.3 meV/Å
point 25
DAV:  16    -0.469997284998E+03   -0.25179E-05   -0.14370E-05 11224   0.539E-02
   1 F= -.46999728E+03 E0= -.46999728E+03  d E =-.674297E-11  mag=    16.0000
  in kB      -3.70166    -3.89268    -3.79585    -1.70449     0.06070    -0.56505
  largest force 20.7 meV/Å
point 26
DAV:  32    -0.469997180651E+03    0.10994E-05   -0.41722E-06  8464   0.285E-02
   1 F= -.46999718E+03 E0= -.46999718E+03  d E =-.580834E-37  mag=    16.0000
  in kB      -4.57818    -4.93471    -4.63648    -1.54819     0.11956    -0.73210
  largest force 11.4 meV/Å
point 27
DAV:  14    -0.469997252870E+03   -0.12844E-06   -0.24705E-06  7792   0.256E-02
   1 F= -.46999725E+03 E0= -.46999725E+03  d E =-.261671E-16  mag=    16.0000
  in kB      -5.32018    -5.61733    -5.44394    -1.65639     0.07960    -0.57755
  largest force 34.5 meV/Å
point 28
DAV:  14    -0.469997247393E+03   -0.43849E-06   -0.23496E-06  8016   0.348E-02
   1 F= -.46999725E+03 E0= -.46999725E+03  d E =-.162343E-27  mag=    16.0000
  in kB      -5.12939    -5.35256    -5.23483    -1.67547     0.07217    -0.57299
  largest force 17.2 meV/Å
point 29
DAV:  15    -0.469997168507E+03    0.15652E-05   -0.42208E-06  8088   0.300E-02
   1 F= -.46999717E+03 E0= -.46999717E+03  d E =-.440799E-19  mag=    16.0000
  in kB      -4.99359    -5.29132    -5.01041    -1.58246     0.09183    -0.73762
  largest force 30.7 meV/Å
point 30
DAV:  14    -0.469997281275E+03   -0.20946E-05   -0.11221E-05 10672   0.560E-02
   1 F= -.46999728E+03 E0= -.46999728E+03  d E =-.204862E-14  mag=    16.0000
  in kB      -3.62042    -3.92131    -3.58903    -1.58319     0.09658    -0.67875
  largest force 24.7 meV/Å
point 31
DAV:  14    -0.469997148266E+03    0.14026E-05   -0.35690E-06  8504   0.470E-02
   1 F= -.46999715E+03 E0= -.46999715E+03  d E =-.230725E-11  mag=    16.0000
  in kB      -5.33513    -5.53259    -5.42651    -1.71257     0.04214    -0.54441
  largest force 25.4 meV/Å
point 32
DAV:  14    -0.469997316323E+03    0.19031E-05   -0.23604E-06  7920   0.340E-02
   1 F= -.46999732E+03 E0= -.46999732E+03  d E =-.109756-106  mag=    16.0000
  in kB      -5.50726    -5.74360    -5.53393    -1.66899     0.07936    -0.59104
  largest force 13.5 meV/Å
point 33
DAV:  14    -0.469997265843E+03    0.65363E-06   -0.29841E-06  8064   0.327E-02
   1 F= -.46999727E+03 E0= -.46999727E+03  d E =-.648345-100  mag=    16.0000
  in kB      -5.62907    -5.91689    -5.61036    -1.57277     0.10489    -0.71499
  largest force 16.4 meV/Å
point 34
DAV:  32    -0.469997180651E+03    0.10994E-05   -0.41722E-06  8464   0.285E-02
   1 F= -.46999718E+03 E0= -.46999718E+03  d E =-.580833E-37  mag=    16.0000
  in kB      -4.57818    -4.93471    -4.63648    -1.54819     0.11956    -0.73210
  largest force 11.4 meV/Å
point 35
DAV:  14    -0.469997253063E+03   -0.13612E-06   -0.24623E-06  7808   0.255E-02
   1 F= -.46999725E+03 E0= -.46999725E+03  d E =-.262371E-16  mag=    16.0000
  in kB      -5.30878    -5.60571    -5.43251    -1.65659     0.07948    -0.57737
  largest force 34.1 meV/Å
point 36
DAV:  14    -0.469997247696E+03   -0.54862E-06   -0.28081E-06  8120   0.347E-02
   1 F= -.46999725E+03 E0= -.46999725E+03  d E =-.162425E-27  mag=    16.0000
  in kB      -5.11020    -5.33283    -5.21430    -1.67502     0.07220    -0.57342
  largest force 18.7 meV/Å
point 37
DAV:  15    -0.469997163065E+03    0.15402E-05   -0.50580E-06  8224   0.288E-02
   1 F= -.46999716E+03 E0= -.46999716E+03  d E =-.441623E-19  mag=    16.0000
  in kB      -4.98507    -5.28228    -5.00155    -1.58186     0.09321    -0.73974
  largest force 30.4 meV/Å
point 38
DAV:  17    -0.469997301610E+03   -0.93920E-06   -0.34029E-06  7520   0.249E-02
   1 F= -.46999730E+03 E0= -.46999730E+03  d E =-.132412E-13  mag=    16.0000
  in kB      -4.60638    -4.90454    -4.58784    -1.59237     0.09392    -0.68237
  largest force 8.1 meV/Å
point 39
DAV:  29    -0.469997304267E+03    0.70471E-06   -0.15208E-05  9704   0.420E-02
   1 F= -.46999730E+03 E0= -.46999730E+03  d E =-.924359E-60  mag=    15.9997
  in kB      -4.52845    -4.86262    -4.58125    -1.58661     0.15655    -0.66881
  largest force 7.1 meV/Å
point 40
DAV:  14    -0.469997300173E+03   -0.76955E-06   -0.13903E-06  7704   0.166E-02
   1 F= -.46999730E+03 E0= -.46999730E+03  d E =-.126151E-34  mag=    16.0000
  in kB      -4.48522    -4.78754    -4.46805    -1.59405     0.09289    -0.68405
  largest force 7.2 meV/Å
point 41
DAV:  14    -0.469997299950E+03   -0.19281E-07   -0.33258E-07  7032   0.714E-03
   1 F= -.46999730E+03 E0= -.46999730E+03  d E =-.864756E-17  mag=    16.0000
  in kB      -4.48888    -4.78485    -4.47559    -1.59771     0.09163    -0.68521
  largest force 6.6 meV/Å
```

For ε₆ = −0.75%, the points were:

```
point 1
DAV:  32    -0.469997125479E+03   -0.94752E-06   -0.58252E-06  8480   0.317E-02
   1 F= -.46999713E+03 E0= -.46999713E+03  d E =-.167158E-43  mag=    16.0000
  in kB      -5.12673    -5.16293    -5.14963     2.03928     0.06263     0.03689
  largest force 19.7 meV/Å
point 2
DAV:  26    -0.469998390620E+03    0.15084E-05   -0.40820E-06  7840   0.335E-02
   1 F= -.46999839E+03 E0= -.46999839E+03  d E =-.134658E-25  mag=    16.0000
  in kB      -5.33024    -5.12745    -5.50623     1.54943    -0.04349     0.71644
  largest force 16.9 meV/Å
point 3
DAV:  28    -0.469998404666E+03   -0.10466E-05   -0.45359E-06  9105   0.410E-02
   1 F= -.46999840E+03 E0= -.46999840E+03  d E =-.859114E-17  mag=    15.9998
  in kB      -4.78626    -4.57622    -4.92622     1.55810    -0.01837     0.73847
  largest force 9.5 meV/Å
point 4
DAV:  13    -0.469998340839E+03   -0.22529E-05   -0.50564E-06  8295   0.311E-02
   1 F= -.46999834E+03 E0= -.46999834E+03  d E =-.371320E-63  mag=    16.0000
  in kB      -4.46929    -4.31088    -4.52031     1.66425    -0.02969     0.59605
  largest force 23.1 meV/Å
point 5
DAV:  10    -0.469998477942E+03   -0.30345E-06   -0.51030E-06 10245   0.310E-02
   1 F= -.46999848E+03 E0= -.46999848E+03  d E =-.173871E-50  mag=    16.0000
  in kB      -4.73142    -4.53308    -4.80415     1.62333    -0.03373     0.59518
  largest force 19.3 meV/Å
point 6
DAV:  28    -0.469973921721E+03   -0.10501E-05   -0.51313E-06  8610   0.277E-02
   1 F= -.46997392E+03 E0= -.46997392E+03  d E =-.103000E-35  mag=    16.0000
  in kB      -4.55880    -4.40292    -4.67879     1.63675    -0.06862     0.43416
  largest force 186.6 meV/Å
point 7
DAV:  26    -0.469997783080E+03   -0.46326E-06   -0.26010E-05 12825   0.335E-02
   1 F= -.46999778E+03 E0= -.46999778E+03  d E =-.170841E-30  mag=    16.0000
  in kB      -4.63066    -4.41674    -4.68244     1.60990    -0.01441     0.62407
  largest force 47.1 meV/Å
point 8
DAV:  17    -0.469998418096E+03    0.69436E-06   -0.32246E-06  7635   0.337E-02
   1 F= -.46999842E+03 E0= -.46999842E+03  d E =-.169905E-28  mag=    16.0000
  in kB      -4.75349    -4.58376    -4.82918     1.62671    -0.02413     0.61459
  largest force 10.5 meV/Å
point 9
DAV:  14    -0.469998185403E+03    0.41851E-06   -0.24587E-06  7410   0.230E-02
   1 F= -.46999819E+03 E0= -.46999819E+03  d E =-.442761E-27  mag=    16.0000
  in kB      -5.07178    -4.86948    -5.15514     1.59816    -0.02638     0.62339
  largest force 36.9 meV/Å
point 10
DAV:  14    -0.469998413337E+03    0.72808E-06   -0.28366E-06  7320   0.203E-02
   1 F= -.46999841E+03 E0= -.46999841E+03  d E =-.423070E-26  mag=    16.0000
  in kB      -4.88147    -4.69692    -4.96108     1.62241    -0.02767     0.60244
  largest force 16.5 meV/Å
point 11
DAV:  14    -0.469998324886E+03   -0.20518E-08   -0.11016E-06  6720   0.184E-02
   1 F= -.46999832E+03 E0= -.46999832E+03  d E =-.408463E-25  mag=    16.0000
  in kB      -4.66483    -4.45442    -4.72938     1.62363    -0.03694     0.58907
  largest force 36.2 meV/Å
point 12
DAV:  14    -0.469998379975E+03   -0.66632E-06   -0.16249E-06  7005   0.238E-02
   1 F= -.46999838E+03 E0= -.46999838E+03  d E =-.894143E-25  mag=    16.0000
  in kB      -4.72380    -4.51297    -4.80217     1.60821    -0.04165     0.62539
  largest force 28.0 meV/Å
point 13
DAV:  14    -0.469998297456E+03   -0.12830E-06   -0.14283E-06  7515   0.221E-02
   1 F= -.46999830E+03 E0= -.46999830E+03  d E =-.250430E-24  mag=    16.0000
  in kB      -4.75165    -4.57160    -4.83364     1.63594    -0.00756     0.60533
  largest force 15.9 meV/Å
point 14
DAV:  14    -0.469998442808E+03   -0.22271E-05   -0.12300E-06  7440   0.254E-02
   1 F= -.46999844E+03 E0= -.46999844E+03  d E =-.970386E-24  mag=    16.0000
  in kB      -4.73685    -4.52116    -4.81924     1.60821    -0.04334     0.61285
  largest force 17.4 meV/Å
point 15
DAV:  14    -0.469998405612E+03    0.32346E-06   -0.69193E-07  6720   0.143E-02
   1 F= -.46999841E+03 E0= -.46999841E+03  d E =-.367931E-23  mag=    16.0000
  in kB      -4.66833    -4.47170    -4.73518     1.63185    -0.02909     0.59101
  largest force 23.7 meV/Å
point 16
DAV:  14    -0.469998454798E+03   -0.86235E-07   -0.81364E-07  6435   0.158E-02
   1 F= -.46999845E+03 E0= -.46999845E+03  d E =-.121570E-22  mag=    16.0000
  in kB      -4.68057    -4.47687    -4.75485     1.62685    -0.03499     0.59883
  largest force 14.1 meV/Å
point 17
DAV:  14    -0.469998454089E+03    0.80850E-07   -0.19174E-06  6915   0.196E-02
   1 F= -.46999845E+03 E0= -.46999845E+03  d E =-.338614E-22  mag=    16.0000
  in kB      -4.72056    -4.53592    -4.78778     1.61072    -0.02433     0.62341
  largest force 15.6 meV/Å
point 18
DAV:  14    -0.469998462257E+03    0.17013E-05   -0.23945E-06  7260   0.270E-02
   1 F= -.46999846E+03 E0= -.46999846E+03  d E =-.752554E-22  mag=    16.0000
  in kB      -4.81684    -4.61564    -4.88536     1.62395    -0.01998     0.60688
  largest force 20.3 meV/Å
point 19
DAV:  14    -0.469998378552E+03   -0.25218E-06   -0.13707E-06  7455   0.226E-02
   1 F= -.46999838E+03 E0= -.46999838E+03  d E =-.349766E-21  mag=    16.0000
  in kB      -4.73119    -4.53648    -4.80445     1.64251    -0.03011     0.57841
  largest force 17.4 meV/Å
point 20
DAV:  14    -0.469998392878E+03   -0.19478E-06   -0.13617E-06  7440   0.204E-02
   1 F= -.46999839E+03 E0= -.46999839E+03  d E =-.327804E-21  mag=    16.0000
  in kB      -4.77472    -4.50302    -4.91228     1.53313    -0.04872     0.72461
  largest force 9.3 meV/Å
point 21
DAV:  28    -0.469998404666E+03   -0.10470E-05   -0.45359E-06  9105   0.410E-02
   1 F= -.46999840E+03 E0= -.46999840E+03  d E =-.859114E-17  mag=    15.9998
  in kB      -4.78626    -4.57622    -4.92622     1.55810    -0.01837     0.73847
  largest force 9.5 meV/Å
point 22
DAV:  14    -0.469998396227E+03    0.62947E-06   -0.90492E-07  7800   0.117E-02
   1 F= -.46999840E+03 E0= -.46999840E+03  d E =-.779655E-60  mag=    16.0000
  in kB      -4.76544    -4.53093    -4.89432     1.54897    -0.03260     0.73456
  largest force 9.3 meV/Å
```

Less the offset, the relaxed stress is -0.003 0.027 -0.004 -0.009 0.069 0.160 GPa, and the opposite strain's 0.025 0.001 0.038 0.003 -0.073 -0.155. Half their difference is -0.014 0.013 -0.021 -0.006 0.071 0.157 GPa. Doubled, that is -0.028 0.025 -0.042 -0.012 0.142 0.315 GPa, against the whole strain's -0.018 0.025 -0.021 -0.009 0.122 0.327. The difference has a part of 0.0099 GPa that is common to the three normal stresses, and at most 0.0198 GPa besides. The first is read as noise in the pressure, which any strain would have, and over a normal strain of 1% it is 0.99 GPa in a constant. The second holds noise as well as any curvature, and over the whole strain's smallest component, 1.5%, it is 1.32 GPa.

### The tensor

A least-squares fit of a tensor with the crystal's symmetry to all these stresses has 15 to spare. It leaves at most 0.38 GPa unexplained in a constant, and a standard deviation of 0.19 GPa. With the atoms relaxed it is, in GPa:

```
    75.3     22.2     13.5      6.9      2.0     -1.2
    22.2     62.6     24.5     23.4     -0.1      1.7
    13.5     24.5     27.8      3.9      0.0     -1.4
     6.9     23.4      3.9     19.8     -0.8     -0.7
     2.0     -0.1      0.0     -0.8     11.0      8.2
    -1.2      1.7     -1.4     -0.7      8.2     21.8
```

With the atoms clamped it is:

```
    95.2     44.0     41.8      0.7      4.7     -3.1
    44.0    108.4     44.6      6.5      3.4     -3.1
    41.8     44.6     92.7      4.9      6.1     -2.6
     0.7      6.5      4.9     28.9     -0.8      1.1
     4.7      3.4      6.1     -0.8     27.6      0.0
    -3.1     -3.1     -2.6      1.1      0.0     27.4
```

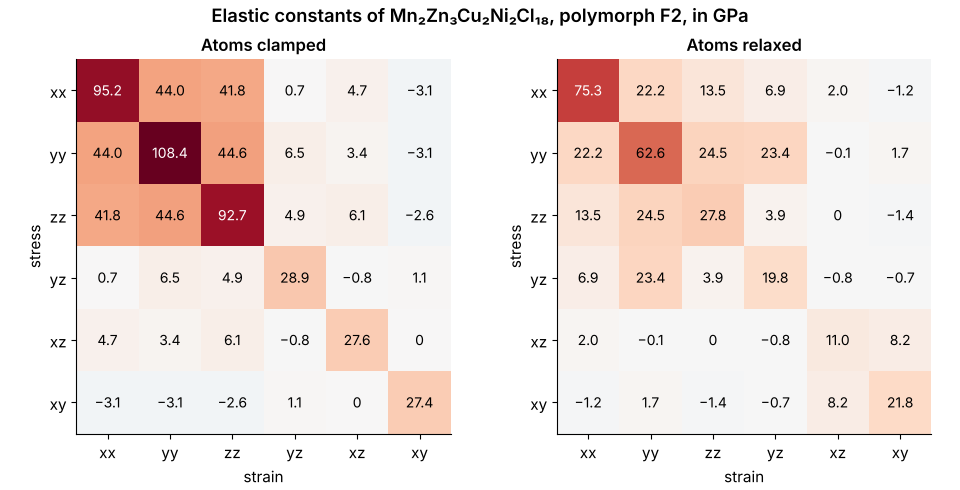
The elastic constants of polymorph F2 in GPa, with the atoms carried along by the strain (left) and after they relax (right). The atoms' own relaxation lowers the six diagonal constants by 21 to 70%.

The error bar of a constant is taken as the root of the summed squares of the fit's scatter, the change with the mesh and the change with the size of the strain, which is √(0.19² + 0.12² + 1.32²) = 1.34 GPa. A constant with an index of 1, 2 or 3 also has the noise in the pressure, which makes √(1.34² + 0.99²) = 1.67 GPa. It covers those alone, as far as the runs here test them. It leaves out the cutoff, the Fourier grids, the limit on forces, the stress left in the unstrained cell, the functional's error and the effect of temperature.

A crystal is mechanically stable if every strain costs energy, which needs all six eigenvalues to be positive in Kelvin's form, where each shear's row and column is multiplied by √2. They are 8.1, 13.0, 26.3, 52.7, 57.2 and 113.8 GPa. It is mechanically stable, since the tensor's least eigenvalue is 8.1 GPa, for a strain in the proportions ε₂ = −0.98, ε₃ = 1, ε₄ = 1.2, ε₅ = −0.3, ε₆ = 0.36. This tests uniform strains only. The atoms relax within each strained cell's own size and symmetry, so an unstable vibration need not show.

In 11 of the 15 cells, the unstrained one among them, the relaxation stopped above the limit on forces, at up to 11 meV/Å.

### A polycrystal's moduli

The compliance is the tensor's inverse. In 1/TPa it is:

```
   15.33    -4.15    -3.67     0.13    -5.01     2.84
   -4.15    51.49   -36.53   -52.22     4.90   -10.06
   -3.67   -36.53    65.99    31.54    -4.32     9.45
    0.13   -52.22    31.54   106.04     0.54     9.15
   -5.01     4.90    -4.32     0.54   129.07   -49.64
    2.84   -10.06     9.45     9.15   -49.64    66.46
```

Voigt's bound gives every grain the same strain. With A = C₁₁ + C₂₂ + C₃₃ = 165.7, B = C₁₂ + C₁₃ + C₂₃ = 60.2 and D = C₄₄ + C₅₅ + C₆₆ = 52.6 GPa, the bulk modulus is (A + 2B)/9 = 31.8 GPa and the shear modulus (A − B + 3D)/15 = 17.6 GPa. Reuss's bound gives every grain the same stress. The same sums of the compliance are A′ = 132.81, B′ = -44.34 and D′ = 301.57 per TPa, so the bulk modulus is 1/(A′ + 2B′) = 22.7 GPa and the shear modulus 15/(4A′ − 4B′ + 3D′) = 9.3 GPa.

Hill's means of the two bounds are K = 27.2 GPa and G = 13.4 GPa. Young's modulus is then 9KG/(3K + G) = 34.6 GPa, and Poisson's ratio (3K − 2G)/(6K + 2G) = 0.288. The universal index of anisotropy comes from the ratios of the bounds, as 5 × 17.562/9.297 + 31.795/22.663 − 6 = 4.85, where an isotropic solid has 0. The bounds are so far apart that the means are only a rough guide.

Pugh's ratio K/G is 2.03. The larger it is, the more easily the crystal shears for its resistance to compression.

### How it depends on direction

Written with four indices, C_ijkl is the entry of Voigt's matrix, and S_ijkl is that of the compliance above, halved for each of its two pairs of indices that is a shear. Along a unit vector n, Young's modulus is 1/(S_ijkl n_i n_j n_k n_l), and the linear compressibility, by which a pressure shortens that direction, is S_ijkk n_i n_j. The shear modulus and Poisson's ratio also depend on a second direction at right angles, so the table has their ranges. The squares of the three sound speeds are the eigenvalues of C_ijkl n_j n_l over the density. The directions are those of the conventional cell.

| direction | Young's modulus (GPa) | linear compressibility (1/TPa) | shear modulus (GPa) | Poisson's ratio | sound speeds (km/s) |
| --- | --- | --- | --- | --- | --- |
| [1 0 0] | 65.3 | 7.51 | 6.4 to 25.6 | 0.24 to 0.27 | 1.37, 2.75, 4.66 |
| [0 1 0] | 21.6 | 11.11 | 8.6 to 14.7 | 0.03 to 0.73 | 1.62, 2.50, 4.61 |
| [0 0 1] | 13.8 | 19.91 | 9.8 to 17.8 | 0.05 to 0.67 | 2.11, 2.19, 3.62 |
| [1 1 0] | 31.4 | 10.74 | 7.7 to 15.2 | 0.01 to 0.66 | 1.55, 2.62, 4.60 |
| [1 −1 0] | 19.1 | 9.84 | 9.1 to 18.3 | 0.12 to 0.69 | 1.64, 2.64, 4.54 |
| [1 0 1] | 16.3 | 16.33 | 10.0 to 17.4 | 0.08 to 0.66 | 2.01, 2.42, 3.79 |
| [1 0 −1] | 14.3 | 20.41 | 9.2 to 18.0 | 0.01 to 0.70 | 2.02, 2.13, 3.75 |
| [0 1 1] | 37.0 | 7.61 | 5.4 to 22.5 | 0.14 to 0.58 | 1.32, 2.71, 4.98 |
| [0 1 −1] | 26.5 | 31.15 | 4.1 to 6.5 | 0.07 to 0.10 | 1.12, 1.38, 2.86 |
| [1 1 1] | 38.4 | 7.25 | 5.8 to 24.8 | 0.10 to 0.62 | 1.36, 2.79, 4.89 |
| [1 1 −1] | 20.9 | 29.46 | 4.9 to 8.9 | 0.08 to 0.31 | 1.56, 1.91, 2.78 |
| [1 −1 1] | 24.0 | 27.42 | 4.3 to 8.3 | 0.04 to 0.30 | 1.24, 1.88, 2.88 |
| [1 −1 −1] | 39.3 | 8.03 | 5.0 to 20.7 | 0.13 to 0.55 | 1.26, 2.67, 5.01 |

Over all directions, given as Cartesian unit vectors, Young's modulus runs from 13.5 GPa along (-0.19, 0.92, -0.33) to 82.5 GPa along (-0.01, 0.87, 0.49), and the linear compressibility runs from 5.59 per TPa along (0.00, 0.89, 0.45) to 31.27 per TPa along (-0.10, -0.45, 0.89). The shear modulus runs from 4.1 to 28.8 GPa, and Poisson's ratio from -0.05 to 0.74. For some directions of pull it widens sideways, with a negative Poisson's ratio.

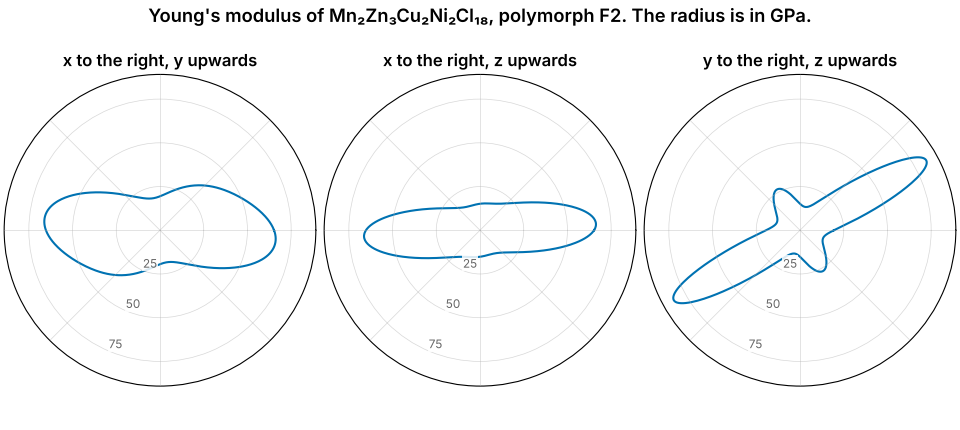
Young's modulus of polymorph F2 along each direction in the three Cartesian planes. An isotropic solid would give three equal circles. Over all directions, in these planes or not, it runs from 13.5 to 82.5 GPa.

### Sound and the Debye temperature

With the standard atomic masses, the cell's 2377.19 u in 1139.25 Å³ make a density ρ of 3.465 g/cm³. In a polycrystal the longitudinal speed is √((K + 4G/3)/ρ) = 3.609 km/s and the transverse √(G/ρ) = 1.969 km/s. With these as v_l and v_t, Debye's mean speed is v = [(2/v_t³ + 1/v_l³)/3]^(−1/3) = 2.196 km/s. Averaging the single crystal's own 1/v³ over directions gives 1.978 km/s instead. With 54 atoms in the cell, Debye's wave number is k_D = (6π² N/V)^(1/3) = 1.4106 per Å, and the Debye temperature is ħ k_D v/k_B = 237 K. It governs the lattice's heat capacity at low temperatures, and ignores the optical branches.

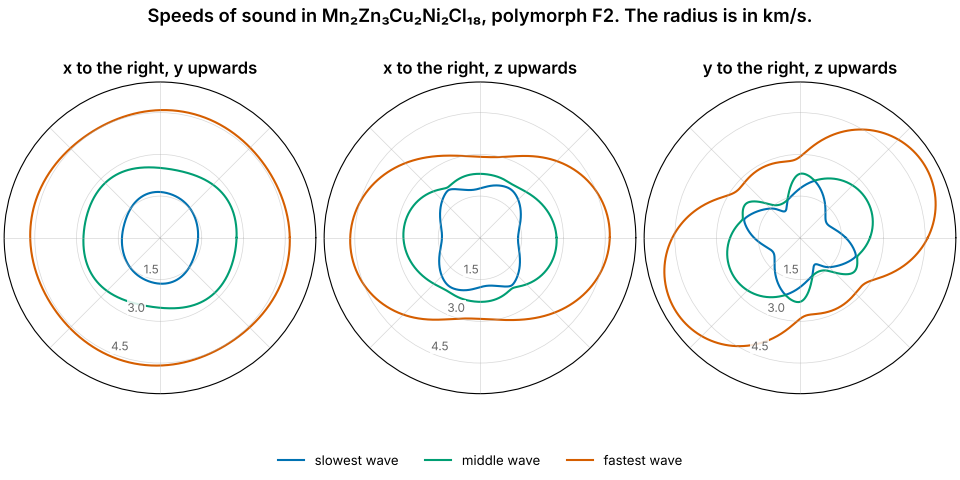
The phase speeds of the three sound waves of polymorph F2 along each direction in the three Cartesian planes. In these planes the slowest falls to 1.09 km/s, and the fastest reaches 5.19 km/s.

For error bars, the working above was repeated on 1,000 tensors. In each, every independent constant was shifted by a Gaussian draw with a standard deviation of 1.34 GPa. The noise in the pressure, 0.99 GPa, was drawn once for all the constants whose indices are both at most 3, and separately for each that has one such index. 5 of those tensors were unstable, and were left out. Half the range that holds the middle 68% of the results gives K = 27.2 ± 1.3 GPa, G = 13.4 ± 1.1 GPa, a Young's modulus of 34.6 ± 2.3 GPa, a Poisson's ratio of 0.288 ± 0.016, a longitudinal speed of 3.61 ± 0.08 km/s, a transverse speed of 1.97 ± 0.08 km/s and a Debye temperature of 237 ± 9 K. These leave out the uncertainty of Hill's mean itself, which the bounds put within ±4.6 GPa for K and ±4.1 GPa for G.

### Films

A film that is held to a substrate has an equal strain e in its plane and no stress on its faces. Its energy per volume is M e², where M is the plane's biaxial modulus, and its strain along the normal is proportional to e. The tensor gives these for the low-index planes:

| plane | biaxial modulus (GPa) | normal strain over e | energy at a misfit of 2% (meV/atom) |
| --- | --- | --- | --- |
| (1 0 0) | 60.7 | -0.47 | 3.2 |
| (0 1 0) | 43.7 | -1.13 | 2.3 |
| (0 0 1) | 48.7 | -1.18 | 2.6 |
| (1 1 0) | 56.9 | -0.73 | 3.0 |
| (1 0 1) | 60.1 | -0.65 | 3.2 |
| (1 0 −1) | 56.2 | -0.72 | 3.0 |
| (1 −1 0) | 51.9 | -0.77 | 2.7 |
| (0 1 1) | 54.9 | -0.38 | 2.9 |
| (0 1 −1) | 63.6 | -1.02 | 3.3 |
| (1 1 1) | 58.4 | -0.49 | 3.1 |
| (1 1 −1) | 54.4 | -1.02 | 2.9 |
| (1 −1 1) | 53.0 | -0.94 | 2.8 |
| (1 −1 −1) | 55.4 | -0.49 | 2.9 |

### How far to trust it

These are the constants of a perfect crystal at 0 K without vibrations. Warming usually softens a crystal, and pores soften a polycrystal much more. No error bar here covers the functional's own error. The cell has no centre of inversion, so a strain may polarise it. These constants are at zero electric field, and the sound speeds leave out the stiffening that such a polarisation would bring.

## Compression and biaxial strain of Mn2Zn3Cu2Ni2Cl18, polymorph F2

The elastic constants hold for small strains. These calculations go further, to see how the crystal stiffens under pressure, which of its bonds give way, and what it would cost to hold it to a substrate. They also follow its gap.

This polymorph has several orderings, and the values are for one of them: S469, 54 atoms in P1, standing for 75% of the weight at 300 K.

### The set-up

The settings and the unstrained structure are those of the elastic constants: VASP with plane waves up to 600 eV and r²SCAN+rVV10 with a Hubbard U of 3.3 eV on Cu's d shell (fitted to HSE06's moment), 1.7 eV on Mn's d shell (fitted to half of HSE06's gap) and 2.3 eV on Ni's d shell (fitted to HSE06's moment), in a cell of 54 atoms with a 3×2×2 k-mesh. There is no spin–orbit coupling. The spins are in the lowest collinear order that was found for this structure. Normal stresses first have the finite basis's offset taken off, which the strained cells put at 0.452 GPa, with tension positive, times the unstrained volume over the cell's own. The unstrained cell keeps a stress of 0.012 0.014 0.020 0.001 -0.002 0.001 GPa, with tension positive and in the order xx, yy, zz, yz, xz, xy. All pressures, stresses and energies here are counted from the unstrained cell's. A gap is the least over the k-mesh and the two k-points at which an earlier k-mesh had its band edges, so an edge that moved elsewhere, or to another k-point that was equivalent before the strain, would be missed. That earlier run had no U, so the true gap may be smaller even at rest. The k-points are in the calculated cell's reciprocal vectors. A relaxation starts from a guess in the open learned potential PET-OMat, as far as that stays near the start, and DFT takes it to forces under 10 meV/Å, or 20 after eight points. One that doesn't get there may end by repeating its best geometry. For each point the listings have VASP's last cycle, its energy in eV and its stress, and then the largest force. The stress is in kbar, in the order xx, yy, zz, xy, yz, zx, and is positive in compression, so a tenth of the mean of the first three is a pressure in GPa. The unstrained cell's last point was:

```
DAV:  14    -0.470002423591E+03   -0.71974E-07   -0.35438E-07  6000   0.834E-03
   1 F= -.47000242E+03 E0= -.47000242E+03  d E =-.285539E-22  mag=    16.0000
  in kB      -4.63521    -4.66153    -4.72000    -0.01425    -0.00828     0.01548
```

The levels, in eV, are:

```
on the mesh  k = 0.0000 0.0000 0.0000  spin 1  highest filled 2.1037  lowest empty 3.6178
at an edge   k = 0.5000 0.0000 0.0000  spin 1  highest filled 2.0883  lowest empty 3.6291
at an edge   k = 0.0000 0.0000 0.5000  spin 1  highest filled 2.1033  lowest empty 3.6179
at an edge   k = 0.5000 0.0000 0.0000  spin 2  highest filled 1.5658  lowest empty 5.0841
at an edge   k = 0.0000 0.0000 0.5000  spin 2  highest filled 1.5634  lowest empty 5.0794
```

The gap is 3.6178 − 2.1037 = 1.5141 eV.

### Under pressure

At each pressure the cell and the atoms relax to the least enthalpy, E + PV. The cell keeps its atoms and whatever symmetry it has, so a transition that needs a larger or less symmetric one would not show. Space groups are those found within 0.01 Å.

At a target of 0.75 GPa the points were:

```
point 1
DAV:  30    -0.469939814753E+03    0.61774E-06   -0.10868E-05  9312   0.575E-02
   1 F= -.46993981E+03 E0= -.46993981E+03  d E =-.664814E-56  mag=    16.0000
  in kB       2.54464     2.52084     2.26907     0.12547     0.00816    -0.05016
  largest force 20.7 meV/Å
point 2
DAV:  17    -0.469933477245E+03   -0.68819E-06   -0.15134E-05 10352   0.316E-02
   1 F= -.46993348E+03 E0= -.46993348E+03  d E =-.293564E-30  mag=    16.0000
  in kB       2.64509     2.64741     2.52251    -0.02285    -0.01029    -0.00332
  largest force 10.4 meV/Å
point 3
DAV:  13    -0.469932938183E+03    0.12933E-05   -0.75189E-06  9208   0.478E-02
   1 F= -.46993294E+03 E0= -.46993294E+03  d E =-.579421E-19  mag=    16.0000
  in kB       1.07019     1.12009     0.92280    -0.09070    -0.08537    -0.02679
  largest force 20.3 meV/Å
point 4
DAV:  12    -0.469931831158E+03    0.18248E-06   -0.62317E-06  9016   0.359E-02
   1 F= -.46993183E+03 E0= -.46993183E+03  d E =-.273104E-14  mag=    16.0000
  in kB       2.72336     2.64949     2.64948    -0.04677     0.01155     0.04219
  largest force 6.2 meV/Å
```

The last point's cell, positions and forces are:

```
  volume of cell :     1106.95
      direct lattice vectors                 reciprocal lattice vectors
     6.205527084 -0.007527313  0.013706723     0.161130162 -0.031197586 -0.009660955
     2.305340800 11.881317455  0.081929638     0.000147538  0.084278571 -0.020512486
     1.609668069  3.657080095 15.037230149    -0.000147677 -0.000430751  0.066622176

 POSITION                                       TOTAL-FORCE (eV/Angst)
 -----------------------------------------------------------------------------------
      9.09623     13.26894     12.33266         0.000305     -0.000656     -0.002199
      7.23065     11.36123      7.86042         0.001192      0.000514     -0.001556
      6.06424     14.76324     13.15976        -0.002559     -0.001101     -0.001070
      6.03132     11.77051     11.49228        -0.002573     -0.002802     -0.000455
      5.01540     11.97596     14.67435        -0.000238     -0.000168      0.001259
      4.07788     12.90263      8.73441         0.001007      0.001386     -0.000074
      3.89554      5.98859     14.71325        -0.001179     -0.001294     -0.001554
      1.91414      4.20093     10.40302        -0.000194     -0.001310      0.000036
      5.88908      5.53815      7.99080        -0.000443      0.001619      0.000643
      6.90590      4.45921     13.94590        -0.002726     -0.000873     -0.001639
      4.88103      2.69838      9.57537         0.002678      0.000375     -0.000911
      4.90758      5.69395     11.23995         0.000270      0.000723      0.001845
      6.03615      8.71739      9.73998        -0.000627     -0.000763     -0.000413
      4.99823      8.92719     13.01688         0.000058     -0.000876      0.000993
      2.89176     10.25315     10.60687        -0.000977     -0.000367      0.000638
      2.93162      7.03815      8.81831        -0.002002     -0.000234      0.000846
      8.02238      7.36565     12.18030         0.001477      0.000131      0.000903
      8.07848     10.46546     13.83912         0.000400     -0.001716      0.000779
      8.26353     11.14184      4.63785         0.000257      0.002066     -0.000904
      6.43747      9.81014      0.46931         0.000429      0.000782      0.002263
      5.12441     12.69307      5.46111        -0.000045      0.000656      0.000059
      5.13636      9.62132      3.81087         0.000949      0.001543     -0.002147
      4.08911      9.84644      6.98606         0.002465      0.001936     -0.002616
      3.27063     11.39438      1.32075        -0.001232     -0.000053      0.000338
      2.90339      4.04431      7.15737         0.000181      0.000353      0.000659
      0.80655      2.41447      2.88040         0.001119      0.001171      0.003045
      5.41400      3.74484      0.51133        -0.001363     -0.001078     -0.000502
      5.98925      2.36027      6.22377        -0.001139     -0.001389      0.000502
      3.96140      0.97024      2.11868        -0.000599     -0.000701      0.000860
      3.88933      3.88084      3.71644         0.000890     -0.000039      0.002591
      5.35400      6.65360      2.11617         0.000166     -0.001996     -0.001773
      4.07340      6.85589      5.26964         0.001131      0.000811      0.001388
      2.08474      8.10990      3.00608        -0.001258     -0.000617     -0.004617
      2.30003      5.22209      1.32158        -0.001714     -0.002918     -0.001755
      7.02686      5.31177      4.53667         0.002157     -0.000724      0.002629
      7.22036      8.33686      6.14076         0.001055      0.002839      0.001410
      6.18520     13.62434      7.54571         0.004159     -0.000027      0.002118
      6.99363      3.30549      8.33651         0.002428      0.001665     -0.001780
      7.01989      6.42681     10.06260         0.000266     -0.000549      0.000641
      3.93040      7.99147     10.93661        -0.002766     -0.000132      0.000303
      7.05518     12.60985     13.50060        -0.004783     -0.003432      0.001237
      3.90442      4.86714      9.20028         0.001200      0.000648     -0.001272
      6.18403      7.48362      4.15520         0.004356      0.002414      0.000160
      3.07577      9.01207      4.98247         0.005399      0.001511      0.001639
      6.21966      1.61359      0.88864        -0.005175     -0.000988     -0.003202
      3.10803      3.08314      1.69578        -0.005233     -0.000790     -0.001327
      6.19941      4.54357      2.52679         0.000117      0.001419      0.000402
      3.08902      6.01413      3.32820         0.002593      0.003766      0.002841
      3.94661     14.12740     14.32583        -0.000725     -0.001105      0.000372
      7.04577      9.57412     11.80821        -0.000432     -0.000599     -0.000598
      3.94941     11.09249     12.65093        -0.000040     -0.001280     -0.000617
      6.17805     10.52270      5.81804         0.001368      0.001458     -0.000722
      3.07659     12.04560      6.65861         0.000846     -0.000601      0.001263
      3.12975      0.12551      0.05873        -0.000895      0.001392     -0.000960
 -----------------------------------------------------------------------------------
    total drift:                               -0.041842     -0.019426     -0.030805
```

The levels, in eV, are:

```
on the mesh  k = 0.0000 0.0000 0.0000  spin 1  highest filled 2.4204  lowest empty 3.9015
at an edge   k = 0.5000 0.0000 0.0000  spin 1  highest filled 2.4195  lowest empty 3.9166
at an edge   k = 0.0000 0.0000 0.5000  spin 1  highest filled 2.4202  lowest empty 3.9011
at an edge   k = 0.5000 0.0000 0.0000  spin 2  highest filled 1.8583  lowest empty 5.3805
at an edge   k = 0.0000 0.0000 0.5000  spin 2  highest filled 1.8522  lowest empty 5.3710
```

The gap is 3.9011 − 2.4204 = 1.4807 eV.

At a target of 2.00 GPa the points were:

```
point 1
DAV:  36    -0.469626626993E+03    0.18916E-06   -0.31736E-06  8040   0.263E-02
   1 F= -.46962663E+03 E0= -.46962663E+03  d E =-.161502E-33  mag=    16.0001
  in kB      14.57747    14.48866    14.34570     0.18193    -0.12152    -0.10088
  largest force 30.2 meV/Å
point 2
DAV:  19    -0.469622051068E+03    0.83135E-07   -0.17800E-06  7632   0.195E-02
   1 F= -.46962205E+03 E0= -.46962205E+03  d E =-.841085E-26  mag=    16.0000
  in kB       8.23284     8.38504     8.71273    -0.18264     0.30567     0.36760
  largest force 102.9 meV/Å
point 3
DAV:  23    -0.469279720216E+03   -0.20658E-05   -0.85744E-06  9712   0.509E-02
   1 F= -.46927972E+03 E0= -.46927972E+03  d E =-.447938E-99  mag=    16.0000
  in kB      21.42162    22.02058    22.58991    -2.02848     1.18871     1.11477
  largest force 412.7 meV/Å
point 4
DAV:  27    -0.469604989084E+03   -0.44766E-06   -0.15308E-05 12000   0.552E-02
   1 F= -.46960499E+03 E0= -.46960499E+03  d E =-.217245E-95  mag=    16.0000
  in kB      15.76220    15.95367    15.81868    -0.26874     0.05979     0.07974
  largest force 47.0 meV/Å
point 5
DAV:  29    -0.469604967801E+03   -0.60485E-06   -0.26624E-05 12240   0.551E-02
   1 F= -.46960497E+03 E0= -.46960497E+03  d E =-.136860E-37  mag=    15.9996
  in kB      16.28327    16.38644    16.29702    -0.19670     0.14952     0.10364
  largest force 45.9 meV/Å
point 6
DAV:  14    -0.469642599543E+03    0.17563E-05   -0.59052E-06  8880   0.428E-02
   1 F= -.46964260E+03 E0= -.46964260E+03  d E =-.856233E-35  mag=    16.0000
  in kB      14.31752    14.29626    14.17675    -0.01203    -0.08949    -0.03113
  largest force 30.7 meV/Å
point 7
DAV:  18    -0.469627830221E+03   -0.26774E-05   -0.33619E-06  7752   0.288E-02
   1 F= -.46962783E+03 E0= -.46962783E+03  d E =-.528460E-14  mag=    16.0000
  in kB      14.58234    14.54759    14.53336     0.01905    -0.03473    -0.00681
  largest force 8.1 meV/Å
point 8
DAV:  14    -0.469610026488E+03   -0.16631E-05   -0.13610E-05 11064   0.448E-02
   1 F= -.46961003E+03 E0= -.46961003E+03  d E =-.360083-109  mag=    16.0000
  in kB      15.27670    15.29775    15.17222    -0.07346     0.01313     0.00939
  largest force 17.7 meV/Å
point 9
DAV:  14    -0.469619026028E+03   -0.27839E-06   -0.88933E-06  9736   0.317E-02
   1 F= -.46961903E+03 E0= -.46961903E+03  d E =-.202688-100  mag=    16.0000
  in kB      14.90682    14.82776    14.88388     0.00133     0.04153     0.03003
  largest force 10.1 meV/Å
point 10
DAV:  14    -0.469609950070E+03   -0.17336E-05   -0.35155E-06  7808   0.219E-02
   1 F= -.46960995E+03 E0= -.46960995E+03  d E =-.103523E-93  mag=    16.0000
  in kB      15.36822    15.31053    15.29837    -0.04024     0.07540     0.03732
  largest force 12.1 meV/Å
```

The last point's cell, positions and forces are:

```
  volume of cell :     1068.29
      direct lattice vectors                 reciprocal lattice vectors
     6.155415269 -0.012578455  0.021520150     0.162429227 -0.031273879 -0.009884830
     2.276817121 11.777916390  0.149776888     0.000248725  0.085128533 -0.021385441
     1.613427035  3.708214022 14.779967391    -0.000239023 -0.000817138  0.067890256

 POSITION                                       TOTAL-FORCE (eV/Angst)
 -----------------------------------------------------------------------------------
      9.03625     13.21630     12.15832         0.004086     -0.000331     -0.003856
      7.16281     11.30372      7.82391        -0.005195     -0.000185      0.002182
      6.02345     14.70344     12.97731         0.005021     -0.001607     -0.002667
      5.99628     11.73079     11.31795         0.004580     -0.000935     -0.004410
      4.98730     11.92470     14.49780         0.006804      0.001976     -0.000624
      4.03811     12.83848      8.68471        -0.004379     -0.001239      0.004686
      3.87536      6.02314     14.45227         0.006609     -0.000856     -0.006471
      1.90046      4.20780     10.26451         0.000897      0.000514      0.003945
      5.84906      5.54770      7.85338        -0.001598     -0.002343     -0.005227
      6.86738      4.49358     13.68716         0.002649     -0.002344     -0.002231
      4.84496      2.71811      9.44684        -0.001938      0.000455      0.005704
      4.87252      5.68733     11.09750         0.001487      0.000423      0.003751
      5.99978      8.69451      9.58039         0.002999     -0.000301     -0.004657
      4.97234      8.89659     12.84930         0.004294      0.001154      0.000990
      2.88268     10.22210     10.43354         0.002435     -0.000836     -0.005154
      2.91500      7.03406      8.66629         0.000861     -0.001185     -0.005337
      7.96896      7.34415     12.02901         0.004739      0.001475      0.001501
      8.02862     10.42383     13.66933         0.004304      0.002110     -0.000398
      8.18873     11.08665      4.60750        -0.002865     -0.001532      0.001682
      6.37872      9.70126      0.54780         0.004817      0.001438      0.002038
      5.07274     12.63249      5.41787        -0.007036     -0.000950      0.000159
      5.08947      9.57912      3.77892        -0.006663     -0.003266      0.001055
      4.05025      9.79510      6.95149        -0.004891      0.001270     -0.000084
      3.23962     11.28167      1.38677         0.004481      0.000611      0.002607
      2.88515      4.06704      7.02223        -0.001987     -0.000958     -0.001746
      0.80714      2.39585      2.86145         0.001702     -0.001137     -0.001501
      5.36229      3.72175      0.50689         0.001378      0.000114     -0.006347
      5.94429      2.38984      6.10485        -0.005293     -0.003017     -0.001657
      3.93967      0.95201      2.10875         0.007030     -0.000891      0.001261
      3.86409      3.85454      3.70226        -0.000214      0.003578      0.005112
      5.30183      6.62028      2.10067        -0.002124      0.001982      0.002273
      4.03761      6.82266      5.24413        -0.007526     -0.000040      0.000121
      2.06398      8.07899      2.97402        -0.006326     -0.000497      0.003121
      2.27366      5.19375      1.30884        -0.001110      0.000893     -0.003254
      6.97447      5.28500      4.51798        -0.001836      0.001755      0.005914
      7.15615      8.29242      6.11511        -0.004873      0.002423      0.002986
      6.12869     13.55525      7.49163        -0.002439      0.001326     -0.001908
      6.94147      3.32644      8.20736        -0.003661      0.000434     -0.002002
      6.97098      6.41708      9.92334         0.002183     -0.000889     -0.000830
      3.91051      7.97353     10.77505         0.002553     -0.002715      0.005075
      7.01109     12.56132     13.32474         0.000588     -0.001083      0.002237
      3.87779      4.87569      9.06117        -0.001827     -0.001310     -0.002022
      6.13202      7.45131      4.13131        -0.001677     -0.001599     -0.004692
      3.04537      8.96888      4.95033        -0.002371      0.003380     -0.000656
      6.17632      1.59636      0.87775        -0.000638      0.002448      0.011783
      3.08407      3.05943      1.69034         0.005336      0.004016     -0.004416
      6.14861      4.51545      2.51567         0.001842      0.000504     -0.000470
      3.06435      5.98606      3.30608        -0.000727     -0.003115     -0.004795
      3.92428     14.06716     14.14828        -0.005976     -0.000116      0.000482
      7.00555      9.54481     11.64261        -0.002508     -0.001069      0.003232
      3.93416     11.05182     12.47291        -0.001393      0.001580      0.004052
      6.12116     10.47225      5.78534         0.001531     -0.000034     -0.002395
      3.04413     11.98377      6.62035        -0.000350      0.002217      0.001175
      3.10643      0.11718      0.05514         0.004214     -0.001698      0.000683
 -----------------------------------------------------------------------------------
    total drift:                                0.030431      0.013535      0.004164
```

The levels, in eV, are:

```
on the mesh  k = 0.3333 0.0000 0.0000  spin 1  highest filled 2.8386  lowest empty 4.2796
on the mesh  k = 0.0000 0.0000 0.0000  spin 1  highest filled 2.8356  lowest empty 4.2645
at an edge   k = 0.5000 0.0000 0.0000  spin 1  highest filled 2.8504  lowest empty 4.2853
at an edge   k = 0.0000 0.0000 0.5000  spin 1  highest filled 2.8345  lowest empty 4.2646
at an edge   k = 0.5000 0.0000 0.0000  spin 2  highest filled 2.2388  lowest empty 5.7647
at an edge   k = 0.0000 0.0000 0.5000  spin 2  highest filled 2.2281  lowest empty 5.7486
```

The gap is 4.2645 − 2.8504 = 1.4141 eV.

At a target of 4.00 GPa the points were:

```
point 1
DAV:  33    -0.468761352093E+03   -0.10816E-06   -0.31513E-06  8208   0.254E-02
   1 F= -.46876135E+03 E0= -.46876135E+03  d E =-.897914E-34  mag=    16.0000
  in kB      34.11951    33.83073    34.59930     0.33188    -0.87718    -0.30641
  largest force 63.9 meV/Å
point 2
DAV:  21    -0.468809583765E+03   -0.12963E-05   -0.48882E-06  8232   0.301E-02
   1 F= -.46880958E+03 E0= -.46880958E+03  d E =-.203304E-23  mag=    16.0000
  in kB      34.79708    34.88393    34.70265    -0.07307     0.10059     0.04249
  largest force 26.0 meV/Å
point 3
DAV:  12    -0.468812161186E+03   -0.11275E-05   -0.14350E-05 11352   0.112E-01
   1 F= -.46881216E+03 E0= -.46881216E+03  d E =-.338166E-14  mag=    16.0000
  in kB      34.56793    34.56780    34.46895    -0.03654     0.03153     0.01420
  largest force 17.9 meV/Å
point 4
DAV:  13    -0.468808255098E+03    0.26422E-05   -0.14368E-05 10720   0.110E-01
   1 F= -.46880826E+03 E0= -.46880826E+03  d E =-.339584-104  mag=    16.0000
  in kB      35.64157    35.61147    35.54897    -0.00220    -0.01636    -0.01230
  largest force 20.4 meV/Å
point 5
DAV:  14    -0.468839649586E+03   -0.98652E-06   -0.25525E-06  7840   0.289E-02
   1 F= -.46883965E+03 E0= -.46883965E+03  d E =-.223466E-90  mag=    16.0000
  in kB      34.11488    34.05345    34.03864     0.02460    -0.06378     0.01325
  largest force 17.8 meV/Å
point 6
DAV:  29    -0.468808215196E+03    0.14625E-05   -0.17184E-05  9616   0.387E-02
   1 F= -.46880822E+03 E0= -.46880822E+03  d E =-.202018E-55  mag=    15.9998
  in kB      35.07578    34.98575    35.01789     0.03936     0.04158     0.03747
  largest force 12.9 meV/Å
point 7
DAV:  14    -0.468830721873E+03   -0.25629E-05   -0.56603E-06  8376   0.299E-02
   1 F= -.46883072E+03 E0= -.46883072E+03  d E =-.553566E-15  mag=    16.0000
  in kB      34.18493    34.26133    34.05922    -0.08749    -0.08807    -0.02072
  largest force 28.7 meV/Å
point 8
DAV:  12    -0.468820368905E+03   -0.40831E-06   -0.16039E-05 11600   0.429E-02
   1 F= -.46882037E+03 E0= -.46882037E+03  d E =-.446741E-17  mag=    16.0000
  in kB      34.24538    34.20721    34.20059    -0.01357    -0.04605    -0.01083
  largest force 18.9 meV/Å
point 9
DAV:   9    -0.468818728393E+03   -0.12343E-05   -0.15084E-05 11216   0.376E-02
   1 F= -.46881873E+03 E0= -.46881873E+03  d E =-.112953-105  mag=    16.0000
  in kB      34.47500    34.47125    34.41393    -0.03327    -0.04541    -0.00152
  largest force 6.7 meV/Å
```

The last point's cell, positions and forces are:

```
  volume of cell :     1024.83
      direct lattice vectors                 reciprocal lattice vectors
     6.089282190 -0.018532383  0.031206206     0.164179601 -0.031404813 -0.010187957
     2.240568124 11.644033518  0.213672056     0.000376553  0.086217195 -0.022275279
     1.617108743  3.744023583 14.518701802    -0.000358426 -0.001201359  0.069226405

 POSITION                                       TOTAL-FORCE (eV/Angst)
 -----------------------------------------------------------------------------------
      8.95090     13.12160     11.97493         0.002139      0.001241     -0.000004
      7.07539     11.22071      7.78292        -0.002562      0.001011     -0.000079
      5.97109     14.59432     12.78777         0.002579      0.000793     -0.002318
      5.94672     11.65057     11.13868         0.001131      0.001014     -0.001833
      4.94575     11.83223     14.31443         0.000991      0.000923      0.000734
      3.98575     12.73956      8.63122        -0.000489      0.001169      0.000699
      3.85254      6.02633     14.18555         0.001605      0.000527     -0.001392
      1.88514      4.19869     10.12402         0.000281      0.000156      0.000494
      5.79668      5.54184      7.71152        -0.000186     -0.001328     -0.000447
      6.81627      4.50644     13.43105         0.001478      0.001580     -0.001372
      4.79472      2.72639      9.31818        -0.000538      0.000268      0.000416
      4.82893      5.65833     10.95074         0.000555     -0.000420     -0.000063
      5.94991      8.64419      9.41523         0.001019     -0.002155     -0.000154
      4.93369      8.83286     12.67910        -0.000161     -0.000132     -0.000103
      2.86633     10.15757     10.25689         0.002714     -0.001793      0.000082
      2.89455      7.01267      8.50946         0.000806     -0.001637     -0.000991
      7.89749      7.29063     11.87443         0.000651     -0.000900      0.000044
      7.95820     10.34099     13.49527         0.002028      0.000718      0.001823
      8.09313     11.01008      4.57525        -0.001298     -0.001362     -0.001225
      6.30307      9.55632      0.62274         0.001433      0.001215     -0.000161
      5.00875     12.54503      5.36952        -0.000033     -0.000200     -0.000407
      5.03233      9.51558      3.74585        -0.003230      0.000922     -0.000870
      3.99885      9.72403      6.91223        -0.000955     -0.001104      0.001457
      3.19916     11.12847      1.44995         0.001725      0.000985     -0.002091
      2.85767      4.08239      6.88476        -0.000628     -0.000225      0.000406
      0.81183      2.36872      2.84186         0.000708     -0.003020     -0.001164
      5.30128      3.68686      0.50315        -0.001024      0.001437      0.000663
      5.88326      2.42043      5.98607        -0.000255      0.001037      0.000170
      3.91220      0.92669      2.10040         0.002687     -0.000520     -0.001661
      3.83058      3.81851      3.68105         0.001333     -0.004261      0.000243
      5.23827      6.57161      2.08624        -0.003263      0.002255      0.000440
      3.99113      6.77477      5.21591        -0.003817      0.000732      0.001785
      2.03970      8.03153      2.94176        -0.003450      0.003408      0.001224
      2.24208      5.15525      1.29194        -0.001051      0.002105      0.000684
      6.90716      5.24402      4.49964        -0.001297     -0.000495      0.003096
      7.07416      8.22776      6.08752        -0.000847     -0.000232      0.002213
      6.05122     13.45508      7.43142        -0.002465     -0.005010      0.001793
      6.86888      3.33536      8.08210        -0.000472      0.000017     -0.004943
      6.90765      6.38471      9.77828         0.004185      0.000805     -0.000683
      3.88324      7.92810     10.61221         0.004378      0.001498     -0.002784
      6.94775     12.46399     13.14369        -0.003230     -0.001113      0.001950
      3.84263      4.87011      8.91626        -0.000886      0.002240     -0.000274
      6.06523      7.39873      4.10629         0.000489     -0.001232     -0.002642
      3.00803      8.91158      4.91359         0.002260     -0.003040     -0.002410
      6.11171      1.56512      0.88074         0.000528      0.000932      0.004384
      3.06178      3.02914      1.67053        -0.002495      0.006039      0.001632
      6.08653      4.47457      2.50546        -0.000022     -0.002888      0.000622
      3.03151      5.94403      3.28256        -0.001471     -0.003820     -0.002460
      3.89367     13.96431     13.95154        -0.000611      0.000710      0.002240
      6.94286      9.47472     11.47426        -0.000150      0.000422      0.001764
      3.90496     10.97924     12.29194         0.000229     -0.000963      0.001338
      6.04906     10.39382      5.75150        -0.000724      0.001222     -0.001091
      3.00422     11.90281      6.57207        -0.000832      0.000247     -0.001504
      3.07394      0.09141      0.06082         0.000510      0.000224      0.002728
 -----------------------------------------------------------------------------------
    total drift:                                0.034722     -0.013023     -0.014844
```

The levels, in eV, are:

```
on the mesh  k = 0.3333 0.0000 0.0000  spin 1  highest filled 3.3701  lowest empty 4.7295
on the mesh  k = 0.0000 0.0000 0.5000  spin 1  highest filled 3.3459  lowest empty 4.7098
at an edge   k = 0.5000 0.0000 0.0000  spin 1  highest filled 3.3865  lowest empty 4.7365
at an edge   k = 0.0000 0.0000 0.5000  spin 1  highest filled 3.3459  lowest empty 4.7098
at an edge   k = 0.5000 0.0000 0.0000  spin 2  highest filled 2.7106  lowest empty 6.2288
at an edge   k = 0.0000 0.0000 0.5000  spin 2  highest filled 2.7058  lowest empty 6.2047
```

The gap is 4.7098 − 3.3865 = 1.3233 eV.

Together, the points are:

| pressure (GPa) | volume (Å³/atom) | energy (meV/atom) | a, b, c (Å) | space group | gap (eV) | cell's moment (μB) | largest atom's moment (μB) | Cu–Cl (Å) | Mn–Cl (Å) | Ni–Cl (Å) | Zn–Cl (Å) |
| --- | --- | --- | --- | --- | --- | --- | --- | --- | --- | --- | --- |
| 0.000 | 21.097 | 0.00 | 6.2394, 12.1929, 15.7537 | P1 | 1.514 | 16.00 | 4.49 | 2.4407 | 2.5296 | 2.4195 | 2.4598 |
| 0.748 | 20.499 | 1.31 | 6.2055, 12.1032, 15.5590 | P1 | 1.481 | 16.00 | 4.48 | 2.4327 | 2.5207 | 2.4122 | 2.4523 |
| 2.030 | 19.783 | 7.27 | 6.1555, 11.9969, 15.3232 | P1 | 1.414 | 16.00 | 4.47 | 2.4207 | 2.5067 | 2.4013 | 2.4407 |
| 3.963 | 18.978 | 21.92 | 6.0894, 11.8596, 15.0806 | P1 | 1.323 | 16.00 | 4.45 | 2.4051 | 2.4882 | 2.3862 | 2.4251 |

By 3.96 GPa the crystal's lengths have changed by -3.47% on average, and its mean bond lengths by -1.46% for Cu–Cl, -1.64% for Mn–Cl, -1.38% for Ni–Cl and -1.41% for Zn–Cl. The columns of bonds follow the same pairs of atoms at every pressure, those that at rest are within 1.2 times an atom's nearest distance and under 1 Å longer than the sum of the covalent radii, or else under 1.1 times that sum, counting only a cation's distances to anions. No kind of bond shortens nearly as much as the cell, so the volume is lost largely by bending or from the spaces between the polyhedra.

The Birch–Murnaghan equation of third order is P = (3K/2)(x⁷ − x⁵)[1 + (3/4)(K′ − 4)(x² − 1)], with x = (V₀/V)^(1/3). With V₀ held at 21.097 Å³/atom, a fit to 4 points gives K = 23.4 ± 0.7 GPa and K′ = 9.42 ± 0.80, where the error bars are the standard errors of the fit. It returns the pressures 0.000 0.768 2.014 3.967 GPa, and misses none by more than 0.020. A single crystal under pressure has the same stress everywhere, so K should equal Reuss's bound from the elastic tensor, which is 22.7 GPa.

The parabola through the three points nearest to zero pressure gives the gap a slope of -42.0 ± 7.8 meV/GPa. Against the logarithm of the volume the slope, which is the gap's deformation potential, is +0.84 ± 0.26 eV. The error bar is the largest change as further points join the fit.

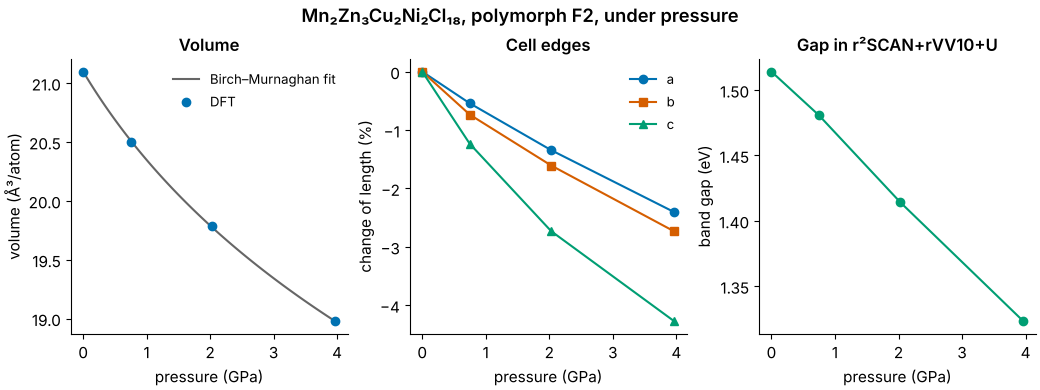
The volume of polymorph F2 against pressure (left), and the change in its cell's edges (middle) and its gap in DFT (right). That is the conventional P1 cell of these runs, whose a, b and c at rest are 6.24, 12.19 and 15.75 Å. At 3.96 GPa the volume is 10.0% smaller than at rest.

### As a strained film

The (0 0 1) planes are the lattice's most widely spaced, with the normal (0.00, 0.00, 1.00), and are the one orientation tried for a film. That plane is stretched or squeezed equally in all directions, as a substrate would hold it, with a positive misfit for a stretch, while the atoms, the thickness and the tilt of the cell's third axis relax. The cell is bulk crystal, with no surface or interface.

At a misfit of -2.0% the points were:

```
point 1
DAV:  32    -0.469856532329E+03   -0.16215E-06   -0.55576E-06  8584   0.421E-02
   1 F= -.46985653E+03 E0= -.46985653E+03  d E =-.256755E-37  mag=    16.0000
  in kB       9.95998    -0.88277    -5.52328     1.16473    -0.30792    -0.13179
  largest force 28.9 meV/Å
point 2
DAV:  27    -0.469858703697E+03   -0.13367E-05   -0.10331E-05 10230   0.289E-02
   1 F= -.46985870E+03 E0= -.46985870E+03  d E =-.257464E-16  mag=    15.9997
  in kB      10.41982     0.34524    -4.83798     1.15640     0.06705     0.07731
  largest force 13.2 meV/Å
point 3
DAV:  13    -0.469858668915E+03    0.10312E-05   -0.11473E-05 12030   0.355E-02
   1 F= -.46985867E+03 E0= -.46985867E+03  d E =-.393175E-87  mag=    16.0000
  in kB      10.11536    -0.02113    -5.17665     1.15401    -0.06201     0.00665
  largest force 22.7 meV/Å
point 4
DAV:  19    -0.469858811136E+03    0.22276E-05   -0.18783E-06  7410   0.216E-02
   1 F= -.46985881E+03 E0= -.46985881E+03  d E =-.162005E-55  mag=    16.0000
  in kB      10.74429     0.64251    -4.39076     1.17875    -0.02356     0.02011
  largest force 7.5 meV/Å
point 5
DAV:  11    -0.469859015396E+03   -0.26634E-05   -0.21777E-06  7725   0.242E-02
   1 F= -.46985902E+03 E0= -.46985902E+03  d E =-.206220E-43  mag=    16.0000
  in kB      10.55366     0.40192    -4.67450     1.17433    -0.01845     0.01351
  largest force 8.5 meV/Å
```

The last point's cell, positions and forces are:

```
  volume of cell :     1124.25
      direct lattice vectors                 reciprocal lattice vectors
     6.114591672 -0.004490337  0.003756096     0.163525392 -0.031633621 -0.008797490
     2.277085453 11.729877849  0.148086113     0.000075163  0.085492232 -0.020154417
     1.562340150  3.704511080 15.719846563    -0.000039781 -0.000797806  0.063805816

 POSITION                                       TOTAL-FORCE (eV/Angst)
 -----------------------------------------------------------------------------------
      8.89640     13.23804     13.01472        -0.000802     -0.001204      0.003207
      7.16294     11.20759      8.17706         0.000915     -0.000644     -0.003208
      5.90778     14.71199     13.89500        -0.000218     -0.001838      0.002837
      5.87692     11.75088     12.13909        -0.000230      0.000783      0.002669
      4.88284     11.87261     15.35173        -0.001590      0.001314      0.000919
      4.04334     12.73607      9.10601        -0.002154      0.000081     -0.001279
      3.78960      6.04530     15.46925         0.001415     -0.000684      0.004040
      1.87061      4.15667     10.81373         0.000077     -0.001426      0.000175
      5.79546      5.57616      8.41915         0.000498      0.001003     -0.001307
      6.74187      4.53658     14.66017        -0.000153     -0.000679      0.004458
      4.81091      2.67386      9.92994         0.000374     -0.001670     -0.000528
      4.80808      5.64106     11.70540        -0.002150      0.001685      0.002795
      5.90700      8.72566     10.28460         0.002441      0.000105     -0.000228
      4.87568      8.85095     13.59580         0.000187      0.001026      0.000717
      2.78991     10.24641     11.20812        -0.000246      0.001042      0.002391
      2.86157      7.05768      9.30752         0.000368      0.002104     -0.000485
      7.86626      7.29844     12.70775        -0.000839      0.000312      0.001191
      7.90771     10.38217     14.46645         0.001082      0.002550      0.000705
      8.17804     11.07088      4.92221        -0.000488     -0.000023     -0.002530
      6.30967      9.64602      0.50343         0.001501      0.002557      0.002518
      5.08223     12.60733      5.79461        -0.000382      0.001453     -0.001974
      5.09866      9.56714      4.04706         0.001799      0.000722     -0.002815
      4.07699      9.70584      7.25778         0.000926      0.000159     -0.003561
      3.19509     11.21014      1.41630         0.000209      0.002382      0.000272
      2.86566      4.08862      7.53198         0.001653     -0.001499     -0.003094
      0.78838      2.36091      2.98329         0.000054      0.001245     -0.001871
      5.33044      3.74074      0.60211         0.000512     -0.000626      0.001788
      5.92147      2.41662      6.53471         0.001944      0.001208     -0.002393
      3.88235      0.92518      2.18750         0.001357      0.001859     -0.001463
      3.84796      3.81690      3.84007         0.001736      0.000612     -0.001449
      5.30139      6.62836      2.26722        -0.000552     -0.000623     -0.001120
      4.05184      6.75637      5.45728         0.000554     -0.002525     -0.004865
      2.09250      8.06970      3.20380         0.000649      0.001199     -0.004161
      2.28095      5.20136      1.44581         0.001506     -0.002798      0.000879
      6.95532      5.23407      4.67983        -0.000805     -0.000010     -0.004638
      7.15587      8.21451      6.36048         0.000141      0.000606     -0.004375
      6.11822     13.49257      7.92037         0.001607      0.004986     -0.002957
      6.89451      3.31970      8.69180        -0.003415     -0.000168      0.001370
      6.88928      6.41017     10.54172         0.000500      0.002203     -0.001906
      3.83314      7.96425     11.47047        -0.005267     -0.004107      0.003313
      6.89103     12.54490     14.18182        -0.000753     -0.000756     -0.004005
      3.83436      4.86541      9.61963         0.002410     -0.000377     -0.000110
      6.12835      7.41720      4.33617        -0.001254     -0.000841      0.000389
      3.07029      8.92167      5.22152        -0.001840      0.001299      0.003551
      6.10996      1.60046      0.95138         0.001328     -0.002032      0.002050
      3.06435      3.05255      1.79498        -0.005231      0.001118     -0.003055
      6.12404      4.50518      2.64426        -0.000733     -0.002542      0.008090
      3.06681      5.95755      3.48401        -0.004168      0.000055      0.007280
      3.83068     14.04143     15.05743         0.002233     -0.000518      0.000214
      6.89427      9.53244     12.39922         0.001934     -0.001514      0.000055
      3.83565     11.04328     13.28654         0.001247     -0.000560      0.000069
      6.12426     10.41701      6.09640         0.000470     -0.000127      0.000982
      3.06415     11.92371      6.99477         0.000394     -0.003880      0.000564
      3.04821      0.12762      0.09185        -0.000747     -0.001999     -0.000110
 -----------------------------------------------------------------------------------
    total drift:                               -0.015524      0.038814      0.060002
```

The levels, in eV, are:

```
on the mesh  k = 0.0000 0.0000 0.0000  spin 1  highest filled 2.2950  lowest empty 3.7319
at an edge   k = 0.5000 0.0000 0.0000  spin 1  highest filled 2.2750  lowest empty 3.7420
at an edge   k = 0.0000 0.0000 0.5000  spin 1  highest filled 2.2942  lowest empty 3.7324
at an edge   k = 0.5000 0.0000 0.0000  spin 2  highest filled 1.6854  lowest empty 5.2162
at an edge   k = 0.0000 0.0000 0.5000  spin 2  highest filled 1.7341  lowest empty 5.2126
```

The gap is 3.7319 − 2.2950 = 1.4369 eV.

At a misfit of +2.0% the points were:

```
point 1
DAV:  28    -0.469864816704E+03   -0.23278E-05   -0.22301E-05 10112   0.473E-02
   1 F= -.46986482E+03 E0= -.46986482E+03  d E =-.161809E-65  mag=    15.9999
  in kB     -17.41880    -7.79958    -3.72223     0.44364     0.33466     0.08232
  largest force 24.3 meV/Å
point 2
DAV:  16    -0.469866827217E+03    0.15501E-05   -0.10430E-05 10672   0.387E-02
   1 F= -.46986683E+03 E0= -.46986683E+03  d E =-.520908E-36  mag=    16.0000
  in kB     -18.00819    -9.20204    -4.69140     0.47680    -0.13400    -0.06034
  largest force 24.7 meV/Å
point 3
DAV:  18    -0.469867309343E+03   -0.85543E-06   -0.77513E-06  9368   0.355E-02
   1 F= -.46986731E+03 E0= -.46986731E+03  d E =-.963377E-24  mag=    16.0000
  in kB     -18.08298    -9.24599    -4.77891     0.54130    -0.02694    -0.01351
  largest force 11.7 meV/Å
point 4
DAV:  12    -0.469867478328E+03   -0.17313E-05   -0.14231E-05 10872   0.411E-02
   1 F= -.46986748E+03 E0= -.46986748E+03  d E =-.152832E-20  mag=    16.0000
  in kB     -18.11518    -9.19755    -4.62521     0.48856     0.02698    -0.00301
  largest force 18.6 meV/Å
point 5
DAV:  15    -0.469867467945E+03   -0.78307E-06   -0.17952E-05 10768   0.454E-02
   1 F= -.46986747E+03 E0= -.46986747E+03  d E =-.828169E-18  mag=    16.0000
  in kB     -17.83543    -8.92657    -4.41822     0.47992     0.02552    -0.03069
  largest force 53.4 meV/Å
point 6
DAV:  10    -0.469867455001E+03    0.78946E-06   -0.90194E-06 10424   0.348E-02
   1 F= -.46986746E+03 E0= -.46986746E+03  d E =-.351993E-16  mag=    16.0000
  in kB     -17.60657    -8.69760    -4.17482     0.50270    -0.02166    -0.02601
  largest force 31.8 meV/Å
point 7
DAV:  13    -0.469867420542E+03   -0.20581E-05   -0.15317E-06  7048   0.248E-02
   1 F= -.46986742E+03 E0= -.46986742E+03  d E =-.151676E-14  mag=    16.0000
  in kB     -17.83643    -8.91612    -4.46947     0.51596    -0.07049    -0.05533
  largest force 8.6 meV/Å
```

The last point's cell, positions and forces are:

```
  volume of cell :     1160.00
      direct lattice vectors                 reciprocal lattice vectors
     6.364190220 -0.004703740 -0.026596233     0.157067590 -0.030631887 -0.009320739
     2.370433773 12.208639000 -0.177596345    -0.000018754  0.081637543 -0.018925882
     1.555163982  3.448470609 14.873573932     0.000280637  0.000920010  0.066990687

 POSITION                                       TOTAL-FORCE (eV/Angst)
 -----------------------------------------------------------------------------------
      9.27288     13.33049     11.94036        -0.001891      0.001314     -0.001556
      7.35016     11.57030      7.54616         0.000398      0.000871     -0.000082
      6.16142     14.84840     12.74400        -0.001349      0.002227     -0.001359
      6.13856     11.80412     11.14562         0.000096      0.001412     -0.000636
      5.09130     12.09803     14.30583         0.000344     -0.001297      0.000160
      4.12417     13.14252      8.39420        -0.003306      0.001502     -0.000391
      3.91129      5.79096     14.47621         0.000388      0.001727      0.001110
      1.92145      4.18818     10.24439        -0.001048      0.000671     -0.001074
      5.96705      5.44616      7.80196        -0.000658      0.000486      0.000476
      7.00474      4.24050     13.72683        -0.000667      0.003010      0.000606
      4.95468      2.65090      9.43593        -0.001048      0.000460     -0.001376
      4.99111      5.71285     11.01989        -0.000835      0.001990      0.001565
      6.13668      8.69984      9.47256         0.001579     -0.001296      0.001107
      5.07923      9.00031     12.72614        -0.001207     -0.000679      0.000327
      2.92032     10.26703     10.32097        -0.000104      0.000008     -0.000418
      2.94378      6.98024      8.60827         0.000707      0.001326      0.001271
      8.18958      7.42117     11.89798        -0.002329     -0.000422      0.000859
      8.23112     10.56317     13.49020        -0.001409      0.001689      0.001075
      8.41647     11.26183      4.34461        -0.000701     -0.000853     -0.002264
      6.63706     10.16509      0.21869        -0.002160     -0.003099     -0.000097
      5.18814     12.83320      5.14819         0.001727      0.001288     -0.001039
      5.20971      9.71812      3.58282         0.001058      0.000071     -0.002438
      4.12734     10.03039      6.73578        -0.000581     -0.000923      0.001911
      3.37906     11.77280      1.04513        -0.002385     -0.001869      0.003203
      2.90392      3.91864      7.02899         0.002729      0.000915     -0.000008
      0.82426      2.49586      2.80310        -0.001062     -0.004094      0.000578
      5.54637      3.76879      0.39067        -0.000824      0.002511     -0.001369
      6.06299      2.20213      6.11513         0.000008      0.001782      0.000788
      4.06645      1.03829      2.05228         0.000321     -0.000506      0.004105
      3.96930      3.98008      3.59130        -0.002066     -0.004500     -0.000062
      5.45785      6.70937      1.93691         0.000585      0.002674     -0.002981
      4.13804      6.98776      5.08088        -0.001032     -0.002819     -0.000720
      2.08581      8.17834      2.82708         0.001407      0.003310     -0.001976
      2.33711      5.26347      1.19481        -0.002078      0.003160     -0.002513
      7.16721      5.42361      4.36616         0.000054     -0.002173     -0.000534
      7.35442      8.49818      5.90090         0.000339     -0.002246     -0.000201
      6.28104     13.83211      7.19381         0.005694      0.000602      0.001253
      7.10988      3.22071      8.18317         0.003243     -0.000745      0.002254
      7.14727      6.41069      9.82549         0.001200      0.000183     -0.000265
      3.98184      8.00545     10.68162         0.001578     -0.000692     -0.005477
      7.17815     12.70113     13.11900         0.001188      0.001725     -0.000999
      3.94795      4.81596      9.02659        -0.001770     -0.000700     -0.003319
      6.29802      7.58716      3.94980        -0.000382      0.000288      0.003337
      3.10114      9.13786      4.76847        -0.004532     -0.001142      0.001520
      6.38758      1.65196      0.79786         0.008462      0.001592     -0.000449
      3.18259      3.13781      1.59709         0.004517     -0.001950      0.001127
      6.33875      4.61413      2.37945         0.001631     -0.002659      0.002026
      3.13922      6.10108      3.17102        -0.000112      0.001907      0.006630
      3.98111     14.23950     13.93663        -0.000287     -0.001815     -0.002062
      7.17240      9.61577     11.50140         0.000080     -0.000001     -0.003199
      3.99590     11.15611     12.32569        -0.000467     -0.000444     -0.002559
      6.27430     10.67378      5.55294         0.001873     -0.001896      0.004856
      3.09306     12.22430      6.35893        -0.000501     -0.001281      0.001685
      3.23438      0.14512      0.02136        -0.004416     -0.000597     -0.002406
 -----------------------------------------------------------------------------------
    total drift:                               -0.019315     -0.009967      0.009113
```

The levels, in eV, are:

```
on the mesh  k = 0.0000 0.5000 0.5000  spin 1  highest filled 1.9213  lowest empty 3.4756
on the mesh  k = 0.0000 0.0000 0.5000  spin 1  highest filled 1.8792  lowest empty 3.4685
at an edge   k = 0.5000 0.0000 0.0000  spin 1  highest filled 1.9083  lowest empty 3.4773
at an edge   k = 0.0000 0.0000 0.5000  spin 1  highest filled 1.8792  lowest empty 3.4687
at an edge   k = 0.5000 0.0000 0.0000  spin 2  highest filled 1.4167  lowest empty 4.8651
at an edge   k = 0.0000 0.0000 0.5000  spin 2  highest filled 1.4036  lowest empty 4.8703
```

The gap is 3.4685 − 1.9213 = 1.5472 eV.

The stress that the unstrained cell keeps does work on any strain, which would favour one sign. So the strain energy is the energy less V₀ σ₀:ε, where ε is the whole strain of the relaxed cell. Together, the points are:

| misfit (%) | energy (meV/atom) | strain energy (meV/atom) | from the elastic tensor (meV/atom) | mean tension in the plane (GPa) | strain along the normal (%) | space group | gap (eV) | cell's moment (μB) | largest atom's moment (μB) |
| --- | --- | --- | --- | --- | --- | --- | --- | --- | --- |
| -2.0 | 2.66 | 2.65 | 2.56 | -1.019 | 2.75 | P1 | 1.437 | 16.00 | 4.48 |
| 0.0 | 0.00 | 0.00 | 0.00 | 0.000 | 0.00 | P1 | 1.514 | 16.00 | 4.49 |
| 2.0 | 2.50 | 2.49 | 2.56 | 0.881 | -2.13 | P1 | 1.547 | 16.00 | 4.50 |

The elastic tensor gives this plane a biaxial modulus M of 48.7 GPa, an energy of M e² per volume, and a strain along the normal of -1.18 e. The strain energies depart from that as the response stops being linear.

A strain can split a band edge or change which band it is, so the gap's slope is given for each side, from the unstrained point and the nearest other. For each 1% by which the misfit rises it is +39 meV when squeezed and +17 meV when stretched.

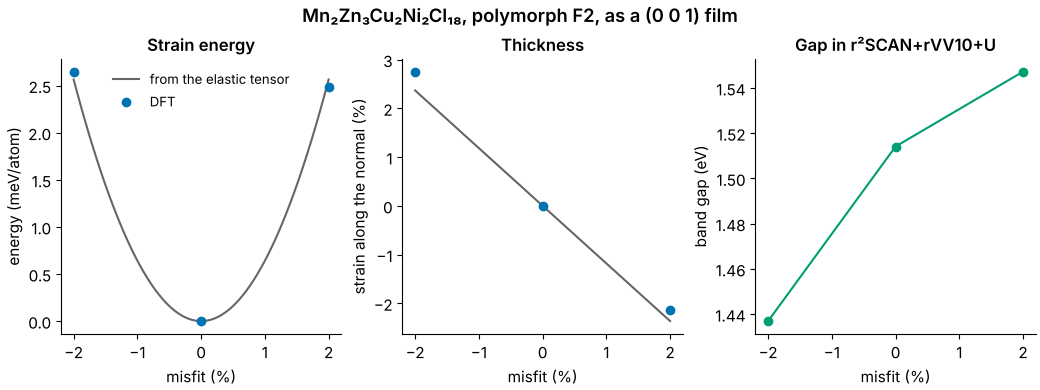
The strain energy of polymorph F2 when its (0 0 1) plane is stretched or squeezed equally in all directions (left), and its strain along the normal (middle) and its gap in DFT (right). The grey lines are what the elastic tensor predicts.

### How far to trust it

The error bars are those of the fits, and leave out the functional's error and the effect of temperature. These runs follow this polymorph alone, in its own cell and symmetry, so they would miss most transitions. A U was fitted to HSE06's gap or a share of it, and is held fixed under strain, so the gap at rest is no independent result, and only its changes are.

## Ideal strength of Mn2Zn3Cu2Ni2Cl18, polymorph F2

The ideal strength is the highest stress that a perfect crystal bears before it gives way. A real one fails at its flaws far sooner, but the ideal strength sets the limit, and shows which bonds go first and whether shear or tension is the easier way to fail.

This polymorph has several orderings, and the values are for one of them: S469, 54 atoms in P1, standing for 75% of the weight at 300 K.

The settings and the unstrained structure are those of the elastic constants: VASP with plane waves up to 600 eV and r²SCAN+rVV10 with a Hubbard U of 3.3 eV on Cu's d shell (fitted to HSE06's moment), 1.7 eV on Mn's d shell (fitted to half of HSE06's gap) and 2.3 eV on Ni's d shell (fitted to HSE06's moment), in a cell of 54 atoms with a 3×2×2 k-mesh. There is no spin–orbit coupling. The spins are in the lowest collinear order that was found for this structure. A load is applied in steps, each to the last one's relaxed cell. One strain is imposed, and the other five and the atoms relax until those stresses match the unstrained cell's, to forces under 10 meV/Å, or 20 after eight points. A relaxation starts from a guess in the open learned potential PET-OMat, where that stays near the start. That guess could break a bond too soon, so where the stress falls by over 3% straight after its highest, the step is done again without it. A load ends once its stress has fallen by about 2% from its highest, or after twelve steps, or at a step that doesn't settle. So only the first peak is found, which may be a slip or a change of structure rather than a fracture. The first pull is across the most widely spaced planes. The shear slides the most widely spaced planes along their shortest repeat, in one sense only. The cell keeps whatever symmetry the load leaves it, so a weaker way of failing that breaks that symmetry, or needs a larger cell, would be missed. The numbers of k-points and of points in the Fourier grids stay as they were, so along a stretch the k-mesh gets finer and the grids coarser.

For each point the listings have VASP's last cycle, its energy in eV and its stress, and then the largest force. The stress is in kbar, in the order xx, yy, zz, xy, yz, zx, and is positive in compression. In the tables it is multiplied by −0.1 and resolved on the load. It is the true stress, and the strain is the engineering one. Normal stresses first have the finite basis's offset taken off, which is 0.452 GPa, with tension positive, times the unstrained volume over the cell's own. The unstrained cell keeps a stress of 0.012 0.014 0.020 0.001 -0.002 0.001 GPa, with tension positive and in the order xx, yy, zz, yz, xz, xy. Indices are the conventional cell's, and Cartesian directions refer to the frame that has x along a and y in the plane of a and b. The unstrained cell's last point was:

```
DAV:  14    -0.470002423591E+03   -0.71974E-07   -0.35438E-07  6000   0.834E-03
   1 F= -.47000242E+03 E0= -.47000242E+03  d E =-.285539E-22  mag=    16.0000
  in kB      -4.63521    -4.66153    -4.72000    -0.01425    -0.00828     0.01548
```

Gaps are followed on the k-mesh alone, whose points are in the calculated cell's reciprocal vectors, so the true one may be smaller.

The levels, in eV, are:

```
on the mesh  k = 0.0000 0.0000 0.0000  spin 1  highest filled 2.1037  lowest empty 3.6178
```

The gap is 3.6178 − 2.1037 = 1.5141 eV.

### The pull across (0 0 1)

In Cartesian axes the pull is along (0.00, 0.00, 1.00). Each step adds a strain of 4% to the last cell. At step 2 the stress fell when the relaxation started from the guess, so that run is set aside, and from that step on the listings are of runs without one.

Step 1:

```
point 1
DAV:  28    -0.469932157451E+03    0.23035E-05   -0.59332E-06  9570   0.301E-02
   1 F= -.46993216E+03 E0= -.46993216E+03  d E =-.633642E-17  mag=    15.9998
  in kB      -4.51373    -4.24348    -7.53611     0.05005    -0.28505    -0.01664
  largest force 28.4 meV/Å
point 2
DAV:  17    -0.469936665071E+03    0.15311E-05   -0.19361E-05 11865   0.954E-02
   1 F= -.46993667E+03 E0= -.46993667E+03  d E =-.230740E-80  mag=    16.0000
  in kB      -4.37089    -4.37447    -7.94042    -0.00502    -0.04830     0.03109
  largest force 22.3 meV/Å
point 3
DAV:  19    -0.469936105079E+03   -0.85024E-06   -0.25062E-06  7845   0.214E-02
   1 F= -.46993611E+03 E0= -.46993611E+03  d E =-.615716E-53  mag=    16.0000
  in kB      -4.53645    -4.63860    -8.23333    -0.03889     0.04099    -0.02139
  largest force 32.5 meV/Å
point 4
DAV:  12    -0.469937367707E+03   -0.22197E-06   -0.12350E-05 12450   0.385E-02
   1 F= -.46993737E+03 E0= -.46993737E+03  d E =-.442551E-43  mag=    16.0000
  in kB      -4.39533    -4.53746    -7.92154     0.00077     0.03972    -0.03517
  largest force 15.5 meV/Å
point 5
DAV:  14    -0.469936841815E+03   -0.74758E-06   -0.22605E-05 12750   0.396E-02
   1 F= -.46993684E+03 E0= -.46993684E+03  d E =-.459805E-34  mag=    16.0000
  in kB      -4.92113    -4.77124    -7.92641    -0.05041    -0.04794     0.04899
  largest force 17.0 meV/Å
point 6
DAV:  11    -0.469937450107E+03   -0.65043E-06   -0.17904E-05 13800   0.446E-02
   1 F= -.46993745E+03 E0= -.46993745E+03  d E =-.162559E-28  mag=    16.0000
  in kB      -4.75049    -4.62143    -8.02169    -0.06118     0.00296     0.08909
  largest force 12.1 meV/Å
point 7
DAV:  12    -0.469937587435E+03   -0.21238E-05   -0.12164E-05 11250   0.333E-02
   1 F= -.46993759E+03 E0= -.46993759E+03  d E =-.570549E-28  mag=    16.0000
  in kB      -2.28561    -2.37319    -5.89195     0.03925    -0.11394    -0.06007
  largest force 25.8 meV/Å
point 8
DAV:  13    -0.469937545625E+03    0.11660E-05   -0.11743E-05 10770   0.270E-02
   1 F= -.46993755E+03 E0= -.46993755E+03  d E =-.537829E-27  mag=    16.0000
  in kB      -4.52158    -4.60406    -7.94244     0.00538    -0.01620     0.00026
  largest force 9.7 meV/Å
point 9
DAV:   9    -0.469937524598E+03   -0.21148E-05   -0.76478E-06 10680   0.331E-02
   1 F= -.46993752E+03 E0= -.46993752E+03  d E =-.134924E-26  mag=    16.0000
  in kB      -4.88286    -4.93206    -8.33929     0.00139    -0.01354    -0.03373
  largest force 11.7 meV/Å
```

The last point's cell, positions and forces are:

```
  volume of cell :     1155.02
      direct lattice vectors                 reciprocal lattice vectors
     6.231798665  0.036643253 -0.045264589     0.160606252 -0.032865282 -0.007477507
     2.399350863 11.700977839  0.106293388    -0.000647994  0.085775451 -0.019774331
     1.491444563  3.673791748 15.886995081     0.000461928 -0.000667527  0.063055563

 POSITION                                       TOTAL-FORCE (eV/Angst)
 -----------------------------------------------------------------------------------
      9.02130     13.23249     13.10950         0.001591     -0.000273     -0.000629
      7.34206     11.18657      8.16007        -0.000579      0.001501     -0.001498
      5.98385     14.68337     14.01466         0.000802      0.000200     -0.000224
      5.94325     11.73390     12.24724         0.000626     -0.000542      0.000290
      4.95423     11.83791     15.44862        -0.001747      0.001399     -0.001315
      4.16889     12.68854      9.11289        -0.001316      0.001036     -0.001269
      3.75770      6.02677     15.63254         0.003326     -0.000466      0.000160
      1.88749      4.12649     10.88777        -0.001143      0.001131     -0.002713
      5.84406      5.58471      8.49646         0.002125     -0.000794      0.001425
      6.76118      4.54539     14.79991         0.001288     -0.000469      0.000560
      4.87997      2.66915      9.96722        -0.000651      0.001079     -0.002278
      4.87685      5.62860     11.76964        -0.001149      0.000815     -0.002842
      5.96568      8.72378     10.38370         0.001919     -0.000196      0.001199
      4.94006      8.82787     13.68323        -0.000713      0.000518     -0.002888
      2.79230     10.22010     11.33679         0.001448     -0.000402      0.001037
      2.85688      7.03935      9.41966         0.001916     -0.000320      0.000839
      7.99361      7.30479     12.75950        -0.001166      0.001082     -0.002838
      8.02939     10.37031     14.53704        -0.001191     -0.000154     -0.001859
      8.35038     11.07689      4.91341         0.001456     -0.001560      0.003301
      6.51121      9.65232      0.41969        -0.001086      0.001215     -0.001377
      5.19885     12.58046      5.81467         0.002306     -0.000821      0.003168
      5.20525      9.56042      4.06084         0.001690     -0.001585      0.003629
      4.18726      9.67267      7.26050        -0.000342      0.001561      0.000046
      3.34150     11.18613      1.36249        -0.000511     -0.000637     -0.000802
      2.86142      4.08228      7.61801         0.002180     -0.000706      0.001636
      0.81617      2.34851      2.97774        -0.000184     -0.001244      0.000091
      5.43110      3.76565      0.57604         0.001613      0.001613      0.001941
      5.97319      2.43508      6.58290         0.001435     -0.001096      0.002486
      3.96276      0.94308      2.15636         0.000377     -0.001211     -0.000410
      3.93958      3.81848      3.81267        -0.000958     -0.001520      0.000006
      5.40996      6.64225      2.25189         0.001047      0.000095      0.003715
      4.16053      6.73933      5.43913        -0.001672      0.000287      0.002709
      2.13621      8.04823      3.22855         0.001833     -0.000305      0.004082
      2.32753      5.20327      1.45005         0.001817      0.001442      0.003573
      7.10886      5.24292      4.63200        -0.002033     -0.000435      0.001562
      7.32768      8.21081      6.32804        -0.002247      0.000880      0.002234
      6.26858     13.46510      7.92841         0.000549      0.000602     -0.001566
      6.98542      3.33694      8.72748         0.000083      0.000588     -0.000598
      6.98212      6.41349     10.60913         0.000694      0.000682      0.000972
      3.86630      7.94479     11.56591         0.000465      0.000992      0.001240
      6.98876     12.52397     14.27617        -0.001108      0.000176      0.003667
      3.86837      4.85313      9.69628         0.000886      0.000231     -0.000271
      6.26015      7.41985      4.31707         0.000482      0.000668     -0.005782
      3.14885      8.89658      5.23580         0.002244      0.000033     -0.001977
      6.23713      1.63573      0.90424        -0.007847     -0.000871      0.001788
      3.12515      3.06169      1.77842        -0.004642     -0.001547     -0.000692
      6.24860      4.52542      2.60759        -0.004095     -0.000487     -0.004448
      3.14016      5.95031      3.48115        -0.004065     -0.001835     -0.010776
      3.87808     13.99413     15.18253         0.001478     -0.000840      0.003009
      6.98358      9.52734     12.48353         0.000801      0.000074      0.001110
      3.86940     11.00780     13.40096         0.001058     -0.000149      0.000569
      6.26749     10.39840      6.10276        -0.000287     -0.000165     -0.003052
      3.15360     11.88253      7.01724        -0.000227      0.000051     -0.001306
      3.10657      0.14619      0.07431         0.001428      0.000678      0.001367
 -----------------------------------------------------------------------------------
    total drift:                               -0.012684      0.018705      0.079432
```

The levels, in eV, are:

```
on the mesh  k = 0.0000 0.0000 0.0000  spin 1  highest filled 1.9608  lowest empty 3.5014
```

The gap is 3.5014 − 1.9608 = 1.5406 eV.

Step 2:

```
point 1
DAV:  32    -0.469375818420E+03    0.13605E-05   -0.42826E-06  8328   0.279E-02
   1 F= -.46937582E+03 E0= -.46937582E+03  d E =-.143854E-31  mag=    16.0000
  in kB     -18.32579   -20.69403   -37.39783     1.26799    -0.78613    -1.18051
  largest force 402.0 meV/Å
point 2
DAV:  20    -0.469784190918E+03    0.17297E-05   -0.26349E-05 13552   0.589E-02
   1 F= -.46978419E+03 E0= -.46978419E+03  d E =-.662754E-17  mag=    16.0000
  in kB      -3.51408    -5.84128   -10.90773     0.56373     0.22904     0.30923
  largest force 73.7 meV/Å
point 3
DAV:  19    -0.469813484391E+03   -0.12401E-05   -0.26071E-05 13760   0.487E-02
   1 F= -.46981348E+03 E0= -.46981348E+03  d E =-.181073E-22  mag=    16.0000
  in kB      -4.61130    -5.59244   -10.44399     0.39017     0.58108    -0.55330
  largest force 25.3 meV/Å
point 4
DAV:  32    -0.469813520315E+03    0.15936E-05   -0.25924E-05 14120   0.553E-02
   1 F= -.46981352E+03 E0= -.46981352E+03  d E =-.169451E-33  mag=    15.9998
  in kB      -4.26412    -5.26388   -10.09634     0.41057     0.58308    -0.54387
  largest force 24.9 meV/Å
point 5
DAV:  21    -0.469837757096E+03   -0.94857E-06   -0.19873E-05 11936   0.348E-02
   1 F= -.46983776E+03 E0= -.46983776E+03  d E =-.907489E-25  mag=    16.0000
  in kB      -4.70029    -5.30730    -9.00323     0.28424     0.39014    -0.43693
  largest force 19.3 meV/Å
point 6
DAV:  32    -0.469837760026E+03    0.18550E-05   -0.58310E-06  8608   0.371E-02
   1 F= -.46983776E+03 E0= -.46983776E+03  d E =-.500067E-53  mag=    16.0000
  in kB      -4.72375    -5.35623    -9.02059     0.30208     0.40288    -0.41871
  largest force 18.0 meV/Å
point 7
DAV:  20    -0.469854414301E+03   -0.21389E-05   -0.26355E-06  8144   0.480E-02
   1 F= -.46985441E+03 E0= -.46985441E+03  d E =-.184243E-15  mag=    16.0000
  in kB      -4.56044    -5.01517    -7.54260     0.20992     0.26362    -0.35439
  largest force 15.9 meV/Å
point 8
DAV:  21    -0.469863589838E+03   -0.25886E-05   -0.24923E-06  8168   0.473E-02
   1 F= -.46986359E+03 E0= -.46986359E+03  d E =-.260644E-23  mag=    16.0000
  in kB      -4.39867    -4.66655    -5.56233     0.10253     0.09795    -0.10248
  largest force 19.7 meV/Å
point 9
DAV:  32    -0.469863587914E+03    0.90948E-06   -0.10164E-05  9256   0.314E-02
   1 F= -.46986359E+03 E0= -.46986359E+03  d E =-.992292E-72  mag=    16.0000
  in kB      -4.34184    -4.63301    -5.49808     0.11860     0.11433    -0.08083
  largest force 19.8 meV/Å
point 10
DAV:  20    -0.469866146420E+03   -0.70481E-06   -0.34879E-06  8216   0.289E-02
   1 F= -.46986615E+03 E0= -.46986615E+03  d E =-.493172E-18  mag=    16.0000
  in kB      -4.73650    -4.87035    -4.74484     0.00782     0.07412    -0.07133
  largest force 15.4 meV/Å
point 11
DAV:  19    -0.469866579843E+03   -0.82616E-06   -0.24536E-05 12832   0.419E-02
   1 F= -.46986658E+03 E0= -.46986658E+03  d E =-.327924E-30  mag=    16.0000
  in kB      -4.70257    -4.72714    -3.98360    -0.01840     0.02187     0.00571
  largest force 19.5 meV/Å
point 12
DAV:  12    -0.469866836605E+03    0.25769E-05   -0.20332E-05 12832   0.541E-02
   1 F= -.46986684E+03 E0= -.46986684E+03  d E =-.795957E-25  mag=    16.0000
  in kB      -4.59437    -4.65462    -3.74854     0.01051    -0.03459     0.01743
  largest force 8.5 meV/Å
```

The last point's cell, positions and forces are:

```
  volume of cell :     1146.31
      direct lattice vectors                 reciprocal lattice vectors
     6.237598580  0.154306017 -0.213946717     0.161180306 -0.037611887 -0.001989727
     2.622603135 11.222461703  0.308589186    -0.002960758  0.090380083 -0.021135301
     1.117387829  3.911762419 16.571190297     0.002136096 -0.002168659  0.060713589

 POSITION                                       TOTAL-FORCE (eV/Angst)
 -----------------------------------------------------------------------------------
      8.80583     13.26544     13.74046        -0.000858     -0.003074      0.002705
      7.44384     10.87651      8.49638         0.002171      0.001841     -0.003079
      5.76649     14.61434     14.80343        -0.004238     -0.003279      0.000755
      5.72136     11.75190     12.88850        -0.001979     -0.001080      0.001847
      4.82339     11.67287     16.10228        -0.001481     -0.000171      0.001721
      4.26522     12.28410      9.59517         0.001110      0.000554     -0.002064
      3.32504      6.32825     16.38043        -0.002219      0.002737      0.001580
      1.75515      4.12823     11.28665        -0.000655     -0.000911     -0.000761
      5.62569      5.76388      8.86771        -0.001298      0.000022      0.000683
      6.32441      4.95834     15.38287         0.000573     -0.002757      0.000765
      4.75330      2.76618     10.22742         0.000628     -0.001753     -0.001458
      4.74782      5.64517     12.15294        -0.000858     -0.000844      0.000415
      5.74223      8.82783     10.89377         0.000786     -0.001731     -0.000574
      4.80866      8.75390     14.20738        -0.000212      0.000282     -0.001249
      2.56777     10.22204     11.99989        -0.001184      0.000735      0.000498
      2.63331      7.12505      9.94105         0.002094     -0.000086      0.001144
      7.86517      7.33402     13.13072        -0.001277      0.000443      0.000501
      7.89690     10.31372     15.04502        -0.001492      0.000030      0.001526
      8.36813     10.93769      5.23735         0.000535     -0.000009     -0.001749
      6.75985      9.25393      0.38177        -0.003263      0.002889      0.002329
      5.21114     12.33875      6.28252         0.001352     -0.001286     -0.003321
      5.21252      9.41350      4.40270         0.001419     -0.000621     -0.000273
      4.28830      9.34441      7.61768         0.001447      0.000041     -0.001855
      3.58655     10.66544      1.49266         0.000968      0.002040     -0.000391
      2.64221      4.23847      8.00748         0.000726     -0.001004     -0.000324
      0.86429      2.19875      3.05971        -0.001962      0.000342     -0.000455
      5.38894      3.83589      0.62243        -0.000247      0.000174      0.003079
      5.75754      2.68752      6.82690         0.001350     -0.001133      0.001415
      3.99952      0.90255      2.08229        -0.003477     -0.001508     -0.003310
      4.00712      3.68159      3.87801        -0.000656     -0.001091     -0.001918
      5.39746      6.61123      2.44059         0.000694      0.001332      0.001741
      4.24828      6.50355      5.64970         0.000435      0.001246     -0.000974
      2.13433      7.89998      3.57745         0.000651      0.000684      0.000181
      2.29685      5.16757      1.64858        -0.000552     -0.000094      0.002370
      7.19620      5.11234      4.68324         0.000207      0.000601     -0.000599
      7.42423      7.98558      6.52774         0.000834      0.001069     -0.003207
      6.32206     13.14876      8.39623         0.007138     -0.001465      0.001262
      6.81359      3.52428      8.96572         0.003618     -0.002277      0.003975
      6.80631      6.52484     10.97654        -0.001164     -0.002385      0.006633
      3.68728      7.95201     12.09093        -0.000078     -0.000369     -0.000350
      6.81474     12.45984     14.91838        -0.002301      0.001033      0.001015
      3.69178      4.94420     10.07972         0.002981     -0.001012      0.006160
      6.30678      7.28664      4.51273         0.002563      0.000619      0.001730
      3.20000      8.64866      5.59318        -0.000024      0.001616     -0.008068
      6.22511      1.70465      0.81327        -0.006891      0.002540     -0.002723
      3.12547      3.02449      1.84287        -0.001064     -0.000243     -0.000582
      6.27003      4.49225      2.65924        -0.002354      0.001388     -0.000018
      3.17033      5.81247      3.68607         0.000488      0.000601     -0.001034
      3.70655     13.81991     15.98092        -0.001084      0.006066      0.005914
      6.80390      9.55476     12.99030         0.001281      0.000529     -0.001130
      3.69085     10.92630     14.06020         0.000217      0.002612     -0.003599
      6.32643     10.16539      6.44263         0.003184     -0.003432     -0.005387
      3.21193     11.54442      7.50545         0.002789     -0.002759      0.005099
      3.09424      0.21197     -0.01465         0.000627      0.002310     -0.006591
 -----------------------------------------------------------------------------------
    total drift:                                0.020438      0.003851      0.096255
```

The levels, in eV, are:

```
on the mesh  k = 0.0000 0.5000 0.5000  spin 1  highest filled 2.0294  lowest empty 3.6008
on the mesh  k = 0.0000 0.5000 0.0000  spin 1  highest filled 2.0292  lowest empty 3.5994
```

The gap is 3.5994 − 2.0294 = 1.5700 eV.

The table follows the longest of each kind of bond that the unstrained crystal has, which are the contacts within 1.2 times an atom's nearest distance and under 1 Å longer than the sum of the covalent radii, or else under 1.1 times that sum, counting only a cation's distances to anions. Together, the steps are:

| strain (%) | stress (GPa) | energy (meV/atom) | volume (Å³/atom) | space group | gap on the mesh (eV) | cell's moment (μB) | largest atom's moment (μB) | longest Cu–Cl (Å) | longest Mn–Cl (Å) | longest Ni–Cl (Å) | longest Zn–Cl (Å) |
| --- | --- | --- | --- | --- | --- | --- | --- | --- | --- | --- | --- |
| 0.00 | 0.020 | 0.00 | 21.097 | P1 | 1.514 | 16.00 | 4.49 | 2.700 | 2.536 | 2.481 | 2.559 |
| 4.00 | 0.388 | 1.20 | 21.389 | P1 | 1.541 | 16.00 | 4.50 | 2.701 | 2.539 | 2.484 | 2.560 |
| 8.25 | -0.074 | 2.51 | 21.228 | P1 | 1.570 | 16.00 | 4.50 | 2.705 | 2.545 | 2.485 | 2.563 |

In the relaxed steps the other five stresses stay within 0.033 GPa of the unstrained cell's. The first step's rise in stress over its strain is 9.2 GPa, where the elastic tensor, calculated separately, gives 15.2 for a very small one. The work of a step is the mean of stress times volume at its two ends, times its logarithmic strain, summed over the components. Up to step 1 that comes to 1.0 meV per atom, against a rise in energy of 1.2.

The highest stress is 0.39 GPa, at step 1, so the peak lies at a strain between 0.0 and 8.2%. If the curve bends downwards, no step rises by more than the one before it, so the peak is at most 2 × 0.388 − 0.020 = 0.76 GPa. The strength is then 0.39 to 0.76 GPa. At step 2 the bond that has stretched most in proportion, which need not be the longest, is Mn–Cl, from 2.53 Å at rest to 2.55.

### The shear on (0 0 −1) along [1 0 0]

In Cartesian axes the plane's normal is (0.00, 0.00, -1.00), and the side that it faces slides along (1.00, 0.00, 0.00). Each step adds a strain of 5.3% to the last cell. At step 2 the stress fell when the relaxation started from the guess, so that run is set aside, and from that step on the listings are of runs without one.

Step 1:

```
point 1
DAV:  29    -0.469911033224E+03    0.17311E-05   -0.34474E-06  8910   0.550E-02
   1 F= -.46991103E+03 E0= -.46991103E+03  d E =-.115994E-15  mag=    15.9999
  in kB      -3.88520    -4.01105    -3.76110    -0.11840    -0.11463     4.41702
  largest force 15.9 meV/Å
point 2
DAV:  16    -0.469912366714E+03    0.21676E-05   -0.52186E-06  8295   0.303E-02
   1 F= -.46991237E+03 E0= -.46991237E+03  d E =-.244616E-83  mag=    16.0000
  in kB      -5.03506    -4.99537    -4.94613    -0.01423    -0.07194     4.47112
  largest force 12.6 meV/Å
point 3
DAV:  14    -0.469913076442E+03   -0.23935E-05   -0.32377E-06  8310   0.263E-02
   1 F= -.46991308E+03 E0= -.46991308E+03  d E =-.394684E-67  mag=    16.0000
  in kB      -4.87096    -4.87367    -4.88204    -0.01063     0.00555     4.41663
  largest force 11.9 meV/Å
point 4
DAV:  14    -0.469913346003E+03    0.33932E-06   -0.36828E-06  8370   0.274E-02
   1 F= -.46991335E+03 E0= -.46991335E+03  d E =-.449618E-57  mag=    16.0000
  in kB      -4.25490    -4.32718    -4.38405     0.00242     0.05318     4.41790
  largest force 13.1 meV/Å
point 5
DAV:  15    -0.469913337175E+03   -0.70802E-06   -0.28948E-06  7905   0.227E-02
   1 F= -.46991334E+03 E0= -.46991334E+03  d E =-.261773E-47  mag=    16.0000
  in kB      -4.66956    -4.72296    -4.69361     0.00356     0.02431     4.44567
  largest force 7.7 meV/Å
point 6
DAV:  14    -0.469913471242E+03   -0.65855E-06   -0.23534E-06  7215   0.163E-02
   1 F= -.46991347E+03 E0= -.46991347E+03  d E =-.649819E-40  mag=    16.0000
  in kB      -4.27620    -4.32738    -4.34806    -0.01760     0.05790     4.45033
  largest force 9.5 meV/Å
point 7
DAV:  11    -0.469913527413E+03    0.21857E-05   -0.43099E-06  8355   0.313E-02
   1 F= -.46991353E+03 E0= -.46991353E+03  d E =-.133058E-35  mag=    16.0000
  in kB      -4.42965    -4.46099    -4.49512    -0.01305    -0.00527     4.45521
  largest force 14.0 meV/Å
point 8
DAV:  14    -0.469913593568E+03    0.21453E-05   -0.23486E-06  7275   0.215E-02
   1 F= -.46991359E+03 E0= -.46991359E+03  d E =-.815108E-31  mag=    16.0000
  in kB      -4.61465    -4.66713    -4.64592    -0.00042    -0.03556     4.44066
  largest force 7.5 meV/Å
```

The last point's cell, positions and forces are:

```
  volume of cell :     1148.34
      direct lattice vectors                 reciprocal lattice vectors
     6.247645972  0.059381352  0.007400002     0.160373685 -0.032848192 -0.001004868
     2.449712764 11.960340420 -0.006068138    -0.000773111  0.083758167 -0.019398783
     0.828392903  3.573450567 15.396080826    -0.000077387  0.000048800  0.064944432

 POSITION                                       TOTAL-FORCE (eV/Angst)
 -----------------------------------------------------------------------------------
      8.54324     13.34031     12.61099        -0.000708      0.000539      0.000734
      7.05143     11.41554      7.90382         0.002594     -0.000398     -0.005556
      5.46538     14.80408     13.44147        -0.001503      0.000935     -0.001294
      5.48791     11.80931     11.75959        -0.001399      0.001588      0.002834
      4.43068     11.99501     14.94125        -0.000349     -0.001609     -0.001496
      3.84720     12.92679      8.79036         0.001778     -0.000989     -0.002221
      3.10322      5.93761     15.08909        -0.002665      0.000114     -0.002140
      1.47756      4.16392     10.57984         0.000560      0.000226     -0.000423
      5.47800      5.55964      8.18929         0.000996      0.001184      0.003960
      6.15462      4.44837     14.31818        -0.001825      0.000268     -0.003299
      4.49637      2.68909      9.73658         0.000348     -0.001427     -0.000692
      4.45631      5.69705     11.43946        -0.000001      0.000749     -0.000289
      5.55979      8.75854      9.98413        -0.000464     -0.000469      0.002860
      4.47247      8.93652     13.26728         0.000097      0.000888     -0.003162
      2.36222     10.26623     10.86945         0.000171     -0.000025      0.001043
      2.46634      7.03278      9.04058        -0.000249      0.000881      0.003993
      7.55633      7.41228     12.40473         0.000318      0.001048     -0.002300
      7.53934     10.51534     14.10056         0.000809      0.000102     -0.002600
      8.13346     11.22198      4.67767         0.001413     -0.000048     -0.000625
      6.62392      9.94602      0.39061        -0.000604     -0.000914      0.000212
      4.94179     12.74079      5.51003         0.002128      0.001456      0.002021
      5.00671      9.66628      3.84738         0.001295      0.000645     -0.002611
      3.92103      9.87241      7.02575         0.001257      0.000672     -0.002219
      3.40323     11.49133      1.25262        -0.000410     -0.001318      0.000339
      2.50517      4.02148      7.33499         0.000528      0.001115      0.003936
      0.73939      2.42238      2.91437         0.000407     -0.000230      0.004318
      5.39864      3.80330      0.52388        -0.002345     -0.000964     -0.003157
      5.64632      2.36527      6.37536         0.001135      0.000490      0.003895
      3.93811      1.01566      2.15000        -0.000686     -0.002304      0.002245
      3.81852      3.91898      3.74704         0.001055      0.000415      0.004745
      5.28518      6.70477      2.13228        -0.001007     -0.001736     -0.003540
      3.96094      6.88500      5.29738         0.002270      0.001603      0.003243
      1.95964      8.12011      3.03913         0.000321     -0.000751     -0.002940
      2.23622      5.24381      1.33950        -0.001626     -0.001921     -0.004692
      6.95189      5.37472      4.56469         0.001328      0.001129      0.005337
      7.10256      8.39992      6.16884         0.002876      0.001378     -0.000799
      5.97190     13.67820      7.61108         0.001851     -0.002034     -0.000830
      6.62339      3.32485      8.49882         0.002026      0.002166     -0.002809
      6.58198      6.45874     10.27685         0.000891      0.001643      0.001967
      3.43804      8.00074     11.16807         0.000892     -0.000209      0.003832
      6.48698     12.65807     13.77188        -0.001077     -0.004235     -0.004348
      3.48086      4.85920      9.38640         0.000552      0.003661     -0.000838
      6.08678      7.53957      4.18101        -0.001065      0.000025      0.002411
      2.93105      9.03150      5.01980        -0.001282      0.002875     -0.002099
      6.22863      1.68632      0.90531        -0.001128     -0.001617      0.007223
      3.06487      3.11575      1.72206        -0.001567      0.000169      0.004517
      6.15229      4.60650      2.54780        -0.005199     -0.000853      0.002092
      2.99397      6.03900      3.35455        -0.004366      0.000154      0.002184
      3.33095     14.13921     14.60938         0.000492     -0.000414     -0.001682
      6.53860      9.62075     12.06058         0.000450     -0.000387     -0.002378
      3.39051     11.09692     12.92023         0.001306      0.001352     -0.005683
      6.02668     10.57768      5.85573        -0.000378     -0.002549     -0.002614
      2.87651     12.06788      6.70954        -0.000175     -0.001623      0.001642
      3.14608      0.17130      0.07661        -0.000066     -0.000447     -0.002246
 -----------------------------------------------------------------------------------
    total drift:                               -0.012956      0.023452     -0.021036
```

The levels, in eV, are:

```
on the mesh  k = 0.0000 0.5000 0.5000  spin 1  highest filled 2.0069  lowest empty 3.5854
on the mesh  k = 0.0000 0.0000 0.0000  spin 1  highest filled 1.9939  lowest empty 3.5788
```

The gap is 3.5788 − 2.0069 = 1.5719 eV.

Step 2:

```
point 1
DAV:  31    -0.469462274255E+03   -0.21752E-05   -0.74728E-06  8840   0.504E-02
   1 F= -.46946227E+03 E0= -.46946227E+03  d E =-.449779E-35  mag=    16.0000
  in kB      -1.25635    -2.01920     2.87030     0.30158    -0.83911    19.17305
  largest force 234.1 meV/Å
point 2
DAV:  29    -0.469669951413E+03   -0.14386E-05   -0.16597E-05 10856   0.377E-02
   1 F= -.46966995E+03 E0= -.46966995E+03  d E =-.625335E-16  mag=    16.0000
  in kB      -3.95168    -3.71597    -2.10233     1.25271    -0.60180     7.43716
  largest force 56.1 meV/Å
point 3
DAV:  19    -0.469685374420E+03   -0.10441E-05   -0.22825E-05 13336   0.475E-02
   1 F= -.46968537E+03 E0= -.46968537E+03  d E =-.539390E-27  mag=    16.0000
  in kB      -4.82596    -4.85570    -4.13332    -0.16799     0.42656     6.65867
  largest force 23.3 meV/Å
point 4
DAV:  19    -0.469694035774E+03   -0.16956E-05   -0.15863E-05 11248   0.644E-02
   1 F= -.46969404E+03 E0= -.46969404E+03  d E =-.805431E-20  mag=    16.0000
  in kB      -4.28291    -5.01993    -4.26760    -0.43100     0.56589     6.41061
  largest force 24.0 meV/Å
point 5
DAV:  20    -0.469703430854E+03   -0.36357E-06   -0.19935E-05 11240   0.499E-02
   1 F= -.46970343E+03 E0= -.46970343E+03  d E =-.846049E-15  mag=    16.0000
  in kB      -4.43741    -5.74293    -4.69435    -0.23477     0.47314     6.27028
  largest force 33.8 meV/Å
point 6
DAV:  33    -0.469703448061E+03    0.18895E-05   -0.18598E-06  8128   0.653E-02
   1 F= -.46970345E+03 E0= -.46970345E+03  d E =-.162099E-37  mag=    16.0000
  in kB      -4.11864    -5.46044    -4.32938    -0.19522     0.49083     6.29103
  largest force 35.7 meV/Å
point 7
DAV:  20    -0.469722728285E+03    0.53580E-07   -0.84572E-06  9464   0.453E-02
   1 F= -.46972273E+03 E0= -.46972273E+03  d E =-.163141E-29  mag=    16.0000
  in kB      -4.96272    -5.70749    -4.46900     0.07073     0.48459     5.75202
  largest force 19.7 meV/Å
point 8
DAV:  20    -0.469737016848E+03   -0.13367E-05   -0.72795E-06  8952   0.316E-02
   1 F= -.46973702E+03 E0= -.46973702E+03  d E =-.140353E-14  mag=    16.0000
  in kB      -4.60931    -5.16435    -3.63835     0.33562     0.58990     5.44471
  largest force 30.2 meV/Å
point 9
DAV:  19    -0.469756259579E+03    0.96826E-06   -0.17657E-05 11496   0.524E-02
   1 F= -.46975626E+03 E0= -.46975626E+03  d E =-.659113-108  mag=    16.0000
  in kB      -4.82890    -5.12428    -3.55034     0.41018     0.49578     4.93383
  largest force 37.6 meV/Å
point 10
DAV:  20    -0.469779930401E+03   -0.30758E-06   -0.11740E-05  9984   0.461E-02
   1 F= -.46977993E+03 E0= -.46977993E+03  d E =-.671556-103  mag=    16.0000
  in kB      -4.92392    -5.25761    -3.50234     0.36818     0.42969     4.43241
  largest force 35.7 meV/Å
point 11
DAV:  33    -0.469779944628E+03    0.10424E-05   -0.18962E-06  8128   0.626E-02
   1 F= -.46977994E+03 E0= -.46977994E+03  d E =-.439765E-45  mag=    16.0000
  in kB      -4.59229    -4.96287    -3.12031     0.41845     0.44241     4.45599
  largest force 34.9 meV/Å
point 12
DAV:  21    -0.469807774501E+03   -0.19626E-05   -0.26422E-05 11968   0.338E-02
   1 F= -.46980777E+03 E0= -.46980777E+03  d E =-.529385E-15  mag=    16.0000
  in kB      -4.90290    -6.02724    -3.88842     0.17481     0.54460     3.59015
  largest force 25.5 meV/Å
point 13
DAV:  21    -0.469833762773E+03   -0.26184E-05   -0.11029E-05  9704   0.395E-02
   1 F= -.46983376E+03 E0= -.46983376E+03  d E =-.434926E-26  mag=    16.0000
  in kB      -4.48947    -6.29669    -3.65144    -0.01757     0.64207     2.69326
  largest force 39.5 meV/Å
point 14
DAV:  31    -0.469833763436E+03    0.12455E-05   -0.16349E-05 10280   0.433E-02
   1 F= -.46983376E+03 E0= -.46983376E+03  d E =-.209648E-54  mag=    16.0000
  in kB      -4.45130    -6.30686    -3.57622     0.02179     0.66930     2.71846
  largest force 38.9 meV/Å
point 15
DAV:  19    -0.469858228160E+03   -0.11114E-05   -0.65636E-06  8808   0.485E-02
   1 F= -.46985823E+03 E0= -.46985823E+03  d E =-.109417E-24  mag=    16.0000
  in kB      -4.67947    -5.90266    -4.03164     0.14673     0.64197     1.70772
  largest force 18.9 meV/Å
point 16
DAV:  19    -0.469881866428E+03    0.21530E-06   -0.66816E-06  8784   0.521E-02
   1 F= -.46988187E+03 E0= -.46988187E+03  d E =-.309551E-36  mag=    16.0000
  in kB      -4.70173    -5.55202    -4.04151     0.20961     0.52452     0.79103
  largest force 22.5 meV/Å
point 17
DAV:  19    -0.469901366530E+03   -0.10668E-05   -0.67325E-06  8856   0.566E-02
   1 F= -.46990137E+03 E0= -.46990137E+03  d E =-.500786E-22  mag=    16.0000
  in kB      -4.41092    -5.13485    -3.75219     0.15277     0.40883    -0.06726
  largest force 29.1 meV/Å
point 18
DAV:  19    -0.469918587506E+03   -0.83219E-06   -0.22441E-05 11048   0.978E-02
   1 F= -.46991859E+03 E0= -.46991859E+03  d E =-.693088E-11  mag=    16.0000
  in kB      -4.06563    -4.60752    -3.47071    -0.02895     0.18584    -1.05684
  largest force 22.2 meV/Å
point 19
DAV:  24    -0.469930911019E+03   -0.12586E-05   -0.50878E-06  8104   0.301E-02
   1 F= -.46993091E+03 E0= -.46993091E+03  d E =-.215331E-89  mag=    16.0000
  in kB      -4.91855    -5.61867    -4.17096     0.03901     0.07901    -1.85161
  largest force 27.7 meV/Å
point 20
DAV:  34    -0.469930913610E+03   -0.34689E-06   -0.44529E-06  8376   0.283E-02
   1 F= -.46993091E+03 E0= -.46993091E+03  d E =-.397268E-50  mag=    16.0000
  in kB      -4.92500    -5.63836    -4.17589     0.05089     0.08855    -1.84040
  largest force 24.2 meV/Å
point 21
DAV:  21    -0.469936783767E+03    0.13844E-05   -0.39705E-06  7992   0.305E-02
   1 F= -.46993678E+03 E0= -.46993678E+03  d E =-.532034E-26  mag=    16.0000
  in kB      -4.56438    -4.67866    -4.39163    -0.04102     0.02639    -2.24888
  largest force 25.8 meV/Å
point 22
DAV:  34    -0.469936777058E+03    0.20867E-05   -0.11143E-06  8520   0.240E-02
   1 F= -.46993678E+03 E0= -.46993678E+03  d E =-.359794-105  mag=    16.0000
  in kB      -4.65427    -4.80748    -4.44822    -0.00879     0.04274    -2.22321
  largest force 26.4 meV/Å
point 23
DAV:  18    -0.469938501700E+03   -0.25164E-05   -0.10881E-05 11670   0.247E-02
   1 F= -.46993850E+03 E0= -.46993850E+03  d E =-.378294E-64  mag=    16.0000
  in kB      -4.45577    -4.56138    -4.47847    -0.02667     0.00440    -2.41518
  largest force 24.4 meV/Å
```

The last point's cell, positions and forces are:

```
  volume of cell :     1141.61
      direct lattice vectors                 reciprocal lattice vectors
     6.234985493  0.202302939  0.016584100     0.161722618 -0.041935881  0.008778087
     2.744025320 10.717373970  0.646104194    -0.003037171  0.095413477 -0.022051922
     0.099570091  4.040884746 17.470243702    -0.000041195 -0.003488880  0.058047402

 POSITION                                       TOTAL-FORCE (eV/Angst)
 -----------------------------------------------------------------------------------
      8.04741     13.07892     15.03416        -0.000008      0.000532      0.004336
      7.04732     10.46713      9.34755        -0.001563     -0.001266     -0.002025
      2.21445      3.64005     15.41704         0.001011      0.002830      0.001446
      5.00849     11.58532     13.99974        -0.001908      0.001453     -0.001180
      4.00957     11.34795     17.17468         0.000372     -0.001478     -0.000419
      3.82977     11.79840     10.40534        -0.002855      0.002475     -0.001199
      2.29613      6.48647     17.46898         0.000112      0.000959      0.001243
      1.13207      4.04335     11.91233        -0.000319     -0.001040     -0.001880
      5.06704      5.80551      9.69703         0.001769      0.001497      0.002064
      5.34103      5.18139     16.50395         0.000669      0.003278     -0.002582
      4.16041      2.75022     10.89696        -0.000852     -0.002281     -0.002764
      4.08819      5.53438     12.94462        -0.001014     -0.001962      0.002759
      5.11400      8.76511     11.86156         0.001008     -0.003059      0.002190
      4.07490      8.52907     15.13670         0.000814     -0.002476      0.001806
      8.13092     10.28987     12.93421         0.000998      0.001169      0.002307
      2.04131      7.09731     10.72180        -0.000163      0.001400      0.002157
      7.16925      7.18459     14.11142         0.001744     -0.003110      0.000550
      7.12631     10.06343     16.16022         0.000499     -0.000232     -0.000767
      8.06501     10.70767      6.12239        -0.002465      0.002798      0.000388
      6.91726      8.77302      0.73668        -0.000017     -0.000753     -0.002509
      4.87502     12.03103      7.12979        -0.002310      0.001719     -0.001126
      4.95572      9.20736      5.09432        -0.002348     -0.000251     -0.000092
      3.93033      8.97195      8.26818         0.000183     -0.002126      0.001134
      3.69363     10.11013      1.80940         0.002186     -0.002354     -0.003658
      2.11648      4.31093      8.66688        -0.000931      0.000743      0.000177
      0.75272      2.04812      3.17588         0.000236     -0.002567     -0.000877
      5.32481      3.84484      1.00453        -0.002014      0.002308     -0.000731
      5.26322      2.85554      7.52838        -0.002653      0.002596     -0.001286
      3.93619      0.81908      2.24459         0.002301     -0.005158     -0.002147
      3.84597      3.49858      4.19276         0.000913     -0.003999      0.001463
      5.23586      6.51854      2.98893        -0.003578      0.003264     -0.001747
      3.98417      6.22425      6.14618        -0.002512     -0.000633     -0.003834
      1.92736      7.72022      4.07906        -0.004361      0.005803     -0.002120
      2.18638      5.09691      1.99928        -0.003022      0.004273      0.000694
      6.98246      4.90400      5.19728        -0.001647      0.000242     -0.001217
      7.11025      7.68491      7.21992        -0.001552     -0.001732     -0.003087
      5.92183     12.72666      9.32429         0.000203      0.001733     -0.000221
      6.25566      3.57779      9.74682        -0.002299     -0.002978     -0.001617
      6.17952      6.47572     11.88220         0.002959     -0.002032      0.002847
      3.02401      7.83033     12.94547        -0.007170     -0.000662     -0.003678
      6.02569     12.20524     16.10190         0.000422      0.002070     -0.005234
      3.09984      4.92294     10.80485         0.000966     -0.000170     -0.004877
      6.07176      7.08073      5.12726         0.000772      0.001880     -0.005942
      2.91880      8.36976      6.16746         0.002922     -0.002410     -0.005077
      6.18245      1.70733      1.09816         0.007349     -0.003755      0.022984
      3.04260      2.94854      2.09204        -0.001873      0.002261      0.010997
      6.13470      4.39600      3.10286         0.009402     -0.002045      0.001846
      2.98582      5.63348      4.09853         0.001202      0.004533     -0.000181
      2.86545     13.49216     17.12519         0.002688      0.001072      0.003139
      6.10144      9.39665     14.03295         0.008788     -0.005269      0.010887
      2.94523     10.70094     15.05551         0.003474     -0.001635     -0.005199
      6.00050      9.85907      7.20790        -0.008328      0.005506     -0.009638
      2.84327     11.16454      8.23617         0.000601     -0.001999      0.003230
      3.09372      0.23198      0.09100         0.001199      0.001039     -0.001732
 -----------------------------------------------------------------------------------
    total drift:                               -0.022795      0.015314     -0.058463
```

The levels, in eV, are:

```
on the mesh  k = 0.0000 0.5000 0.0000  spin 1  highest filled 2.1013  lowest empty 3.6012
```

The gap is 3.6012 − 2.1013 = 1.4999 eV.

The table follows the longest of each kind of bond that the unstrained crystal has, which are the contacts within 1.2 times an atom's nearest distance and under 1 Å longer than the sum of the covalent radii, or else under 1.1 times that sum, counting only a cation's distances to anions. Together, the steps are:

| strain (%) | stress (GPa) | energy (meV/atom) | volume (Å³/atom) | space group | gap on the mesh (eV) | cell's moment (μB) | largest atom's moment (μB) | longest Cu–Cl (Å) | longest Mn–Cl (Å) | longest Ni–Cl (Å) | longest Zn–Cl (Å) |
| --- | --- | --- | --- | --- | --- | --- | --- | --- | --- | --- | --- |
| 0.00 | 0.002 | 0.00 | 21.097 | P1 | 1.514 | 16.00 | 4.49 | 2.700 | 2.536 | 2.481 | 2.559 |
| 5.34 | 0.444 | 1.64 | 21.266 | P1 | 1.572 | 16.00 | 4.50 | 2.714 | 2.545 | 2.489 | 2.572 |
| 10.68 | -0.242 | 1.18 | 21.141 | P1 | 1.500 | 16.00 | 4.50 | 2.689 | 2.542 | 2.479 | 2.560 |

In the relaxed steps the other five stresses stay within 0.024 GPa of the unstrained cell's. The first step's rise in stress over its strain is 8.3 GPa, where the elastic tensor, calculated separately, gives 7.7 for a very small one. The work of a step is the mean of stress times volume at its two ends, times its logarithmic strain, summed over the components. Up to step 1 that comes to 1.6 meV per atom, against a rise in energy of 1.6.

The highest stress is 0.44 GPa, at step 1, so the peak lies at a strain between 0.0 and 10.7%. If the curve bends downwards, no step rises by more than the one before it, so the peak is at most 2 × 0.444 − 0.002 = 0.89 GPa. The strength is then 0.44 to 0.89 GPa. At step 2 the bond that has stretched most in proportion, which need not be the longest, is Zn–Cl, from 2.42 Å at rest to 2.44.

### All the loads

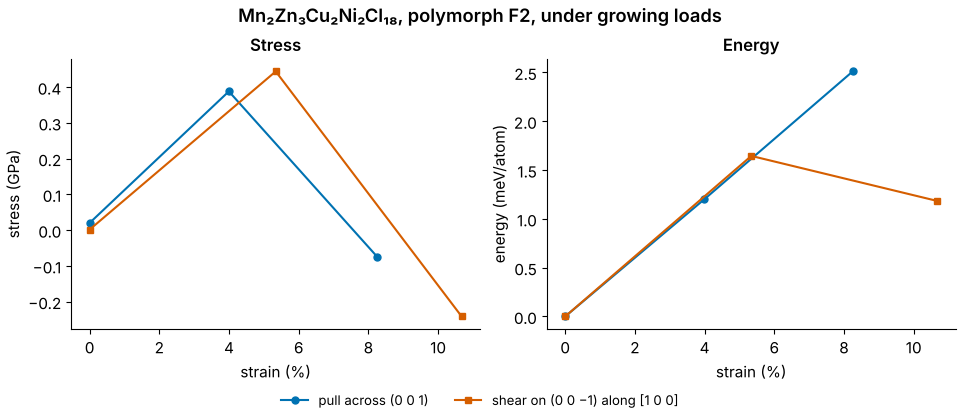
The stress (left) and the energy (right) of polymorph F2 along each load, with the other strains and the atoms relaxed at every step. A curve's peak, which lies near its highest point, is its ideal strength.

In the shear on (0 0 −1) along [1 0 0], step 2 stopped short of the limits, with a force of 24 meV/Å. These strengths are for a perfect crystal at 0 K, with its symmetry kept, and along these loads alone. The weakest direction may be another, and vibrations and flaws would lower them all. Their ranges come from the steps' size alone, and leave out the k-mesh and the functional's error.
